# Simulated properties of Sr2Eu2MnMo12Pb7O36, polymorph F3 (part 6 of 6)

The nominal charges in Sr2Eu2MnMo12Pb7O36 are Sr +2, Eu +2, Mn +2, Mo +4, Pb +2 and O -2. A structure search gave the polymorphs and their orderings their names. “The learned potential” is the interatomic potential of that search. PET-MAD and PET-OMat are open learned potentials, and are named wherever they're used. Our DFT code, like VASP, is a plane-wave DFT code. These logs supplement a report on the compound, whose other calculations supply the inputs that aren't derived here.

F3-11, an ordering of polymorph F3, as partly relaxed in r²SCAN+rVV10 with no U, in fractional coordinates:
P1; a 5.803, b 11.212, c 13.113, α 115.3, β 102.5, γ 90.4
Sr 0.503 0.140 0.998
Sr 0.987 0.645 0.005
Eu 0.845 0.193 0.673
Eu 0.172 0.530 0.333
Mn 0.142 0.850 0.336
Mo 0.905 0.809 0.835
Mo 0.749 0.640 0.498
Mo 0.921 0.026 0.831
Mo 0.742 0.854 0.495
Mo 0.594 0.472 0.167
Mo 0.426 0.306 0.834
Mo 0.574 0.691 0.171
Mo 0.408 0.524 0.835
Mo 0.242 0.142 0.501
Mo 0.062 0.975 0.166
Mo 0.248 0.360 0.501
Mo 0.087 0.195 0.168
Pb 0.996 0.353 0.001
Pb 0.656 0.310 0.335
Pb 0.500 0.849 0.998
Pb 0.835 0.482 0.665
Pb 0.313 0.970 0.656
Pb 0.632 0.014 0.328
Pb 0.320 0.692 0.674
O 0.995 0.262 0.530
O 0.798 0.079 0.142
O 0.842 0.575 0.143
O 0.694 0.433 0.856
O 0.139 0.654 0.815
O 0.700 0.183 0.850
O 0.656 0.680 0.854
O 0.486 0.490 0.477
O 0.028 0.875 0.000
O 0.784 0.711 0.666
O 0.790 0.958 0.662
O 0.782 0.798 0.334
O 0.658 0.933 0.856
O 0.468 0.729 0.461
O 0.506 0.239 0.482
O 0.352 0.088 0.184
O 0.846 0.331 0.149
O 0.308 0.836 0.201
O 0.358 0.341 0.189
O 0.171 0.152 0.811
O 0.740 0.534 0.334
O 0.465 0.374 0.001
O 0.436 0.626 0.004
O 0.373 0.458 0.668
O 0.339 0.592 0.201
O 0.135 0.397 0.811
O 0.172 0.906 0.816
O 0.030 0.757 0.518
O 0.459 0.973 0.467
O 0.011 0.512 0.522
O 0.003 0.016 0.526
O 0.792 0.829 0.145
O 0.395 0.205 0.666
O 0.104 0.043 0.335
O 0.127 0.293 0.334
O 0.053 0.127 0.000
Sr has 8 or 10 O at 2.54–3.03 Å; Eu has 7 or 9 O at 2.45–2.95 Å (uncounted ones from 3.03); Mn has 4 O at 2.14–2.19 Å; Mo has 6 O at 1.93–2.25 Å; Pb has 6 to 8 O at 2.36–2.97 Å (uncounted ones from 2.87); Mo–Mo contacts of 2.42–2.46 Å.
By those neighbours, no two Sr share an anion; no two Eu share an anion; no two Mn share an anion; the Mo polyhedra share corners and edges with one another and form a three-dimensional network; the Pb polyhedra share corners, edges and faces with one another and form isolated groups and a three-dimensional network. All the bonds between cations and anions together form a three-dimensional network.

F3-1, one ordering of polymorph F3, as partly relaxed in r²SCAN+rVV10 with no U, in fractional coordinates:
P1; a 5.809, b 11.197, c 13.086, α 64.9, β 77.2, γ 89.9
Sr 0.017 0.356 0.000
Sr 0.161 0.811 0.664
Eu 0.682 0.309 0.674
Eu 0.491 0.862 0.000
Mn 0.520 0.178 0.003
Mo 0.914 0.808 0.166
Mo 0.760 0.640 0.500
Mo 0.926 0.026 0.162
Mo 0.747 0.860 0.497
Mo 0.602 0.474 0.833
Mo 0.424 0.307 0.167
Mo 0.575 0.692 0.833
Mo 0.412 0.526 0.167
Mo 0.243 0.140 0.500
Mo 0.073 0.975 0.832
Mo 0.258 0.357 0.502
Mo 0.099 0.188 0.838
Pb 0.827 0.478 0.328
Pb 0.816 0.183 0.342
Pb 0.353 0.983 0.319
Pb 0.672 0.020 0.665
Pb 0.003 0.649 0.999
Pb 0.347 0.685 0.341
Pb 0.170 0.521 0.664
O 0.529 0.254 0.481
O 0.329 0.056 0.869
O 0.310 0.561 0.857
O 0.167 0.424 0.141
O 0.647 0.658 0.189
O 0.217 0.169 0.134
O 0.171 0.678 0.142
O 0.004 0.489 0.525
O 0.917 0.868 0.000
O 0.882 0.710 0.332
O 0.881 0.958 0.329
O 0.608 0.791 0.666
O 0.197 0.931 0.129
O 0.006 0.743 0.523
O 0.972 0.243 0.529
O 0.831 0.107 0.804
O 0.370 0.300 0.864
O 0.816 0.851 0.814
O 0.882 0.354 0.808
O 0.670 0.159 0.190
O 0.635 0.538 0.667
O 0.577 0.373 0.000
O 0.539 0.628 0.999
O 0.291 0.456 0.335
O 0.866 0.603 0.810
O 0.675 0.410 0.186
O 0.636 0.908 0.186
O 0.495 0.755 0.481
O 0.971 0.996 0.519
O 0.528 0.505 0.480
O 0.497 0.006 0.478
O 0.301 0.818 0.854
O 0.288 0.211 0.332
O 0.203 0.039 0.667
O 0.247 0.292 0.670
O 0.890 0.134 0.999
Sr has 9 O at 2.56–3.06 Å (uncounted ones from 3.12); Eu has 8 O at 2.47–2.89 Å (uncounted ones from 2.98); Mn has 4 O at 2.12–2.20 Å; Mo has 6 O at 1.92–2.20 Å; Pb has 6 or 7 O at 2.34–2.86 Å (uncounted ones from 2.88); Mo–Mo contacts of 2.42–2.46 Å.
By those neighbours, no two Sr share an anion; no two Eu share an anion; no two Mn share an anion; the Mo polyhedra share corners and edges with one another and form a three-dimensional network; the Pb polyhedra share corners and edges with one another and form sheets. All the bonds between cations and anions together form a three-dimensional network.

F3-115, an ordering of polymorph F3, as partly relaxed in r²SCAN+rVV10 with no U, in fractional coordinates:
P1; a 5.805, b 11.187, c 13.062, α 115.0, β 102.5, γ 90.7
Sr 0.517 0.851 0.000
Sr 0.180 0.811 0.338
Eu 0.974 0.352 0.999
Eu 0.649 0.312 0.333
Mn 0.330 0.017 0.684
Mo 0.061 0.190 0.165
Mo 0.243 0.359 0.501
Mo 0.099 0.973 0.167
Mo 0.263 0.139 0.500
Mo 0.430 0.526 0.833
Mo 0.598 0.691 0.167
Mo 0.404 0.308 0.834
Mo 0.562 0.472 0.166
Mo 0.755 0.860 0.504
Mo 0.896 0.023 0.829
Mo 0.739 0.639 0.498
Mo 0.928 0.808 0.832
Pb 0.006 0.646 0.000
Pb 0.838 0.183 0.656
Pb 0.323 0.707 0.662
Pb 0.486 0.139 0.996
Pb 0.164 0.520 0.336
Pb 0.667 0.018 0.330
Pb 0.851 0.485 0.674
O 0.465 0.737 0.471
O 0.661 0.919 0.860
O 0.696 0.421 0.863
O 0.831 0.555 0.137
O 0.304 0.351 0.188
O 0.862 0.813 0.148
O 0.780 0.311 0.142
O 0.995 0.505 0.519
O 0.030 0.128 0.996
O 0.081 0.292 0.333
O 0.132 0.038 0.334
O 0.389 0.206 0.668
O 0.803 0.056 0.140
O 0.997 0.253 0.522
O 0.023 0.763 0.527
O 0.160 0.915 0.796
O 0.710 0.670 0.855
O 0.132 0.153 0.803
O 0.185 0.665 0.812
O 0.378 0.850 0.185
O 0.384 0.455 0.665
O 0.470 0.625 0.000
O 0.405 0.369 0.999
O 0.700 0.538 0.331
O 0.140 0.412 0.812
O 0.328 0.605 0.192
O 0.361 0.111 0.195
O 0.501 0.244 0.470
O 0.049 0.005 0.538
O 0.472 0.488 0.473
O 0.515 0.996 0.476
O 0.646 0.172 0.857
O 0.736 0.794 0.337
O 0.709 0.961 0.665
O 0.781 0.705 0.666
O 0.074 0.878 0.000
Sr has 8 O at 2.53–2.87 Å; Eu has 8 O at 2.46–2.93 Å; Mn has 6 O at 2.17–2.54 Å; Mo has 6 O at 1.93–2.22 Å; Pb has 6 to 9 O at 2.34–2.96 Å (uncounted ones from 2.94); Mo–Mo contacts of 2.43–2.46 Å.
By those neighbours, the Sr polyhedra share corners with one another and form chains; the Eu polyhedra share corners with one another and form chains; no two Mn share an anion; the Mo polyhedra share corners and edges with one another and form a three-dimensional network; the Pb polyhedra share corners, edges and faces with one another and form chains. All the bonds between cations and anions together form a three-dimensional network.

A calculation below may use another cell or other axes, or relax the structure again.

## Thermal expansion and heat capacity of polymorph F3

The phonons here are calculated in the learned interatomic potential that was used for the structure search.

A harmonic crystal doesn't expand. A real one does because its frequencies change with strain, so that straining it can lower the phonons' free energy at the cost of some elastic energy. Two routes are taken. The first expands to first order about the static structure, which gives every direction. The second finds the least of the free energy over several volumes, which also gives the bulk modulus against temperature, but it keeps the static shape of the cell at each volume. Neither includes the change of frequency that the phonons' own amplitudes bring.

Polymorph F3 is an ensemble of orderings. The values are for ordering F3-11 (P1, 60 atoms), ordering F3-1 (P1, 60 atoms) and ordering F3-115 (P1, 60 atoms), which stand for 58%, 23% and 15% of its weight at 300 K, each for itself and for any uncalculated orderings that are assigned to it. Its values are their averages with those weights, scaled to add up to one, at every temperature, and a spread is their weighted standard deviation. Each is a periodic ordering, so disorder within a crystal isn't included.

### Ordering F3-11

The ordering (P1, 60 atoms) was taken from DFT and relaxed again in the learned potential, since phonons need a structure at rest in the forces that are used. Its volume went from 12.476 to 12.394 Å³ per atom, a change of −0.7%, and the furthest that an atom moved within the cell was 0.156 Å. The conventional cell is then a = 5.798, b = 11.187 and c = 13.071 Å, with α = 115.2°, β = 102.8° and γ = 90.0°.

The force constants come from moving each of the 60 atoms of the primitive cell by ±0.02 Å along three axes, in a supercell of 3240 atoms whose shortest repeat is 36.4 Å. On a mesh of 10×6×4 wave vectors, which avoids Γ, the frequencies reach 21.17 THz and average 9.40 THz. The lowest is 0.38 THz, so none is imaginary.

The mesh's modes are spread as follows, per atom of the crystal. Each mode is divided among the elements by their shares of its kinetic energy.

| Frequency (THz) | All | O | Mn | Sr | Mo | Eu | Pb |
| --- | --- | --- | --- | --- | --- | --- | --- |
| 0.00 to 0.71 | 0.0024 | 0.0003 | 0.0000 | 0.0001 | 0.0007 | 0.0002 | 0.0010 |
| 0.71 to 1.41 | 0.0522 | 0.0032 | 0.0011 | 0.0014 | 0.0058 | 0.0035 | 0.0373 |
| 1.41 to 2.12 | 0.1865 | 0.0053 | 0.0032 | 0.0047 | 0.0102 | 0.0149 | 0.1482 |
| 2.12 to 2.82 | 0.1796 | 0.0091 | 0.0083 | 0.0087 | 0.0162 | 0.0434 | 0.0939 |
| 2.82 to 3.53 | 0.1335 | 0.0131 | 0.0100 | 0.0306 | 0.0218 | 0.0203 | 0.0377 |
| 3.53 to 4.23 | 0.0935 | 0.0198 | 0.0053 | 0.0147 | 0.0339 | 0.0091 | 0.0108 |
| 4.23 to 4.94 | 0.1369 | 0.0361 | 0.0047 | 0.0231 | 0.0620 | 0.0038 | 0.0073 |
| 4.94 to 5.65 | 0.1118 | 0.0345 | 0.0075 | 0.0096 | 0.0540 | 0.0018 | 0.0043 |
| 5.65 to 6.35 | 0.1083 | 0.0459 | 0.0040 | 0.0028 | 0.0518 | 0.0011 | 0.0027 |
| 6.35 to 7.06 | 0.1042 | 0.0584 | 0.0021 | 0.0016 | 0.0400 | 0.0006 | 0.0015 |
| 7.06 to 7.76 | 0.0919 | 0.0639 | 0.0006 | 0.0008 | 0.0255 | 0.0003 | 0.0008 |
| 7.76 to 8.47 | 0.1528 | 0.1071 | 0.0008 | 0.0005 | 0.0434 | 0.0002 | 0.0008 |
| 8.47 to 9.18 | 0.1653 | 0.1163 | 0.0006 | 0.0004 | 0.0471 | 0.0002 | 0.0007 |
| 9.18 to 9.88 | 0.1503 | 0.1052 | 0.0005 | 0.0003 | 0.0435 | 0.0001 | 0.0007 |
| 9.88 to 10.59 | 0.1532 | 0.1133 | 0.0004 | 0.0002 | 0.0385 | 0.0002 | 0.0007 |
| 10.59 to 11.29 | 0.1382 | 0.1092 | 0.0003 | 0.0002 | 0.0279 | 0.0001 | 0.0005 |
| 11.29 to 12.00 | 0.1126 | 0.0952 | 0.0001 | 0.0001 | 0.0168 | 0.0001 | 0.0003 |
| 12.00 to 12.70 | 0.1497 | 0.1315 | 0.0001 | 0.0001 | 0.0176 | 0.0001 | 0.0003 |
| 12.70 to 13.41 | 0.1051 | 0.0956 | 0.0001 | 0.0001 | 0.0092 | 0.0000 | 0.0002 |
| 13.41 to 14.12 | 0.0794 | 0.0754 | 0.0001 | 0.0001 | 0.0038 | 0.0000 | 0.0001 |
| 14.12 to 14.82 | 0.1003 | 0.0980 | 0.0001 | 0.0000 | 0.0021 | 0.0000 | 0.0001 |
| 14.82 to 15.53 | 0.0715 | 0.0706 | 0.0000 | 0.0000 | 0.0009 | 0.0000 | 0.0000 |
| 15.53 to 16.23 | 0.0207 | 0.0204 | 0.0000 | 0.0000 | 0.0003 | 0.0000 | 0.0000 |
| 16.23 to 16.94 | 0.0167 | 0.0160 | 0.0000 | 0.0000 | 0.0006 | 0.0000 | 0.0000 |
| 16.94 to 17.65 | 0.0333 | 0.0317 | 0.0000 | 0.0000 | 0.0016 | 0.0000 | 0.0000 |
| 17.65 to 18.35 | 0.0486 | 0.0444 | 0.0000 | 0.0000 | 0.0042 | 0.0000 | 0.0000 |
| 18.35 to 19.06 | 0.1276 | 0.1170 | 0.0000 | 0.0000 | 0.0106 | 0.0000 | 0.0000 |
| 19.06 to 19.76 | 0.0469 | 0.0447 | 0.0000 | 0.0000 | 0.0022 | 0.0000 | 0.0000 |
| 19.76 to 20.47 | 0.0758 | 0.0711 | 0.0000 | 0.0000 | 0.0046 | 0.0000 | 0.0000 |
| 20.47 to 21.17 | 0.0510 | 0.0479 | 0.0000 | 0.0000 | 0.0030 | 0.0000 | 0.0000 |

#### Heat capacity and entropy

With x = hν/kT, a mode adds k·x²eˣ/(eˣ − 1)² to the heat capacity, k[x/(eˣ − 1) − ln(1 − e⁻ˣ)] to the entropy, and hν/2 + kT ln(1 − e⁻ˣ) to the free energy. These are averaged over the mesh, and given per atom. The mean square frequency is 117.57 THz², which corresponds to a Debye temperature of (h/k)·√(5⟨ν²⟩/3) = 672 K.

| T (K) | Free energy (meV) | Energy (meV) | Entropy (k) | Cv (k) | Cv (J/(g K)) |
| --- | --- | --- | --- | --- | --- |
| 0 | 58.29 | 58.29 | 0.0000 | 0.0000 | 0.0000 |
| 30 | 58.22 | 58.48 | 0.0997 | 0.2349 | 0.0316 |
| 40 | 58.10 | 58.74 | 0.1855 | 0.3667 | 0.0493 |
| 50 | 57.90 | 59.11 | 0.2810 | 0.4931 | 0.0663 |
| 75 | 57.02 | 60.50 | 0.5390 | 0.7989 | 0.1074 |
| 100 | 55.57 | 62.55 | 0.8097 | 1.0945 | 0.1471 |
| 125 | 53.53 | 65.20 | 1.0838 | 1.3666 | 0.1837 |
| 150 | 50.90 | 68.41 | 1.3546 | 1.6054 | 0.2158 |
| 200 | 43.94 | 76.18 | 1.8708 | 1.9794 | 0.2660 |
| 250 | 34.85 | 85.30 | 2.3422 | 2.2393 | 0.3010 |
| 300 | 23.82 | 95.36 | 2.7673 | 2.4193 | 0.3252 |
| 350 | 11.06 | 106.08 | 3.1503 | 2.5461 | 0.3422 |
| 400 | −3.27 | 117.25 | 3.4966 | 2.6374 | 0.3545 |
| 450 | −19.03 | 128.77 | 3.8113 | 2.7047 | 0.3635 |
| 500 | −36.08 | 140.54 | 4.0990 | 2.7554 | 0.3703 |
| 600 | −73.65 | 164.60 | 4.6081 | 2.8250 | 0.3797 |
| 700 | −115.30 | 189.15 | 5.0471 | 2.8690 | 0.3856 |
| 800 | −160.48 | 214.01 | 5.4322 | 2.8985 | 0.3895 |
| 900 | −208.80 | 239.08 | 5.7749 | 2.9191 | 0.3923 |
| 1000 | −259.91 | 264.30 | 6.0833 | 2.9341 | 0.3943 |

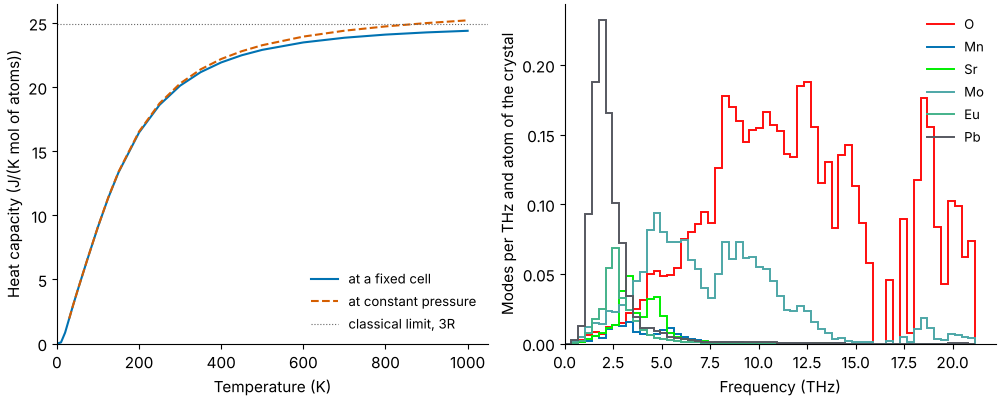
The lattice's heat capacity in ordering F3-11 (left), and the density of the phonons from which it comes, divided among the elements by their shares of each mode's kinetic energy (right).

#### Stiffness

The cell was strained by ±0.6% in each of the six Voigt directions, with shears as engineering strains, and its atoms were relaxed each time. x, y and z are the Cartesian axes in which the conventional cell's unit vectors are a = (−1.000, −0.007, 0.000), b = (0.006, −1.000, 0.002), c = (0.218, 0.430, 0.876). Stresses are in GPa, and positive in tension.

| Strain | xx | yy | zz | yz | xz | xy | Energy (meV/atom) | Largest shift (Å) |
| --- | --- | --- | --- | --- | --- | --- | --- | --- |
| +xx | 1.279 | 0.372 | 0.495 | −0.023 | 0.010 | 0.052 | 0.301 | 0.024 |
| −xx | −1.343 | −0.400 | −0.527 | 0.027 | −0.013 | −0.056 | 0.311 | 0.025 |
| +yy | 0.370 | 1.711 | 0.481 | −0.029 | 0.015 | 0.036 | 0.402 | 0.028 |
| −yy | −0.401 | −1.799 | −0.506 | 0.033 | −0.017 | −0.039 | 0.416 | 0.029 |
| +zz | 0.496 | 0.491 | 2.314 | −0.012 | 0.003 | 0.051 | 0.543 | 0.023 |
| −zz | −0.526 | −0.494 | −2.431 | 0.011 | −0.004 | −0.056 | 0.562 | 0.025 |
| +yz | −0.029 | −0.028 | −0.016 | 0.300 | 0.032 | 0.027 | 0.072 | 0.038 |
| −yz | 0.022 | 0.033 | 0.006 | −0.303 | −0.035 | −0.031 | 0.072 | 0.037 |
| +xz | 0.006 | 0.012 | −0.001 | 0.035 | 0.329 | −0.003 | 0.076 | 0.014 |
| −xz | −0.016 | −0.019 | −0.007 | −0.034 | −0.330 | 0.003 | 0.078 | 0.014 |
| +xy | 0.052 | 0.031 | 0.051 | 0.031 | −0.003 | 0.228 | 0.055 | 0.019 |
| −xy | −0.055 | −0.043 | −0.056 | −0.027 | 0.003 | −0.231 | 0.055 | 0.019 |

Each column of the stiffness is the difference between two such stresses over 0.012. So C₁₁ = (1.279 − (−1.343))/0.012 = 218.5 GPa. Making the matrix symmetric and giving it the relaxed structure's symmetry changes no entry by more than 0.1 GPa.

| C (GPa) | xx | yy | zz | yz | xz | xy |
| --- | --- | --- | --- | --- | --- | --- |
| xx | 218.5 | 64.3 | 85.1 | −4.2 | 1.9 | 9.0 |
| yy | 64.3 | 292.5 | 82.2 | −5.2 | 2.6 | 6.2 |
| zz | 85.1 | 82.2 | 395.4 | −1.9 | 0.5 | 8.9 |
| yz | −4.2 | −5.2 | −1.9 | 50.2 | 5.7 | 4.8 |
| xz | 1.9 | 2.6 | 0.5 | 5.7 | 54.9 | −0.5 |
| xy | 9.0 | 6.2 | 8.9 | 4.8 | −0.5 | 38.2 |

Its least eigenvalue is 35.5 GPa, so it resists every strain. Its inverse is the compliance S, and one over the sum of S's upper left nine entries is the static bulk modulus under even pressure, 140.3 GPa.

#### Grüneisen parameters

The force constants were calculated again in each of the twelve strained cells. A mode with eigenvector e and angular frequency ω then has γᵢ = −⟨e|∂D/∂εᵢ|e⟩/(2ω²) = −∂ln ω/∂εᵢ, where D is the dynamical matrix, and its volume parameter is the mean of γ along x, y and z. The optical modes at Γ are these. Modes within 0.005 THz share their mean. No separate long-range electric term is added to the phonons, so the splitting of longitudinal from transverse optical modes is missing at Γ and rough near it.

| Mode | THz | Mostly | γ xx | γ yy | γ zz | γ volume |
| --- | --- | --- | --- | --- | --- | --- |
| 4 | 1.02 | Pb 59% | 0.56 | 0.63 | 5.11 | 2.10 |
| 5 | 1.29 | Pb 77% | 0.37 | 3.26 | 3.35 | 2.32 |
| 6 | 1.34 | Pb 64% | −1.28 | 0.65 | 0.34 | −0.10 |
| 7 | 1.46 | Pb 85% | 1.26 | 2.52 | 3.79 | 2.52 |
| 8 | 1.61 | Pb 84% | 1.53 | 1.77 | 2.97 | 2.09 |
| 9 | 1.62 | Pb 78% | 1.53 | 1.77 | 2.97 | 2.09 |
| 10 | 1.71 | Pb 70% | 1.90 | 1.60 | 2.37 | 1.95 |
| 11 | 1.72 | Pb 86% | 1.12 | 1.47 | 2.80 | 1.80 |
| 12 | 1.83 | Pb 80% | 1.55 | 1.87 | 2.04 | 1.82 |
| 13 | 1.93 | Pb 85% | 2.96 | 0.68 | 2.88 | 2.17 |
| 14 | 1.95 | Pb 82% | 2.32 | 1.30 | 2.15 | 1.93 |
| 15 | 2.04 | Pb 87% | 1.42 | 1.99 | 2.15 | 1.85 |
| 16 | 2.12 | Pb 67% | 0.82 | 1.65 | 2.29 | 1.58 |
| 17 | 2.17 | Pb 61% | 0.89 | 1.06 | 2.45 | 1.47 |
| 18 | 2.24 | Pb 42% | 1.35 | 1.39 | 2.24 | 1.66 |
| 19 | 2.30 | Pb 55% | 1.63 | 2.03 | 1.94 | 1.87 |
| 20 | 2.41 | Pb 45% | 0.30 | 1.56 | 0.93 | 0.93 |
| 21 | 2.55 | Pb 54% | 0.74 | 1.29 | 1.83 | 1.29 |
| 22 | 2.57 | Pb 45% | 1.57 | 1.91 | 1.66 | 1.71 |
| 23 | 2.61 | Pb 71% | 0.80 | 1.04 | 2.58 | 1.47 |
| 24 | 2.70 | Pb 43% | 1.66 | 1.08 | 2.00 | 1.58 |
| 25 | 2.87 | Pb 48% | 1.56 | 2.21 | 2.45 | 2.08 |
| 26 | 2.97 | Pb 65% | 1.17 | 3.54 | 2.32 | 2.34 |
| 27 | 3.01 | Pb 48% | 0.94 | 1.98 | 2.16 | 1.70 |
| 28 | 3.01 | Pb 36% | 0.94 | 1.98 | 2.16 | 1.70 |
| 29 | 3.12 | Pb 37% | 0.80 | 2.10 | 1.26 | 1.39 |
| 30 | 3.17 | Pb 45% | 0.33 | 1.57 | 1.25 | 1.05 |
| 31 | 3.22 | Sr 37% | 1.07 | 1.58 | 1.85 | 1.50 |
| 32 | 3.31 | Pb 30% | 1.08 | 1.76 | 1.29 | 1.38 |
| 33 | 3.52 | Sr 28% | 1.64 | 2.75 | 1.73 | 2.04 |
| 34 | 3.58 | Eu 33% | 1.58 | 2.48 | 2.11 | 2.06 |
| 35 | 3.63 | Mo 29% | 1.29 | 1.08 | 0.86 | 1.08 |
| 36 | 3.74 | Mo 30% | 1.77 | 1.14 | 2.39 | 1.77 |
| 37 | 3.84 | Mo 37% | 0.77 | 2.44 | 1.00 | 1.40 |
| 38 | 3.94 | Mo 45% | 0.79 | 1.01 | 1.78 | 1.19 |
| 39 | 4.02 | Mo 45% | 0.94 | 1.43 | 1.32 | 1.23 |
| 40 | 4.17 | Mo 41% | 1.05 | 0.91 | 2.10 | 1.35 |
| 41 | 4.25 | Sr 43% | 1.04 | 2.67 | 1.99 | 1.90 |
| 42 | 4.34 | Mo 30% | 1.04 | 1.68 | 2.22 | 1.65 |
| 43 | 4.41 | Mo 46% | 1.32 | 1.04 | 2.20 | 1.52 |
| 44 | 4.48 | Sr 48% | 2.42 | 0.87 | 2.42 | 1.91 |
| 45 | 4.69 | Mo 44% | 1.60 | 1.88 | 1.48 | 1.65 |
| 46 | 4.75 | Sr 68% | 1.27 | 3.37 | 1.87 | 2.17 |
| 47 | 5.00 | Mo 45% | 1.48 | 2.19 | 1.86 | 1.84 |
| 48 | 5.02 | Mo 46% | 0.53 | 1.87 | 2.22 | 1.54 |
| 49 | 5.14 | Mo 47% | 1.24 | 1.65 | 1.94 | 1.61 |
| 50 | 5.25 | Mo 86% | 0.18 | 0.06 | 1.34 | 0.53 |
| 51 | 5.31 | Mo 50% | 1.67 | 1.53 | 1.08 | 1.43 |
| 52 | 5.50 | Mo 33% | 1.36 | 0.04 | 1.75 | 1.05 |
| 53 | 5.56 | Mo 59% | 1.11 | 0.76 | 1.70 | 1.19 |
| 54 | 5.68 | O 82% | 0.84 | 0.94 | 2.73 | 1.50 |
| 55 | 5.70 | Mo 73% | 1.62 | 2.02 | −0.03 | 1.21 |
| 56 | 5.85 | Mo 69% | 1.45 | 2.53 | 0.18 | 1.39 |
| 57 | 5.95 | O 55% | −0.01 | 1.37 | 1.33 | 0.89 |
| 58 | 6.04 | Mo 69% | 0.94 | 1.51 | 1.05 | 1.17 |
| 59 | 6.10 | Mo 49% | 0.53 | 1.55 | 1.60 | 1.23 |
| 60 | 6.34 | O 78% | 0.53 | 1.28 | 0.28 | 0.69 |
| 61 | 6.47 | O 74% | 0.41 | 0.75 | 1.81 | 0.99 |
| 62 | 6.52 | O 79% | 0.95 | 0.97 | 1.55 | 1.16 |
| 63 | 6.73 | O 63% | 0.82 | 0.90 | 2.14 | 1.29 |
| 64 | 6.82 | O 76% | 0.89 | 0.91 | 1.65 | 1.15 |
| 65 | 6.94 | Mo 50% | 0.97 | 1.58 | 1.29 | 1.28 |
| 66 | 7.03 | O 47% | 1.09 | 1.40 | 1.54 | 1.34 |
| 67 | 7.09 | Mo 55% | 1.06 | 1.69 | 1.11 | 1.28 |
| 68 | 7.29 | O 58% | 0.55 | 1.06 | 0.47 | 0.69 |
| 69 | 7.37 | O 60% | 0.72 | 1.12 | 1.27 | 1.04 |
| 70 | 7.59 | O 80% | 0.20 | 0.71 | 0.77 | 0.56 |
| 71 | 7.61 | O 68% | 0.22 | 0.80 | 1.40 | 0.81 |
| 72 | 7.69 | O 64% | 0.92 | 1.37 | 0.82 | 1.03 |
| 73 | 7.74 | O 56% | 0.57 | 1.91 | 1.21 | 1.23 |
| 74 | 7.80 | O 78% | 0.37 | 1.03 | 1.47 | 0.96 |
| 75 | 8.01 | O 62% | 0.72 | 1.25 | 1.08 | 1.02 |
| 76 | 8.04 | O 74% | 0.49 | 0.91 | 1.40 | 0.93 |
| 77 | 8.07 | O 79% | 0.31 | 0.94 | 1.59 | 0.95 |
| 78 | 8.15 | O 67% | 0.82 | 0.91 | 0.89 | 0.87 |
| 79 | 8.26 | O 72% | 0.60 | 1.10 | 1.17 | 0.95 |
| 80 | 8.36 | O 71% | 0.68 | 1.12 | 1.68 | 1.16 |
| 81 | 8.38 | O 79% | 0.73 | 0.78 | 1.58 | 1.03 |
| 82 | 8.42 | O 80% | 0.93 | 0.97 | 1.96 | 1.28 |
| 83 | 8.50 | Mo 52% | 0.55 | 1.10 | 1.20 | 0.95 |
| 84 | 8.60 | O 80% | 0.60 | 0.93 | 1.35 | 0.96 |
| 85 | 8.70 | O 72% | 0.74 | 0.48 | 1.64 | 0.95 |
| 86 | 8.75 | Mo 60% | 0.71 | 0.73 | 1.52 | 0.99 |
| 87 | 8.79 | O 80% | 0.74 | 1.08 | 0.43 | 0.75 |
| 88 | 8.92 | O 50% | 0.48 | 1.49 | 1.15 | 1.04 |
| 89 | 9.10 | O 60% | 0.41 | 1.03 | 1.17 | 0.87 |
| 90 | 9.13 | O 60% | 0.81 | 1.08 | 0.51 | 0.80 |
| 91 | 9.22 | O 72% | 0.76 | 0.92 | 0.65 | 0.77 |
| 92 | 9.26 | O 71% | 0.77 | 0.40 | 1.36 | 0.85 |
| 93 | 9.31 | O 71% | 0.66 | 0.42 | 1.86 | 0.98 |
| 94 | 9.47 | O 71% | 0.24 | 0.63 | 1.29 | 0.72 |
| 95 | 9.50 | Mo 53% | 1.34 | 0.86 | 0.57 | 0.92 |
| 96 | 9.58 | O 73% | 0.29 | 0.76 | 1.39 | 0.82 |
| 97 | 9.61 | O 74% | 0.58 | 0.76 | 1.05 | 0.80 |
| 98 | 9.68 | O 77% | 0.35 | 0.52 | 1.74 | 0.87 |
| 99 | 9.74 | O 71% | 0.58 | 0.82 | 1.46 | 0.95 |
| 100 | 9.85 | O 70% | 0.70 | 0.68 | 1.07 | 0.82 |
| 101 | 10.02 | O 70% | 0.61 | 0.56 | 1.00 | 0.73 |
| 102 | 10.04 | O 76% | 0.64 | 0.23 | 0.99 | 0.62 |
| 103 | 10.10 | O 57% | 0.45 | 1.02 | 0.87 | 0.78 |
| 104 | 10.20 | O 62% | 0.58 | 0.94 | 0.95 | 0.82 |
| 105 | 10.24 | O 65% | 0.40 | 0.53 | 0.77 | 0.57 |
| 106 | 10.29 | O 78% | 0.76 | 0.37 | 1.09 | 0.74 |
| 107 | 10.42 | O 71% | 0.56 | 0.46 | 1.21 | 0.75 |
| 108 | 10.48 | O 86% | 0.51 | 0.64 | 0.59 | 0.58 |
| 109 | 10.56 | O 84% | 0.52 | 0.43 | 0.26 | 0.40 |
| 110 | 10.67 | O 83% | 0.54 | 0.68 | 1.08 | 0.77 |
| 111 | 10.74 | O 86% | 0.64 | 0.54 | 0.70 | 0.63 |
| 112 | 10.79 | O 81% | 0.64 | 0.92 | 0.94 | 0.83 |
| 113 | 10.85 | O 87% | 0.58 | 0.72 | 0.52 | 0.61 |
| 114 | 10.93 | O 88% | 0.52 | 0.64 | 1.21 | 0.79 |
| 115 | 11.03 | O 92% | 0.61 | 0.40 | 0.73 | 0.58 |
| 116 | 11.12 | O 88% | 0.55 | 0.60 | 0.86 | 0.67 |
| 117 | 11.19 | O 90% | 0.37 | 0.57 | 0.84 | 0.59 |
| 118 | 11.30 | O 92% | 0.62 | 0.13 | 0.88 | 0.54 |
| 119 | 11.40 | O 88% | 1.02 | 0.39 | 0.69 | 0.70 |
| 120 | 11.57 | O 86% | 0.66 | 0.39 | 0.27 | 0.44 |
| 121 | 11.63 | O 90% | 0.44 | 0.35 | 0.86 | 0.55 |
| 122 | 11.67 | O 91% | 0.30 | 0.13 | 0.55 | 0.33 |
| 123 | 11.83 | O 92% | 0.61 | 0.52 | 0.95 | 0.69 |
| 124 | 11.88 | O 91% | 0.50 | 0.63 | 0.69 | 0.61 |
| 125 | 11.89 | O 79% | 0.99 | 0.80 | 0.62 | 0.81 |
| 126 | 11.99 | O 89% | 0.80 | 1.01 | 1.22 | 1.01 |
| 127 | 12.21 | O 89% | 0.96 | 1.06 | 1.15 | 1.06 |
| 128 | 12.25 | O 88% | 0.52 | 0.80 | 0.94 | 0.75 |
| 129 | 12.29 | O 86% | 0.77 | 1.01 | 1.07 | 0.95 |
| 130 | 12.45 | O 91% | 0.98 | 2.04 | 0.83 | 1.28 |
| 131 | 12.51 | O 88% | 0.48 | 1.28 | 1.37 | 1.04 |
| 132 | 12.56 | O 81% | 0.42 | 0.88 | 1.01 | 0.77 |
| 133 | 12.64 | O 90% | 0.66 | 1.46 | 0.78 | 0.97 |
| 134 | 12.81 | O 91% | 0.60 | 1.43 | 1.08 | 1.04 |
| 135 | 12.82 | O 79% | 0.26 | 0.79 | 1.45 | 0.83 |
| 136 | 12.96 | O 82% | 0.31 | 0.95 | 1.09 | 0.78 |
| 137 | 12.99 | O 83% | 0.48 | 0.92 | 0.95 | 0.78 |
| 138 | 13.06 | O 88% | 0.38 | 1.28 | 1.02 | 0.89 |
| 139 | 13.25 | O 92% | 0.52 | 1.47 | 1.06 | 1.02 |
| 140 | 13.32 | O 91% | 0.61 | 1.60 | 1.01 | 1.08 |
| 141 | 13.34 | O 92% | 1.11 | 2.08 | 1.21 | 1.47 |
| 142 | 13.50 | O 95% | 1.43 | 2.78 | 0.94 | 1.72 |
| 143 | 13.58 | O 95% | 0.88 | 2.05 | 0.94 | 1.29 |
| 144 | 13.59 | O 92% | 0.78 | 1.67 | 1.04 | 1.16 |
| 145 | 13.78 | O 96% | 1.09 | 1.89 | 0.83 | 1.27 |
| 146 | 13.97 | O 97% | 2.42 | 3.87 | 0.76 | 2.35 |
| 147 | 14.18 | O 94% | 1.38 | 2.02 | 1.07 | 1.49 |
| 148 | 14.34 | O 98% | 2.41 | 3.76 | 0.46 | 2.21 |
| 149 | 14.59 | O 99% | 2.17 | 3.56 | 0.81 | 2.18 |
| 150 | 14.66 | O 99% | 2.25 | 3.54 | 0.49 | 2.09 |
| 151 | 14.85 | O 99% | 2.28 | 3.56 | 0.70 | 2.18 |
| 152 | 15.09 | O 99% | 2.00 | 3.35 | 0.75 | 2.03 |
| 153 | 15.17 | O 99% | 2.12 | 3.55 | 0.51 | 2.06 |
| 154 | 15.37 | O 98% | 2.32 | 3.26 | 0.41 | 2.00 |
| 155 | 15.61 | O 98% | 2.30 | 3.18 | 0.61 | 2.03 |
| 156 | 15.81 | O 98% | 2.16 | 3.09 | 0.43 | 1.90 |
| 157 | 16.83 | O 96% | 1.10 | 0.78 | 3.48 | 1.79 |
| 158 | 17.41 | O 95% | 1.11 | 0.20 | 5.48 | 2.26 |
| 159 | 17.52 | O 96% | 1.31 | 0.52 | 5.29 | 2.37 |
| 160 | 17.93 | O 84% | 0.45 | 0.47 | 0.00 | 0.31 |
| 161 | 18.08 | O 93% | 1.06 | 0.41 | 5.40 | 2.29 |
| 162 | 18.15 | O 95% | 1.32 | 0.63 | 5.40 | 2.45 |
| 163 | 18.23 | O 85% | 0.58 | 0.81 | −0.11 | 0.43 |
| 164 | 18.30 | O 85% | 0.50 | 0.73 | 0.03 | 0.42 |
| 165 | 18.46 | O 85% | 0.70 | 0.75 | 0.83 | 0.76 |
| 166 | 18.55 | O 83% | 0.63 | 0.83 | 0.09 | 0.52 |
| 167 | 18.59 | O 83% | 0.63 | 0.66 | −0.01 | 0.43 |
| 168 | 18.64 | O 94% | 1.18 | 0.44 | 4.79 | 2.13 |
| 169 | 18.78 | O 94% | 1.28 | 0.61 | 4.42 | 2.10 |
| 170 | 18.83 | O 95% | 1.08 | 0.48 | 5.23 | 2.26 |
| 171 | 18.95 | O 95% | 1.28 | 0.62 | 4.82 | 2.24 |
| 172 | 19.55 | O 97% | 1.30 | 0.40 | 4.51 | 2.07 |
| 173 | 19.93 | O 96% | 0.52 | −0.19 | 0.21 | 0.18 |
| 174 | 20.13 | O 97% | 1.09 | 0.27 | 1.06 | 0.81 |
| 175 | 20.19 | O 97% | 1.12 | 0.27 | 3.19 | 1.53 |
| 176 | 20.31 | O 97% | 1.07 | 0.40 | 0.31 | 0.59 |
| 177 | 20.46 | O 97% | 0.97 | 0.38 | −0.24 | 0.37 |
| 178 | 20.64 | O 97% | 0.95 | 0.37 | 0.05 | 0.46 |
| 179 | 20.82 | O 97% | 0.60 | 0.19 | 0.26 | 0.35 |
| 180 | 20.87 | O 99% | 1.16 | 0.10 | 4.68 | 1.98 |

Over the whole mesh, with the branches numbered by frequency at each wave vector:

| Branch | Range (THz) | Mean γ | Its standard deviation | Heat capacity at 300 K (k) | Mostly |
| --- | --- | --- | --- | --- | --- |
| 1 | 0.38 to 1.36 | 2.09 | 0.54 | 0.997 | Pb 67% |
| 2 | 0.40 to 1.43 | 2.21 | 0.57 | 0.997 | Pb 73% |
| 3 | 0.62 to 1.48 | 2.09 | 0.48 | 0.996 | Pb 78% |
| 4 | 1.03 to 1.60 | 2.00 | 0.35 | 0.996 | Pb 81% |
| 5 | 1.23 to 1.69 | 1.98 | 0.32 | 0.995 | Pb 77% |
| 6 | 1.27 to 1.77 | 1.87 | 0.38 | 0.995 | Pb 76% |
| 7 | 1.44 to 1.80 | 1.91 | 0.23 | 0.994 | Pb 77% |
| 8 | 1.52 to 1.86 | 1.83 | 0.26 | 0.994 | Pb 75% |
| 9 | 1.58 to 1.90 | 1.97 | 0.22 | 0.993 | Pb 78% |
| 10 | 1.66 to 1.93 | 1.95 | 0.16 | 0.993 | Pb 78% |
| 11 | 1.72 to 1.98 | 1.96 | 0.18 | 0.993 | Pb 80% |
| 12 | 1.83 to 2.01 | 1.89 | 0.20 | 0.992 | Pb 80% |
| 13 | 1.90 to 2.07 | 1.87 | 0.22 | 0.992 | Pb 83% |
| 14 | 1.95 to 2.14 | 1.87 | 0.15 | 0.991 | Pb 78% |
| 15 | 2.02 to 2.18 | 1.74 | 0.15 | 0.991 | Pb 76% |
| 16 | 2.10 to 2.24 | 1.66 | 0.18 | 0.990 | Pb 66% |
| 17 | 2.18 to 2.29 | 1.68 | 0.18 | 0.989 | Pb 64% |
| 18 | 2.24 to 2.37 | 1.54 | 0.17 | 0.989 | Pb 58% |
| 19 | 2.29 to 2.42 | 1.46 | 0.15 | 0.988 | Pb 55% |
| 20 | 2.35 to 2.48 | 1.45 | 0.18 | 0.988 | Pb 54% |
| 21 | 2.41 to 2.55 | 1.47 | 0.14 | 0.987 | Pb 52% |
| 22 | 2.48 to 2.61 | 1.45 | 0.15 | 0.986 | Pb 55% |
| 23 | 2.54 to 2.68 | 1.44 | 0.25 | 0.986 | Pb 45% |
| 24 | 2.62 to 2.73 | 1.56 | 0.24 | 0.985 | Eu 38% |
| 25 | 2.66 to 2.87 | 1.54 | 0.41 | 0.984 | Pb 36% |
| 26 | 2.72 to 2.97 | 1.65 | 0.36 | 0.983 | Pb 36% |
| 27 | 2.82 to 3.01 | 1.80 | 0.23 | 0.982 | Pb 37% |
| 28 | 2.89 to 3.11 | 1.86 | 0.19 | 0.981 | Pb 37% |
| 29 | 2.99 to 3.16 | 1.88 | 0.24 | 0.980 | Pb 36% |
| 30 | 3.07 to 3.28 | 1.48 | 0.35 | 0.979 | Pb 24% |
| 31 | 3.17 to 3.31 | 1.27 | 0.37 | 0.978 | Sr 26% |
| 32 | 3.27 to 3.42 | 1.40 | 0.36 | 0.977 | Sr 26% |
| 33 | 3.34 to 3.54 | 1.53 | 0.32 | 0.975 | Sr 32% |
| 34 | 3.47 to 3.76 | 1.44 | 0.24 | 0.973 | Mo 29% |
| 35 | 3.57 to 3.88 | 1.51 | 0.16 | 0.972 | Mo 33% |
| 36 | 3.66 to 4.04 | 1.66 | 0.18 | 0.969 | Mo 37% |
| 37 | 3.71 to 4.16 | 1.76 | 0.22 | 0.968 | Mo 38% |
| 38 | 3.88 to 4.24 | 1.69 | 0.23 | 0.965 | Mo 40% |
| 39 | 4.03 to 4.33 | 1.69 | 0.26 | 0.963 | Mo 39% |
| 40 | 4.15 to 4.48 | 1.64 | 0.23 | 0.961 | Mo 43% |
| 41 | 4.24 to 4.58 | 1.61 | 0.23 | 0.960 | Mo 44% |
| 42 | 4.34 to 4.64 | 1.54 | 0.22 | 0.958 | Mo 45% |
| 43 | 4.39 to 4.71 | 1.48 | 0.22 | 0.957 | Mo 45% |
| 44 | 4.43 to 4.76 | 1.46 | 0.20 | 0.956 | Mo 48% |
| 45 | 4.55 to 4.83 | 1.46 | 0.19 | 0.954 | Mo 49% |
| 46 | 4.57 to 4.91 | 1.49 | 0.27 | 0.952 | Mo 46% |
| 47 | 4.69 to 4.98 | 1.54 | 0.21 | 0.950 | Mo 43% |
| 48 | 4.77 to 5.05 | 1.49 | 0.21 | 0.949 | Mo 45% |
| 49 | 4.89 to 5.17 | 1.44 | 0.24 | 0.947 | Mo 46% |
| 50 | 5.08 to 5.27 | 1.31 | 0.21 | 0.945 | Mo 48% |
| 51 | 5.14 to 5.43 | 1.25 | 0.24 | 0.942 | Mo 52% |
| 52 | 5.26 to 5.53 | 1.23 | 0.23 | 0.940 | Mo 50% |
| 53 | 5.38 to 5.63 | 1.21 | 0.19 | 0.938 | Mo 48% |
| 54 | 5.48 to 5.81 | 1.23 | 0.17 | 0.935 | Mo 49% |
| 55 | 5.53 to 5.89 | 1.19 | 0.15 | 0.933 | Mo 50% |
| 56 | 5.70 to 6.03 | 1.20 | 0.17 | 0.930 | Mo 49% |
| 57 | 5.81 to 6.17 | 1.16 | 0.16 | 0.927 | Mo 50% |
| 58 | 5.94 to 6.27 | 1.19 | 0.15 | 0.925 | Mo 49% |
| 59 | 6.05 to 6.40 | 1.18 | 0.13 | 0.922 | O 46% |
| 60 | 6.12 to 6.45 | 1.16 | 0.13 | 0.920 | O 49% |
| 61 | 6.23 to 6.57 | 1.10 | 0.12 | 0.918 | O 51% |
| 62 | 6.34 to 6.65 | 1.10 | 0.14 | 0.915 | O 55% |
| 63 | 6.42 to 6.78 | 1.08 | 0.15 | 0.912 | O 54% |
| 64 | 6.54 to 6.89 | 1.02 | 0.16 | 0.909 | O 55% |
| 65 | 6.66 to 6.96 | 0.97 | 0.18 | 0.907 | O 57% |
| 66 | 6.75 to 7.06 | 0.94 | 0.15 | 0.904 | O 58% |
| 67 | 6.91 to 7.21 | 0.91 | 0.15 | 0.900 | O 63% |
| 68 | 6.99 to 7.34 | 0.87 | 0.14 | 0.897 | O 66% |
| 69 | 7.14 to 7.44 | 0.83 | 0.11 | 0.894 | O 71% |
| 70 | 7.25 to 7.63 | 0.82 | 0.13 | 0.890 | O 72% |
| 71 | 7.38 to 7.76 | 0.90 | 0.12 | 0.886 | O 72% |
| 72 | 7.52 to 7.84 | 0.95 | 0.13 | 0.883 | O 69% |
| 73 | 7.66 to 7.96 | 0.88 | 0.12 | 0.880 | O 70% |
| 74 | 7.72 to 8.03 | 0.92 | 0.12 | 0.876 | O 71% |
| 75 | 7.90 to 8.12 | 0.94 | 0.11 | 0.874 | O 71% |
| 76 | 7.99 to 8.17 | 1.00 | 0.09 | 0.871 | O 68% |
| 77 | 8.06 to 8.22 | 0.99 | 0.09 | 0.869 | O 69% |
| 78 | 8.13 to 8.29 | 1.00 | 0.10 | 0.868 | O 69% |
| 79 | 8.20 to 8.36 | 1.00 | 0.09 | 0.866 | O 70% |
| 80 | 8.30 to 8.41 | 0.98 | 0.10 | 0.863 | O 72% |
| 81 | 8.37 to 8.47 | 1.02 | 0.09 | 0.862 | O 71% |
| 82 | 8.43 to 8.55 | 0.88 | 0.14 | 0.860 | O 74% |
| 83 | 8.50 to 8.68 | 0.91 | 0.12 | 0.857 | O 73% |
| 84 | 8.58 to 8.71 | 0.90 | 0.10 | 0.855 | O 74% |
| 85 | 8.63 to 8.78 | 0.89 | 0.11 | 0.853 | O 73% |
| 86 | 8.70 to 8.86 | 0.88 | 0.12 | 0.851 | O 70% |
| 87 | 8.78 to 8.94 | 0.83 | 0.11 | 0.849 | O 70% |
| 88 | 8.86 to 8.99 | 0.84 | 0.11 | 0.846 | O 69% |
| 89 | 8.94 to 9.08 | 0.79 | 0.10 | 0.844 | O 68% |
| 90 | 9.02 to 9.13 | 0.86 | 0.11 | 0.842 | O 66% |
| 91 | 9.07 to 9.20 | 0.87 | 0.11 | 0.840 | O 67% |
| 92 | 9.12 to 9.28 | 0.88 | 0.11 | 0.837 | O 67% |
| 93 | 9.21 to 9.35 | 0.88 | 0.09 | 0.835 | O 68% |
| 94 | 9.29 to 9.44 | 0.83 | 0.11 | 0.832 | O 70% |
| 95 | 9.37 to 9.55 | 0.81 | 0.10 | 0.830 | O 70% |
| 96 | 9.44 to 9.60 | 0.82 | 0.09 | 0.827 | O 70% |
| 97 | 9.50 to 9.69 | 0.83 | 0.08 | 0.824 | O 72% |
| 98 | 9.58 to 9.79 | 0.79 | 0.08 | 0.822 | O 70% |
| 99 | 9.61 to 9.86 | 0.80 | 0.09 | 0.819 | O 70% |
| 100 | 9.73 to 9.94 | 0.78 | 0.08 | 0.817 | O 71% |
| 101 | 9.81 to 10.03 | 0.79 | 0.08 | 0.814 | O 73% |
| 102 | 9.87 to 10.09 | 0.78 | 0.07 | 0.812 | O 73% |
| 103 | 9.94 to 10.17 | 0.76 | 0.07 | 0.809 | O 73% |
| 104 | 10.03 to 10.24 | 0.72 | 0.08 | 0.806 | O 73% |
| 105 | 10.10 to 10.31 | 0.73 | 0.08 | 0.804 | O 74% |
| 106 | 10.17 to 10.40 | 0.75 | 0.09 | 0.802 | O 73% |
| 107 | 10.25 to 10.46 | 0.71 | 0.09 | 0.799 | O 76% |
| 108 | 10.31 to 10.56 | 0.71 | 0.09 | 0.797 | O 76% |
| 109 | 10.41 to 10.68 | 0.69 | 0.11 | 0.794 | O 77% |
| 110 | 10.49 to 10.74 | 0.67 | 0.08 | 0.791 | O 77% |
| 111 | 10.57 to 10.81 | 0.70 | 0.10 | 0.789 | O 77% |
| 112 | 10.64 to 10.93 | 0.74 | 0.10 | 0.786 | O 76% |
| 113 | 10.70 to 10.99 | 0.72 | 0.09 | 0.783 | O 77% |
| 114 | 10.76 to 11.06 | 0.71 | 0.08 | 0.780 | O 78% |
| 115 | 10.88 to 11.15 | 0.76 | 0.11 | 0.777 | O 79% |
| 116 | 10.93 to 11.25 | 0.77 | 0.10 | 0.774 | O 80% |
| 117 | 11.04 to 11.33 | 0.76 | 0.08 | 0.771 | O 82% |
| 118 | 11.16 to 11.40 | 0.72 | 0.11 | 0.768 | O 83% |
| 119 | 11.25 to 11.50 | 0.69 | 0.10 | 0.764 | O 84% |
| 120 | 11.34 to 11.67 | 0.72 | 0.10 | 0.760 | O 84% |
| 121 | 11.44 to 11.72 | 0.72 | 0.13 | 0.757 | O 85% |
| 122 | 11.59 to 11.83 | 0.65 | 0.11 | 0.753 | O 83% |
| 123 | 11.69 to 11.94 | 0.68 | 0.11 | 0.749 | O 83% |
| 124 | 11.77 to 12.03 | 0.82 | 0.24 | 0.745 | O 87% |
| 125 | 11.88 to 12.11 | 0.82 | 0.17 | 0.742 | O 86% |
| 126 | 11.95 to 12.18 | 0.82 | 0.15 | 0.739 | O 86% |
| 127 | 12.02 to 12.27 | 0.80 | 0.17 | 0.736 | O 87% |
| 128 | 12.09 to 12.34 | 0.84 | 0.19 | 0.734 | O 88% |
| 129 | 12.13 to 12.39 | 0.82 | 0.18 | 0.731 | O 86% |
| 130 | 12.26 to 12.47 | 0.88 | 0.15 | 0.728 | O 88% |
| 131 | 12.36 to 12.53 | 0.94 | 0.13 | 0.725 | O 89% |
| 132 | 12.42 to 12.62 | 0.97 | 0.11 | 0.723 | O 89% |
| 133 | 12.55 to 12.72 | 1.00 | 0.10 | 0.719 | O 90% |
| 134 | 12.62 to 12.83 | 1.05 | 0.10 | 0.716 | O 90% |
| 135 | 12.68 to 12.88 | 1.06 | 0.08 | 0.714 | O 91% |
| 136 | 12.83 to 12.95 | 0.94 | 0.11 | 0.710 | O 90% |
| 137 | 12.89 to 13.09 | 0.94 | 0.11 | 0.707 | O 92% |
| 138 | 13.02 to 13.17 | 0.86 | 0.09 | 0.702 | O 90% |
| 139 | 13.15 to 13.38 | 0.91 | 0.10 | 0.697 | O 92% |
| 140 | 13.29 to 13.52 | 1.03 | 0.12 | 0.691 | O 93% |
| 141 | 13.35 to 13.74 | 1.22 | 0.17 | 0.686 | O 93% |
| 142 | 13.48 to 13.85 | 1.72 | 0.32 | 0.682 | O 96% |
| 143 | 13.56 to 14.06 | 1.29 | 0.20 | 0.677 | O 95% |
| 144 | 13.62 to 14.23 | 1.17 | 0.08 | 0.671 | O 95% |
| 145 | 13.75 to 14.35 | 1.22 | 0.12 | 0.666 | O 96% |
| 146 | 13.98 to 14.42 | 2.02 | 0.16 | 0.660 | O 97% |
| 147 | 14.19 to 14.49 | 1.74 | 0.17 | 0.656 | O 96% |
| 148 | 14.33 to 14.61 | 2.15 | 0.06 | 0.652 | O 98% |
| 149 | 14.51 to 14.70 | 2.16 | 0.04 | 0.647 | O 98% |
| 150 | 14.58 to 14.84 | 2.14 | 0.05 | 0.643 | O 99% |
| 151 | 14.67 to 14.94 | 2.12 | 0.05 | 0.639 | O 99% |
| 152 | 14.92 to 15.08 | 2.11 | 0.10 | 0.631 | O 99% |
| 153 | 15.04 to 15.20 | 1.98 | 0.13 | 0.627 | O 99% |
| 154 | 15.16 to 15.40 | 1.96 | 0.07 | 0.621 | O 98% |
| 155 | 15.25 to 15.60 | 2.04 | 0.02 | 0.616 | O 98% |
| 156 | 15.59 to 15.85 | 1.82 | 0.05 | 0.606 | O 99% |
| 157 | 16.74 to 16.84 | 1.84 | 0.02 | 0.566 | O 96% |
| 158 | 17.30 to 17.42 | 2.34 | 0.03 | 0.545 | O 95% |
| 159 | 17.45 to 17.58 | 2.37 | 0.04 | 0.540 | O 95% |
| 160 | 17.94 to 18.17 | 1.64 | 0.81 | 0.521 | O 91% |
| 161 | 18.06 to 18.28 | 2.01 | 0.47 | 0.516 | O 93% |
| 162 | 18.16 to 18.48 | 1.42 | 0.61 | 0.511 | O 92% |
| 163 | 18.25 to 18.61 | 1.40 | 0.49 | 0.507 | O 91% |
| 164 | 18.33 to 18.67 | 1.40 | 0.52 | 0.504 | O 91% |
| 165 | 18.42 to 18.75 | 1.38 | 0.51 | 0.502 | O 91% |
| 166 | 18.45 to 18.90 | 1.07 | 0.35 | 0.498 | O 90% |
| 167 | 18.53 to 19.08 | 0.96 | 0.38 | 0.495 | O 90% |
| 168 | 18.57 to 19.10 | 0.92 | 0.49 | 0.493 | O 92% |
| 169 | 18.73 to 19.16 | 1.26 | 0.52 | 0.491 | O 93% |
| 170 | 18.79 to 19.19 | 1.29 | 0.70 | 0.489 | O 94% |
| 171 | 18.90 to 19.29 | 1.50 | 0.89 | 0.484 | O 95% |
| 172 | 19.29 to 19.55 | 2.07 | 0.15 | 0.473 | O 97% |
| 173 | 19.65 to 19.93 | 0.29 | 0.34 | 0.460 | O 93% |
| 174 | 19.77 to 20.13 | 0.76 | 0.48 | 0.455 | O 93% |
| 175 | 19.93 to 20.19 | 1.02 | 0.53 | 0.451 | O 94% |
| 176 | 20.02 to 20.30 | 0.91 | 0.54 | 0.447 | O 95% |
| 177 | 20.30 to 20.50 | 0.46 | 0.12 | 0.441 | O 92% |
| 178 | 20.56 to 20.66 | 0.43 | 0.02 | 0.433 | O 92% |
| 179 | 20.81 to 20.89 | 0.28 | 0.04 | 0.426 | O 91% |
| 180 | 20.88 to 21.17 | 2.10 | 0.04 | 0.421 | O 99% |

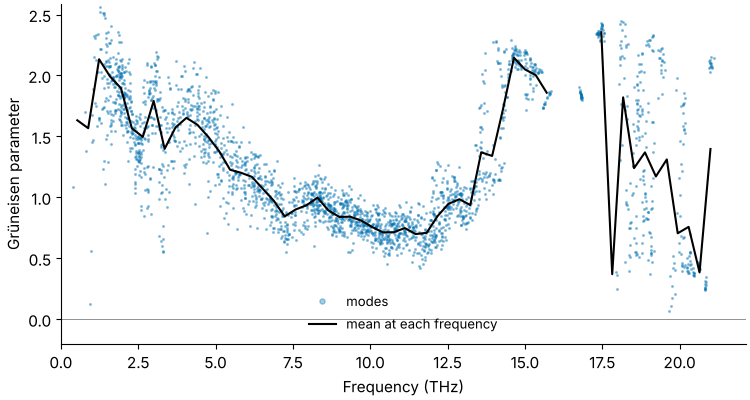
The volume Grüneisen parameters of 2,500 modes of ordering F3-11 picked at random from the mesh, of which 7 lie outside the plot. A positive one softens as the crystal swells. Modes with a negative one hold 0.0% of the heat capacity at 300 K.

#### Expansion to first order

Warming at a fixed cell builds up a thermal pressure, positive in compression, whose slope with temperature is Σ c·γᵢ/V over the modes, where c is a mode's heat capacity. Letting the cell yield turns that into α = S·Σ c·γ/V. At 300 K, Cv = 2.4193 k per atom and V = 12.394 Å³ per atom, so Cv/V = 2.6950 MPa/K.

| Direction | γ, weighted by heat capacity | Thermal pressure's slope (MPa/K) | α (10⁻⁶/K) |
| --- | --- | --- | --- |
| xx | 0.964 | 2.597 | 6.57 |
| yy | 1.300 | 3.504 | 8.50 |
| zz | 1.514 | 4.081 | 7.13 |
| yz | −0.053 | −0.144 | −1.32 |
| xz | 0.037 | 0.101 | 1.27 |
| xy | 0.063 | 0.170 | 0.06 |

The first three add up to a volume coefficient of 22.2×10⁻⁶/K, and the shears are engineering strains. The tensor's principal values are 6.1, 7.3, 8.8×10⁻⁶/K. Zero-point motion alone swells the static cell by 0.58% in volume. The heat capacity at constant pressure adds T·V·α·C·α, which is 0.0205 k per atom at 300 K.

| T (K) | γ = αBV/Cv | α along a (10⁻⁶/K) | along b | along c | α volume | Volume over the static one (%) | Cp (J/(K mol of atoms)) |
| --- | --- | --- | --- | --- | --- | --- | --- |
| 30 | 1.607 | 0.55 | 1.16 | 1.47 | 3.00 | 0.583 | 1.954 |
| 40 | 1.559 | 0.95 | 1.78 | 2.07 | 4.54 | 0.587 | 3.050 |
| 50 | 1.512 | 1.33 | 2.34 | 2.54 | 5.92 | 0.592 | 4.102 |
| 75 | 1.393 | 2.21 | 3.50 | 3.37 | 8.83 | 0.611 | 6.650 |
| 100 | 1.300 | 2.98 | 4.47 | 4.03 | 11.30 | 0.636 | 9.116 |
| 125 | 1.243 | 3.67 | 5.32 | 4.60 | 13.48 | 0.667 | 11.390 |
| 150 | 1.209 | 4.30 | 6.07 | 5.12 | 15.40 | 0.703 | 13.390 |
| 200 | 1.176 | 5.32 | 7.21 | 5.99 | 18.48 | 0.789 | 16.537 |
| 250 | 1.163 | 6.05 | 7.98 | 6.63 | 20.67 | 0.887 | 18.742 |
| 300 | 1.156 | 6.57 | 8.50 | 7.11 | 22.20 | 0.994 | 20.286 |
| 350 | 1.152 | 6.94 | 8.85 | 7.45 | 23.28 | 1.108 | 21.388 |
| 400 | 1.149 | 7.21 | 9.09 | 7.70 | 24.06 | 1.226 | 22.195 |
| 450 | 1.148 | 7.41 | 9.27 | 7.89 | 24.64 | 1.348 | 22.803 |
| 500 | 1.147 | 7.56 | 9.40 | 8.03 | 25.08 | 1.473 | 23.272 |
| 600 | 1.145 | 7.77 | 9.58 | 8.23 | 25.68 | 1.727 | 23.944 |
| 700 | 1.144 | 7.90 | 9.69 | 8.36 | 26.06 | 1.985 | 24.402 |
| 800 | 1.144 | 7.99 | 9.77 | 8.44 | 26.31 | 2.247 | 24.737 |
| 900 | 1.143 | 8.05 | 9.82 | 8.50 | 26.49 | 2.511 | 24.998 |
| 1000 | 1.143 | 8.09 | 9.86 | 8.55 | 26.62 | 2.777 | 25.212 |

Under 30 K the mesh is too coarse for the few modes that count.

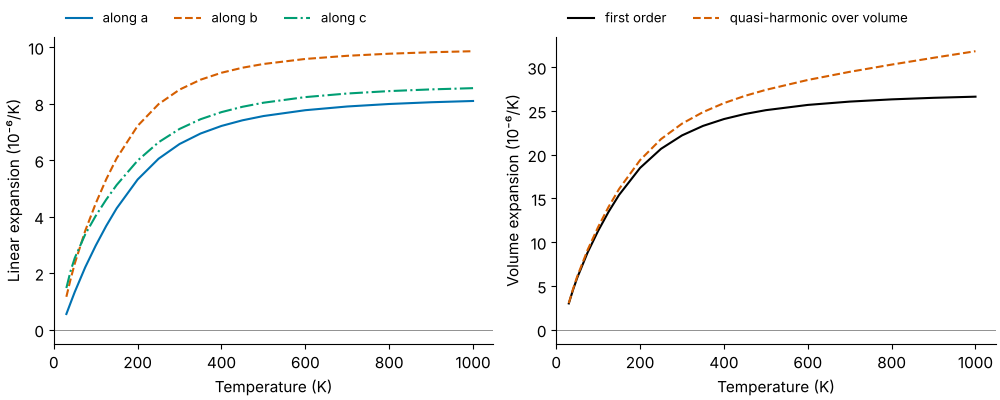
The coefficients of thermal expansion of ordering F3-11, along the conventional cell's axes to first order (left) and of its volume (right). The quasi-harmonic curve ends where its least free energy leaves the volumes in the fit, or at 1,000 K.

#### The quasi-harmonic approximation over volume

At each of these volumes the cell's shape and the atoms were relaxed in the static potential, and the phonons were calculated again. Energies are in meV per atom, the static one being measured from the static minimum.

| Change (%) | Volume (Å³/atom) | Static energy | Static pressure (GPa) | Lowest mode (THz) | Mean (THz) | Phonons' free energy at 0 K | 300 K | 600 K | 900 K | In the fit |
| --- | --- | --- | --- | --- | --- | --- | --- | --- | --- | --- |
| −3.5 | 11.960 | 7.32 | 5.682 | 0.40 | 9.781 | 60.68 | 27.90 | −66.60 | −198.55 | yes |
| −2.0 | 12.146 | 2.29 | 3.047 | 0.39 | 9.609 | 59.61 | 26.09 | −69.72 | −203.08 | yes |
| −1.0 | 12.270 | 0.56 | 1.459 | 0.39 | 9.501 | 58.94 | 24.94 | −71.71 | −205.97 | yes |
| 0.0 | 12.394 | 0.00 | 0.000 | 0.38 | 9.396 | 58.29 | 23.82 | −73.65 | −208.80 | yes |
| 1.0 | 12.518 | 0.53 | −1.349 | 0.38 | 9.298 | 57.68 | 22.80 | −75.42 | −211.37 | yes |
| 2.0 | 12.642 | 2.08 | −2.640 | 0.38 | 9.200 | 57.07 | 21.75 | −77.26 | −214.04 | yes |
| 3.5 | 12.828 | 6.18 | −4.390 | 0.37 | 9.058 | 56.19 | 20.19 | −79.99 | −218.03 | yes |
| 5.0 | 13.014 | 12.19 | −5.945 | 0.36 | 8.923 | 55.35 | 18.66 | −82.70 | −221.99 | yes |
| 7.0 | 13.262 | 22.81 | −7.723 | 0.35 | 8.748 | 54.27 | 16.56 | −86.47 | −227.51 | yes |
| 9.5 | 13.571 | 39.56 | −9.516 | 0.34 | 8.548 | 53.03 | 14.01 | −91.12 | −234.36 | yes |

The static energy is fitted by a third-order Birch–Murnaghan curve, which gives the calculated pressures within 0.07 GPa, and the phonons' free energy by a parabola, which misses it at 300 K by at most 0.092 meV per atom. Their sum F is least at the equilibrium volume. There B = V·∂²F/∂V², α = (∂s/∂V)/B with s the entropy, and Cp = Cv + T·V·B·α².

| T (K) | Volume (Å³/atom) | B (GPa) | α volume (10⁻⁶/K) | The same to first order | Cp (J/(K mol of atoms)) |
| --- | --- | --- | --- | --- | --- |
| 0 | 12.4653 | 139.3 | 0.0 | 0.0 | 0.000 |
| 50 | 12.4670 | 139.2 | 6.1 | 5.9 | 4.133 |
| 75 | 12.4694 | 138.9 | 9.1 | 8.8 | 6.692 |
| 100 | 12.4726 | 138.6 | 11.7 | 11.3 | 9.172 |
| 125 | 12.4766 | 138.2 | 14.0 | 13.5 | 11.458 |
| 150 | 12.4815 | 137.8 | 16.1 | 15.4 | 13.467 |
| 200 | 12.4923 | 136.9 | 19.4 | 18.5 | 16.620 |
| 250 | 12.5052 | 135.8 | 21.8 | 20.7 | 18.824 |
| 300 | 12.5197 | 134.7 | 23.5 | 22.2 | 20.365 |
| 350 | 12.5346 | 133.6 | 24.9 | 23.3 | 21.462 |
| 400 | 12.5507 | 132.4 | 25.9 | 24.1 | 22.266 |
| 450 | 12.5673 | 131.3 | 26.7 | 24.6 | 22.871 |
| 500 | 12.5842 | 130.1 | 27.4 | 25.1 | 23.339 |
| 600 | 12.6196 | 127.7 | 28.5 | 25.7 | 24.014 |
| 700 | 12.6563 | 125.3 | 29.5 | 26.1 | 24.480 |
| 800 | 12.6941 | 122.9 | 30.3 | 26.3 | 24.829 |
| 900 | 12.7332 | 120.4 | 31.1 | 26.5 | 25.109 |
| 1000 | 12.7731 | 118.0 | 31.8 | 26.6 | 25.347 |

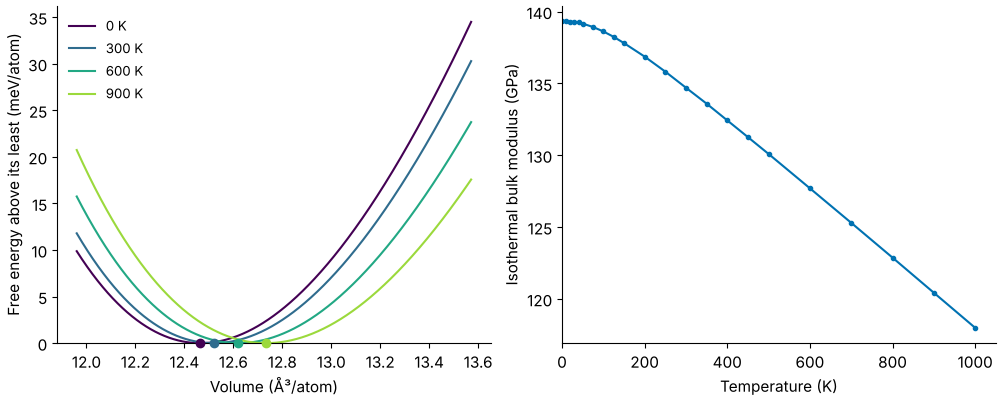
The fitted quasi-harmonic free energy of ordering F3-11 against volume, each curve measured from its own lowest value, with a dot on each minimum that lies inside the range (left). The bulk modulus is the curvature at the minimum (right).

#### Error bars

The first-order calculation was repeated with a supercell of 1440 atoms, a mesh of 8×4×4 and strains of ±1.0%. Its lowest mode is 0.42 THz. At 300 K the two runs give the following.

| Run | α along a (10⁻⁶/K) | along b | along c | α volume | γ = αBV/Cv | Static B (GPa) | Cp (J/(K mol of atoms)) | Entropy (J/(K mol of atoms)) |
| --- | --- | --- | --- | --- | --- | --- | --- | --- |
| Main | 6.57 | 8.50 | 7.11 | 22.20 | 1.16 | 140.32 | 20.29 | 23.01 |
| Repeated | 6.55 | 8.65 | 7.02 | 22.46 | 1.17 | 140.36 | 20.29 | 23.01 |

The fit over volume was repeated without an outer volume.

| Fit | B (GPa) | α volume (10⁻⁶/K) |
| --- | --- | --- |
| All volumes | 134.70 | 23.54 |
| Without the smallest | 134.57 | 23.04 |
| Without the largest | 135.35 | 23.41 |

| Value | Source | Arithmetic | Change |
| --- | --- | --- | --- |
| Volume expansion, first order (10⁻⁶/K) | supercell, mesh and strain | 22.46 − 22.20 | 0.26 |
| Volume expansion, first order (10⁻⁶/K) | the two theories | 23.54 − 22.20 | 1.34 |
| Volume expansion, quasi-harmonic over volume (10⁻⁶/K) | the two theories | 22.20 − 23.54 | −1.34 |
| Volume expansion, quasi-harmonic over volume (10⁻⁶/K) | the fit's range | 23.04 − 23.54 | −0.50 |
| Grüneisen parameter, αBV/Cv | supercell, mesh and strain | 1.17 − 1.16 | 0.01 |
| Grüneisen parameter, αBV/Cv | the two theories | 1.34 × 0.0521, which is BV/Cv in 10⁶ K | 0.07 |
| Cp (J/(K mol of atoms)) | supercell, mesh and strain | 20.29 − 20.29 | 0.00 |
| Cp (J/(K mol of atoms)) | the expansion's bar | 2 × 1.36/22.20 × 0.17, which is Cp − Cv | 0.02 |
| Vibrational entropy (J/(K mol of atoms)) | supercell, mesh and strain | 23.01 − 23.01 | 0.00 |
| Static bulk modulus (GPa) | supercell, mesh and strain | 140.36 − 140.32 | 0.04 |
| Bulk modulus, quasi-harmonic over volume (GPa) | the fit's range | 135.35 − 134.70 | 0.65 |

A value's bar is the root of the sum of the squares of its changes, and at least one in the last place that is printed.

### Ordering F3-1

The ordering (P1, 60 atoms) was taken from DFT and relaxed again in the learned potential, since phonons need a structure at rest in the forces that are used. Its volume went from 12.452 to 12.392 Å³ per atom, a change of −0.5%, and the furthest that an atom moved within the cell was 0.107 Å. The conventional cell is then a = 5.799, b = 11.188 and c = 13.047 Å, with α = 65.0°, β = 77.3° and γ = 90.3°.

The force constants come from moving each of the 60 atoms of the primitive cell by ±0.02 Å along three axes, in a supercell of 3480 atoms whose shortest repeat is 36.6 Å. On a mesh of 10×6×4 wave vectors, which avoids Γ, the frequencies reach 21.28 THz and average 9.42 THz. The lowest is 0.38 THz, so none is imaginary.

The mesh's modes are spread as follows, per atom of the crystal. Each mode is divided among the elements by their shares of its kinetic energy.

| Frequency (THz) | All | O | Mn | Sr | Mo | Eu | Pb |
| --- | --- | --- | --- | --- | --- | --- | --- |
| 0.00 to 0.71 | 0.0022 | 0.0003 | 0.0000 | 0.0001 | 0.0006 | 0.0002 | 0.0010 |
| 0.71 to 1.42 | 0.0629 | 0.0030 | 0.0007 | 0.0014 | 0.0056 | 0.0030 | 0.0492 |
| 1.42 to 2.13 | 0.1776 | 0.0056 | 0.0018 | 0.0048 | 0.0109 | 0.0185 | 0.1360 |
| 2.13 to 2.84 | 0.1693 | 0.0088 | 0.0066 | 0.0082 | 0.0160 | 0.0381 | 0.0916 |
| 2.84 to 3.55 | 0.1386 | 0.0138 | 0.0103 | 0.0295 | 0.0225 | 0.0224 | 0.0401 |
| 3.55 to 4.26 | 0.0985 | 0.0203 | 0.0076 | 0.0162 | 0.0338 | 0.0089 | 0.0116 |
| 4.26 to 4.97 | 0.1393 | 0.0353 | 0.0055 | 0.0238 | 0.0633 | 0.0042 | 0.0073 |
| 4.97 to 5.68 | 0.1068 | 0.0326 | 0.0070 | 0.0081 | 0.0536 | 0.0016 | 0.0039 |
| 5.68 to 6.38 | 0.1078 | 0.0449 | 0.0039 | 0.0031 | 0.0521 | 0.0011 | 0.0027 |
| 6.38 to 7.09 | 0.1028 | 0.0561 | 0.0018 | 0.0018 | 0.0409 | 0.0006 | 0.0015 |
| 7.09 to 7.80 | 0.0971 | 0.0677 | 0.0007 | 0.0009 | 0.0267 | 0.0003 | 0.0008 |
| 7.80 to 8.51 | 0.1561 | 0.1105 | 0.0007 | 0.0006 | 0.0433 | 0.0003 | 0.0008 |
| 8.51 to 9.22 | 0.1678 | 0.1205 | 0.0007 | 0.0005 | 0.0453 | 0.0002 | 0.0006 |
| 9.22 to 9.93 | 0.1456 | 0.1012 | 0.0006 | 0.0003 | 0.0427 | 0.0001 | 0.0007 |
| 9.93 to 10.64 | 0.1574 | 0.1167 | 0.0008 | 0.0002 | 0.0387 | 0.0002 | 0.0007 |
| 10.64 to 11.35 | 0.1347 | 0.1066 | 0.0004 | 0.0002 | 0.0270 | 0.0001 | 0.0005 |
| 11.35 to 12.06 | 0.1176 | 0.0991 | 0.0002 | 0.0001 | 0.0179 | 0.0001 | 0.0003 |
| 12.06 to 12.77 | 0.1539 | 0.1365 | 0.0002 | 0.0001 | 0.0167 | 0.0001 | 0.0003 |
| 12.77 to 13.48 | 0.0975 | 0.0887 | 0.0001 | 0.0001 | 0.0084 | 0.0000 | 0.0001 |
| 13.48 to 14.19 | 0.0807 | 0.0768 | 0.0001 | 0.0000 | 0.0036 | 0.0000 | 0.0001 |
| 14.19 to 14.90 | 0.1025 | 0.1000 | 0.0001 | 0.0000 | 0.0023 | 0.0000 | 0.0001 |
| 14.90 to 15.61 | 0.0793 | 0.0782 | 0.0000 | 0.0000 | 0.0010 | 0.0000 | 0.0000 |
| 15.61 to 16.32 | 0.0040 | 0.0039 | 0.0000 | 0.0000 | 0.0001 | 0.0000 | 0.0000 |
| 16.32 to 17.03 | 0.0167 | 0.0160 | 0.0000 | 0.0000 | 0.0006 | 0.0000 | 0.0000 |
| 17.03 to 17.74 | 0.0333 | 0.0316 | 0.0000 | 0.0000 | 0.0017 | 0.0000 | 0.0000 |
| 17.74 to 18.44 | 0.0650 | 0.0591 | 0.0000 | 0.0000 | 0.0058 | 0.0000 | 0.0000 |
| 18.44 to 19.15 | 0.1217 | 0.1123 | 0.0000 | 0.0000 | 0.0093 | 0.0000 | 0.0000 |
| 19.15 to 19.86 | 0.0339 | 0.0324 | 0.0000 | 0.0000 | 0.0015 | 0.0000 | 0.0000 |
| 19.86 to 20.57 | 0.0794 | 0.0744 | 0.0000 | 0.0000 | 0.0049 | 0.0000 | 0.0000 |
| 20.57 to 21.28 | 0.0500 | 0.0469 | 0.0000 | 0.0000 | 0.0030 | 0.0000 | 0.0000 |

#### Heat capacity and entropy

With x = hν/kT, a mode adds k·x²eˣ/(eˣ − 1)² to the heat capacity, k[x/(eˣ − 1) − ln(1 − e⁻ˣ)] to the entropy, and hν/2 + kT ln(1 − e⁻ˣ) to the free energy. These are averaged over the mesh, and given per atom. The mean square frequency is 117.89 THz², which corresponds to a Debye temperature of (h/k)·√(5⟨ν²⟩/3) = 673 K.

| T (K) | Free energy (meV) | Energy (meV) | Entropy (k) | Cv (k) | Cv (J/(g K)) |
| --- | --- | --- | --- | --- | --- |
| 0 | 58.41 | 58.41 | 0.0000 | 0.0000 | 0.0000 |
| 30 | 58.34 | 58.60 | 0.0995 | 0.2327 | 0.0313 |
| 40 | 58.22 | 58.85 | 0.1845 | 0.3636 | 0.0489 |
| 50 | 58.02 | 59.22 | 0.2793 | 0.4895 | 0.0658 |
| 75 | 57.14 | 60.61 | 0.5357 | 0.7948 | 0.1068 |
| 100 | 55.70 | 62.64 | 0.8052 | 1.0904 | 0.1465 |
| 125 | 53.67 | 65.29 | 1.0784 | 1.3629 | 0.1832 |
| 150 | 51.06 | 68.49 | 1.3485 | 1.6021 | 0.2153 |
| 200 | 44.12 | 76.24 | 1.8639 | 1.9769 | 0.2657 |
| 250 | 35.06 | 85.36 | 2.3348 | 2.2374 | 0.3007 |
| 300 | 24.07 | 95.41 | 2.7597 | 2.4179 | 0.3250 |
| 350 | 11.34 | 106.12 | 3.1425 | 2.5449 | 0.3420 |
| 400 | −2.96 | 117.29 | 3.4886 | 2.6364 | 0.3543 |
| 450 | −18.68 | 128.80 | 3.8032 | 2.7039 | 0.3634 |
| 500 | −35.70 | 140.57 | 4.0909 | 2.7547 | 0.3702 |
| 600 | −73.20 | 164.63 | 4.5998 | 2.8245 | 0.3796 |
| 700 | −114.77 | 189.17 | 5.0387 | 2.8686 | 0.3855 |
| 800 | −159.88 | 214.03 | 5.4238 | 2.8982 | 0.3895 |
| 900 | −208.13 | 239.10 | 5.7665 | 2.9189 | 0.3923 |
| 1000 | −259.17 | 264.32 | 6.0748 | 2.9339 | 0.3943 |

#### Stiffness

The cell was strained by ±0.6% in each of the six Voigt directions, with shears as engineering strains, and its atoms were relaxed each time. x, y and z are the Cartesian axes in which the conventional cell's unit vectors are a = (−1.000, 0.003, 0.000), b = (0.003, −1.000, 0.000), c = (−0.221, −0.424, 0.878). Stresses are in GPa, and positive in tension.

| Strain | xx | yy | zz | yz | xz | xy | Energy (meV/atom) | Largest shift (Å) |
| --- | --- | --- | --- | --- | --- | --- | --- | --- |
| +xx | 1.308 | 0.394 | 0.515 | −0.024 | 0.000 | −0.031 | 0.308 | 0.013 |
| −xx | −1.376 | −0.424 | −0.550 | 0.024 | 0.001 | 0.033 | 0.318 | 0.013 |
| +yy | 0.392 | 1.736 | 0.486 | −0.011 | −0.001 | −0.017 | 0.408 | 0.018 |
| −yy | −0.426 | −1.825 | −0.513 | 0.011 | 0.001 | 0.016 | 0.422 | 0.017 |
| +zz | 0.517 | 0.496 | 2.317 | −0.026 | −0.001 | −0.040 | 0.544 | 0.023 |
| −zz | −0.550 | −0.503 | −2.436 | 0.022 | 0.000 | 0.043 | 0.560 | 0.025 |
| +yz | −0.029 | −0.011 | −0.031 | 0.319 | −0.010 | −0.013 | 0.076 | 0.024 |
| −yz | 0.019 | 0.011 | 0.017 | −0.318 | 0.010 | 0.011 | 0.075 | 0.024 |
| +xz | −0.006 | −0.005 | −0.005 | −0.011 | 0.329 | −0.011 | 0.078 | 0.011 |
| −xz | −0.005 | −0.002 | −0.003 | 0.011 | −0.329 | 0.010 | 0.078 | 0.011 |
| +xy | −0.034 | −0.024 | −0.044 | −0.013 | −0.010 | 0.250 | 0.058 | 0.012 |
| −xy | 0.030 | 0.010 | 0.039 | 0.012 | 0.010 | −0.250 | 0.060 | 0.012 |

Each column of the stiffness is the difference between two such stresses over 0.012. So C₁₁ = (1.308 − (−1.376))/0.012 = 223.6 GPa. Making the matrix symmetric and giving it the relaxed structure's symmetry changes no entry by more than 0.2 GPa.

| C (GPa) | xx | yy | zz | yz | xz | xy |
| --- | --- | --- | --- | --- | --- | --- |
| xx | 223.6 | 68.2 | 88.8 | −4.0 | 0.0 | −5.3 |
| yy | 68.2 | 296.8 | 83.3 | −1.8 | −0.2 | −2.8 |
| zz | 88.8 | 83.3 | 396.1 | −4.0 | −0.1 | −6.9 |
| yz | −4.0 | −1.8 | −4.0 | 53.1 | −1.7 | −2.1 |
| xz | 0.0 | −0.2 | −0.1 | −1.7 | 54.8 | −1.7 |
| xy | −5.3 | −2.8 | −6.9 | −2.1 | −1.7 | 41.7 |

Its least eigenvalue is 40.8 GPa, so it resists every strain. Its inverse is the compliance S, and one over the sum of S's upper left nine entries is the static bulk modulus under even pressure, 145.6 GPa.

#### Grüneisen parameters

The force constants were calculated again in each of the twelve strained cells. A mode with eigenvector e and angular frequency ω then has γᵢ = −⟨e|∂D/∂εᵢ|e⟩/(2ω²) = −∂ln ω/∂εᵢ, where D is the dynamical matrix, and its volume parameter is the mean of γ along x, y and z. The optical modes at Γ are these. Modes within 0.005 THz share their mean. No separate long-range electric term is added to the phonons, so the splitting of longitudinal from transverse optical modes is missing at Γ and rough near it.

| Mode | THz | Mostly | γ xx | γ yy | γ zz | γ volume |
| --- | --- | --- | --- | --- | --- | --- |
| 4 | 1.09 | Pb 82% | 2.38 | 4.52 | 6.68 | 4.53 |
| 5 | 1.22 | Pb 75% | −1.05 | 1.71 | 2.44 | 1.03 |
| 6 | 1.41 | Pb 48% | −0.41 | 0.65 | 1.15 | 0.46 |
| 7 | 1.45 | Pb 83% | 2.36 | 1.95 | 4.33 | 2.88 |
| 8 | 1.49 | Pb 87% | 2.61 | 3.22 | 4.60 | 3.48 |
| 9 | 1.61 | Pb 91% | 1.04 | 2.14 | 3.71 | 2.30 |
| 10 | 1.71 | Pb 75% | 2.45 | 1.54 | 2.08 | 2.02 |
| 11 | 1.73 | Pb 88% | 2.68 | 2.48 | 2.28 | 2.48 |
| 12 | 1.84 | Pb 69% | 2.31 | 2.15 | 2.55 | 2.34 |
| 13 | 1.90 | Pb 68% | 2.70 | 1.43 | 4.37 | 2.83 |
| 14 | 2.02 | Pb 78% | 1.55 | 1.54 | 2.25 | 1.78 |
| 15 | 2.03 | Pb 73% | 1.49 | 1.67 | 2.03 | 1.73 |
| 16 | 2.17 | Pb 73% | 1.67 | 1.97 | 2.48 | 2.04 |
| 17 | 2.20 | Pb 63% | 1.35 | 2.29 | 2.06 | 1.90 |
| 18 | 2.21 | Pb 77% | 1.44 | 1.61 | 2.40 | 1.82 |
| 19 | 2.40 | Pb 35% | 1.45 | 1.58 | 3.28 | 2.11 |
| 20 | 2.49 | Pb 64% | 1.27 | 1.20 | 2.26 | 1.58 |
| 21 | 2.54 | Pb 64% | 1.34 | 1.19 | 1.88 | 1.47 |
| 22 | 2.61 | Pb 35% | 1.55 | 0.74 | 2.30 | 1.53 |
| 23 | 2.68 | Pb 46% | 1.20 | 2.36 | 2.61 | 2.06 |
| 24 | 2.74 | Pb 46% | 0.90 | 2.31 | 1.69 | 1.63 |
| 25 | 2.87 | Pb 66% | 1.05 | 2.04 | 2.99 | 2.03 |
| 26 | 2.91 | Pb 55% | 1.00 | 2.74 | 2.14 | 1.96 |
| 27 | 2.96 | Pb 38% | 1.31 | 1.70 | 1.80 | 1.61 |
| 28 | 3.07 | Eu 27% | 1.47 | 1.67 | 2.22 | 1.78 |
| 29 | 3.09 | Pb 41% | 1.03 | 1.04 | 1.86 | 1.31 |
| 30 | 3.19 | Eu 28% | 0.65 | 2.43 | 1.18 | 1.42 |
| 31 | 3.26 | Pb 81% | 0.73 | 3.33 | 2.18 | 2.08 |
| 32 | 3.45 | Sr 33% | 2.39 | 1.65 | 2.70 | 2.25 |
| 33 | 3.51 | Sr 41% | 2.31 | 1.35 | 2.71 | 2.12 |
| 34 | 3.56 | Eu 54% | 0.81 | 3.94 | 1.55 | 2.10 |
| 35 | 3.67 | Mo 37% | 0.51 | 1.22 | 1.88 | 1.21 |
| 36 | 3.80 | Sr 31% | 1.14 | 1.85 | 1.31 | 1.43 |
| 37 | 3.91 | Mo 43% | 1.00 | 1.39 | 1.23 | 1.21 |
| 38 | 3.92 | Mo 43% | 1.00 | 1.39 | 1.23 | 1.21 |
| 39 | 4.17 | Mo 39% | 1.84 | 1.04 | 2.26 | 1.72 |
| 40 | 4.22 | Mo 48% | 0.66 | 0.55 | 1.84 | 1.02 |
| 41 | 4.26 | Mo 28% | 0.84 | 1.94 | 1.79 | 1.52 |
| 42 | 4.30 | Mo 30% | 2.20 | 1.44 | 2.16 | 1.93 |
| 43 | 4.43 | Sr 43% | 1.54 | 3.10 | 1.49 | 2.04 |
| 44 | 4.49 | Mo 36% | 1.06 | 2.07 | 1.81 | 1.65 |
| 45 | 4.59 | Sr 39% | 1.12 | 1.90 | 1.60 | 1.54 |
| 46 | 4.90 | Mo 42% | 1.72 | 1.88 | 2.70 | 2.10 |
| 47 | 4.92 | Mo 43% | 1.86 | 2.23 | 1.84 | 1.98 |
| 48 | 5.08 | Mo 50% | 1.19 | 2.13 | 2.43 | 1.92 |
| 49 | 5.14 | Mo 34% | 1.57 | 1.64 | 2.39 | 1.87 |
| 50 | 5.24 | Mo 81% | 0.40 | 0.29 | 1.31 | 0.67 |
| 51 | 5.31 | Mo 58% | 1.21 | 1.22 | 1.21 | 1.21 |
| 52 | 5.55 | Mn 32% | 2.59 | 0.92 | 2.37 | 1.96 |
| 53 | 5.58 | Mo 63% | 0.74 | 0.61 | 1.90 | 1.09 |
| 54 | 5.71 | Mo 77% | 1.80 | 2.15 | −0.21 | 1.25 |
| 55 | 5.79 | O 80% | 0.86 | 1.15 | 2.72 | 1.58 |
| 56 | 5.92 | Mo 71% | 1.47 | 2.73 | −0.07 | 1.38 |
| 57 | 5.99 | Mo 66% | 1.05 | 2.11 | 0.65 | 1.27 |
| 58 | 6.07 | O 74% | −0.42 | 1.20 | 2.30 | 1.02 |
| 59 | 6.11 | Mo 72% | 0.85 | 1.26 | 1.54 | 1.22 |
| 60 | 6.39 | O 77% | 0.75 | 1.20 | 1.09 | 1.01 |
| 61 | 6.49 | O 71% | 0.49 | 0.17 | 2.66 | 1.11 |
| 62 | 6.57 | O 84% | 0.80 | 0.75 | 1.73 | 1.09 |
| 63 | 6.81 | O 54% | 1.04 | 1.71 | 1.71 | 1.49 |
| 64 | 6.88 | O 59% | 0.54 | 0.86 | 1.56 | 0.99 |
| 65 | 6.96 | O 60% | 0.90 | 1.16 | 2.11 | 1.39 |
| 66 | 7.01 | O 50% | 0.92 | 1.67 | 1.15 | 1.25 |
| 67 | 7.18 | Mo 50% | 1.27 | 1.72 | 1.42 | 1.47 |
| 68 | 7.29 | O 63% | 0.98 | 1.32 | 0.88 | 1.06 |
| 69 | 7.46 | O 61% | 0.50 | 0.64 | 1.40 | 0.85 |
| 70 | 7.61 | O 56% | 0.35 | 2.02 | 0.98 | 1.12 |
| 71 | 7.71 | O 79% | −0.12 | 0.90 | 1.66 | 0.81 |
| 72 | 7.73 | O 66% | 0.85 | 1.22 | 1.67 | 1.25 |
| 73 | 7.83 | O 76% | 0.22 | 1.05 | 1.86 | 1.04 |
| 74 | 7.88 | O 68% | 0.77 | 1.20 | 1.05 | 1.01 |
| 75 | 7.98 | O 64% | 0.88 | 0.91 | 1.53 | 1.10 |
| 76 | 8.02 | O 83% | 0.68 | 1.13 | 1.19 | 1.00 |
| 77 | 8.16 | O 62% | 1.00 | 0.68 | 0.90 | 0.86 |
| 78 | 8.20 | O 71% | 0.23 | 1.14 | 1.47 | 0.95 |
| 79 | 8.29 | O 67% | 0.87 | 0.91 | 1.51 | 1.10 |
| 80 | 8.32 | O 69% | 0.29 | 1.19 | 1.06 | 0.85 |
| 81 | 8.34 | O 74% | 1.20 | 1.10 | 1.81 | 1.37 |
| 82 | 8.39 | O 77% | 1.11 | 1.08 | 1.75 | 1.31 |
| 83 | 8.55 | O 78% | 0.23 | 0.92 | 1.46 | 0.87 |
| 84 | 8.65 | O 75% | 0.48 | 0.84 | 1.07 | 0.80 |
| 85 | 8.65 | O 68% | 0.60 | 1.18 | 1.43 | 1.07 |
| 86 | 8.86 | O 61% | 0.40 | 1.46 | 0.70 | 0.86 |
| 87 | 8.92 | O 75% | 0.43 | 0.76 | 0.70 | 0.63 |
| 88 | 8.96 | Mo 53% | −0.11 | 1.29 | 0.99 | 0.72 |
| 89 | 9.03 | O 62% | 1.02 | 1.11 | 0.29 | 0.81 |
| 90 | 9.09 | O 61% | 0.51 | 1.31 | 1.07 | 0.96 |
| 91 | 9.21 | O 69% | 0.78 | 1.44 | 0.57 | 0.93 |
| 92 | 9.37 | O 78% | 0.27 | 0.64 | 1.68 | 0.86 |
| 93 | 9.37 | O 73% | 0.27 | 0.64 | 1.68 | 0.86 |
| 94 | 9.49 | O 68% | 0.80 | 0.21 | 1.62 | 0.88 |
| 95 | 9.51 | O 56% | 0.71 | 0.71 | 1.50 | 0.97 |
| 96 | 9.56 | O 85% | 0.84 | 0.34 | 1.15 | 0.78 |
| 97 | 9.62 | O 61% | 0.32 | 0.46 | 1.96 | 0.91 |
| 98 | 9.71 | O 53% | 0.98 | 0.66 | 0.58 | 0.74 |
| 99 | 9.87 | O 82% | 0.18 | 0.33 | 1.49 | 0.66 |
| 100 | 9.99 | O 70% | 0.85 | 0.70 | 1.25 | 0.93 |
| 101 | 10.02 | O 50% | 0.66 | 1.68 | 0.68 | 1.01 |
| 102 | 10.06 | O 65% | 0.53 | 0.71 | 0.85 | 0.70 |
| 103 | 10.10 | O 76% | 0.86 | 0.30 | 1.15 | 0.77 |
| 104 | 10.19 | O 77% | 0.83 | 0.51 | 1.06 | 0.80 |
| 105 | 10.23 | O 73% | 0.63 | 0.47 | 0.78 | 0.63 |
| 106 | 10.32 | O 66% | 0.74 | 0.61 | 1.08 | 0.81 |
| 107 | 10.40 | O 83% | 0.59 | 0.53 | 0.99 | 0.71 |
| 108 | 10.46 | O 73% | 0.42 | 0.47 | 0.74 | 0.54 |
| 109 | 10.53 | O 81% | 0.65 | 0.48 | 1.15 | 0.76 |
| 110 | 10.61 | O 84% | 0.39 | 0.79 | 0.54 | 0.58 |
| 111 | 10.76 | O 83% | 0.57 | 0.54 | 0.68 | 0.60 |
| 112 | 10.82 | O 83% | 0.41 | 0.36 | 1.00 | 0.59 |
| 113 | 10.87 | O 91% | 0.45 | 0.81 | 0.71 | 0.65 |
| 114 | 10.93 | O 90% | 0.46 | 0.63 | 0.94 | 0.68 |
| 115 | 11.03 | O 85% | 0.66 | 0.86 | 1.15 | 0.89 |
| 116 | 11.16 | O 88% | 0.77 | 0.53 | 0.68 | 0.66 |
| 117 | 11.26 | O 90% | 0.72 | 0.55 | 1.08 | 0.78 |
| 118 | 11.31 | O 95% | 0.49 | −0.12 | 0.88 | 0.42 |
| 119 | 11.45 | O 87% | 1.07 | 0.50 | 0.73 | 0.76 |
| 120 | 11.57 | O 91% | 0.38 | 0.20 | 0.63 | 0.40 |
| 121 | 11.69 | O 86% | 0.82 | 0.42 | 0.33 | 0.53 |
| 122 | 11.77 | O 85% | 0.29 | 0.33 | 0.47 | 0.36 |
| 123 | 11.78 | O 88% | 0.42 | 0.44 | 0.63 | 0.50 |
| 124 | 11.87 | O 90% | 0.57 | 0.64 | 0.92 | 0.71 |
| 125 | 11.87 | O 84% | 0.57 | 0.64 | 0.92 | 0.71 |
| 126 | 12.10 | O 88% | 0.51 | 0.77 | 1.11 | 0.80 |
| 127 | 12.13 | O 84% | 0.39 | 0.43 | 0.78 | 0.53 |
| 128 | 12.25 | O 91% | 0.39 | 0.88 | 1.05 | 0.77 |
| 129 | 12.33 | O 91% | 0.59 | 1.08 | 1.14 | 0.94 |
| 130 | 12.40 | O 88% | 1.52 | 1.45 | 1.07 | 1.35 |
| 131 | 12.51 | O 93% | 0.74 | 1.36 | 0.87 | 0.99 |
| 132 | 12.62 | O 83% | 0.48 | 1.18 | 0.86 | 0.84 |
| 133 | 12.66 | O 85% | 0.32 | 1.36 | 1.04 | 0.91 |
| 134 | 12.78 | O 89% | 0.73 | 1.55 | 0.94 | 1.07 |
| 135 | 12.84 | O 78% | 0.46 | 0.84 | 1.48 | 0.93 |
| 136 | 12.97 | O 78% | 0.11 | 0.47 | 1.23 | 0.60 |
| 137 | 13.05 | O 93% | 0.91 | 1.66 | 1.11 | 1.23 |
| 138 | 13.14 | O 92% | 0.63 | 1.57 | 0.97 | 1.06 |
| 139 | 13.28 | O 89% | 0.58 | 1.22 | 1.12 | 0.97 |
| 140 | 13.35 | O 91% | 0.56 | 1.73 | 0.87 | 1.05 |
| 141 | 13.42 | O 91% | 0.64 | 1.56 | 1.01 | 1.07 |
| 142 | 13.52 | O 94% | 0.97 | 2.15 | 0.90 | 1.34 |
| 143 | 13.66 | O 95% | 1.01 | 2.15 | 0.97 | 1.38 |
| 144 | 13.67 | O 92% | 1.01 | 2.15 | 0.97 | 1.38 |
| 145 | 13.79 | O 97% | 1.63 | 2.59 | 0.85 | 1.69 |
| 146 | 14.01 | O 97% | 2.43 | 4.06 | 0.68 | 2.39 |
| 147 | 14.16 | O 98% | 2.39 | 3.75 | 0.63 | 2.26 |
| 148 | 14.35 | O 94% | 1.45 | 2.21 | 1.03 | 1.56 |
| 149 | 14.59 | O 97% | 1.98 | 3.01 | 0.89 | 1.96 |
| 150 | 14.67 | O 99% | 2.09 | 3.35 | 0.80 | 2.08 |
| 151 | 14.85 | O 99% | 2.34 | 3.41 | 0.66 | 2.14 |
| 152 | 15.11 | O 99% | 2.00 | 3.32 | 0.58 | 1.97 |
| 153 | 15.20 | O 99% | 2.35 | 3.42 | 0.47 | 2.08 |
| 154 | 15.24 | O 99% | 2.01 | 3.48 | 0.65 | 2.05 |
| 155 | 15.43 | O 98% | 2.39 | 3.23 | 0.39 | 2.01 |
| 156 | 15.67 | O 98% | 2.42 | 3.38 | 0.59 | 2.13 |
| 157 | 16.69 | O 96% | 1.21 | 0.86 | 3.20 | 1.76 |
| 158 | 17.33 | O 95% | 1.15 | 0.25 | 5.61 | 2.34 |
| 159 | 17.52 | O 95% | 1.37 | 0.62 | 5.49 | 2.49 |
| 160 | 17.84 | O 86% | 0.75 | 0.73 | 0.29 | 0.59 |
| 161 | 18.07 | O 88% | 0.89 | 0.66 | 2.23 | 1.26 |
| 162 | 18.09 | O 91% | 0.97 | 0.50 | 3.38 | 1.62 |
| 163 | 18.24 | O 84% | 0.50 | 0.82 | −0.32 | 0.33 |
| 164 | 18.29 | O 94% | 1.18 | 0.48 | 5.19 | 2.28 |
| 165 | 18.42 | O 91% | 1.04 | 0.67 | 3.01 | 1.57 |
| 166 | 18.55 | O 83% | 0.58 | 0.75 | 0.22 | 0.52 |
| 167 | 18.62 | O 84% | 0.65 | 0.65 | 0.65 | 0.65 |
| 168 | 18.64 | O 85% | 0.73 | 0.63 | 1.17 | 0.85 |
| 169 | 18.77 | O 95% | 1.26 | 0.66 | 5.09 | 2.34 |
| 170 | 18.87 | O 96% | 1.44 | 0.61 | 5.09 | 2.38 |
| 171 | 18.97 | O 96% | 1.27 | 0.54 | 4.87 | 2.23 |
| 172 | 19.54 | O 97% | 1.31 | 0.58 | 4.69 | 2.19 |
| 173 | 20.08 | O 97% | 1.05 | 0.35 | 0.14 | 0.52 |
| 174 | 20.28 | O 96% | 1.04 | 0.38 | 0.14 | 0.52 |
| 175 | 20.31 | O 95% | 0.81 | 0.27 | −0.03 | 0.35 |
| 176 | 20.44 | O 98% | 1.04 | 0.11 | 4.52 | 1.89 |
| 177 | 20.53 | O 97% | 0.97 | 0.38 | −0.16 | 0.40 |
| 178 | 20.68 | O 96% | 0.71 | 0.25 | 0.08 | 0.35 |
| 179 | 20.78 | O 97% | 0.78 | 0.24 | −0.05 | 0.33 |
| 180 | 20.96 | O 99% | 1.16 | −0.02 | 5.04 | 2.06 |

Over the whole mesh, with the branches numbered by frequency at each wave vector:

| Branch | Range (THz) | Mean γ | Its standard deviation | Heat capacity at 300 K (k) | Mostly |
| --- | --- | --- | --- | --- | --- |
| 1 | 0.38 to 1.28 | 3.29 | 1.15 | 0.997 | Pb 73% |
| 2 | 0.41 to 1.40 | 2.76 | 0.74 | 0.997 | Pb 79% |
| 3 | 0.61 to 1.44 | 2.58 | 0.74 | 0.996 | Pb 82% |
| 4 | 1.10 to 1.51 | 2.58 | 0.50 | 0.996 | Pb 84% |
| 5 | 1.23 to 1.61 | 2.43 | 0.56 | 0.995 | Pb 81% |
| 6 | 1.27 to 1.68 | 2.26 | 0.33 | 0.995 | Pb 81% |
| 7 | 1.41 to 1.86 | 2.20 | 0.43 | 0.994 | Pb 77% |
| 8 | 1.49 to 1.90 | 2.25 | 0.27 | 0.994 | Pb 72% |
| 9 | 1.58 to 1.92 | 2.28 | 0.29 | 0.993 | Pb 78% |
| 10 | 1.62 to 1.96 | 2.21 | 0.24 | 0.993 | Pb 76% |
| 11 | 1.69 to 2.03 | 2.15 | 0.27 | 0.992 | Pb 75% |
| 12 | 1.80 to 2.05 | 2.13 | 0.28 | 0.992 | Pb 72% |
| 13 | 1.90 to 2.10 | 1.99 | 0.31 | 0.991 | Pb 73% |
| 14 | 1.97 to 2.14 | 1.92 | 0.20 | 0.991 | Pb 73% |
| 15 | 2.05 to 2.17 | 1.81 | 0.21 | 0.990 | Pb 73% |
| 16 | 2.12 to 2.23 | 1.78 | 0.23 | 0.990 | Pb 69% |
| 17 | 2.19 to 2.29 | 1.75 | 0.18 | 0.989 | Pb 70% |
| 18 | 2.22 to 2.35 | 1.74 | 0.19 | 0.989 | Pb 70% |
| 19 | 2.29 to 2.43 | 1.68 | 0.21 | 0.988 | Pb 62% |
| 20 | 2.41 to 2.50 | 1.48 | 0.15 | 0.987 | Pb 67% |
| 21 | 2.45 to 2.59 | 1.57 | 0.30 | 0.987 | Pb 59% |
| 22 | 2.57 to 2.68 | 1.58 | 0.18 | 0.985 | Pb 33% |
| 23 | 2.64 to 2.77 | 1.59 | 0.19 | 0.985 | Pb 34% |
| 24 | 2.69 to 2.81 | 1.59 | 0.23 | 0.984 | Eu 34% |
| 25 | 2.74 to 2.89 | 1.76 | 0.26 | 0.983 | Pb 35% |
| 26 | 2.81 to 2.95 | 1.91 | 0.20 | 0.982 | Pb 40% |
| 27 | 2.86 to 2.99 | 1.86 | 0.19 | 0.982 | Pb 37% |
| 28 | 2.94 to 3.10 | 1.70 | 0.13 | 0.981 | Pb 30% |
| 29 | 3.02 to 3.18 | 1.75 | 0.22 | 0.980 | Pb 30% |
| 30 | 3.09 to 3.26 | 1.68 | 0.22 | 0.979 | Pb 30% |
| 31 | 3.19 to 3.42 | 1.70 | 0.27 | 0.977 | Sr 25% |
| 32 | 3.25 to 3.52 | 1.78 | 0.20 | 0.976 | Sr 24% |
| 33 | 3.36 to 3.61 | 1.72 | 0.24 | 0.975 | Mo 22% |
| 34 | 3.49 to 3.78 | 1.70 | 0.20 | 0.973 | Mo 26% |
| 35 | 3.59 to 3.88 | 1.60 | 0.18 | 0.971 | Mo 29% |
| 36 | 3.67 to 4.04 | 1.60 | 0.20 | 0.969 | Mo 35% |
| 37 | 3.82 to 4.15 | 1.72 | 0.21 | 0.967 | Mo 37% |
| 38 | 3.96 to 4.22 | 1.78 | 0.28 | 0.965 | Mo 40% |
| 39 | 4.08 to 4.39 | 1.75 | 0.21 | 0.963 | Mo 40% |
| 40 | 4.16 to 4.44 | 1.73 | 0.19 | 0.961 | Mo 41% |
| 41 | 4.25 to 4.53 | 1.63 | 0.18 | 0.960 | Mo 43% |
| 42 | 4.30 to 4.66 | 1.66 | 0.20 | 0.958 | Mo 44% |
| 43 | 4.40 to 4.74 | 1.60 | 0.19 | 0.957 | Mo 45% |
| 44 | 4.46 to 4.80 | 1.58 | 0.22 | 0.955 | Mo 47% |
| 45 | 4.52 to 4.83 | 1.57 | 0.22 | 0.954 | Mo 46% |
| 46 | 4.55 to 4.88 | 1.60 | 0.22 | 0.952 | Mo 46% |
| 47 | 4.64 to 5.02 | 1.49 | 0.23 | 0.951 | Mo 50% |
| 48 | 4.77 to 5.06 | 1.48 | 0.23 | 0.949 | Mo 49% |
| 49 | 4.98 to 5.17 | 1.51 | 0.23 | 0.947 | Mo 48% |
| 50 | 5.05 to 5.27 | 1.48 | 0.21 | 0.945 | Mo 50% |
| 51 | 5.17 to 5.46 | 1.38 | 0.24 | 0.942 | Mo 53% |
| 52 | 5.27 to 5.56 | 1.41 | 0.22 | 0.940 | Mo 52% |
| 53 | 5.41 to 5.67 | 1.39 | 0.19 | 0.937 | Mo 51% |
| 54 | 5.50 to 5.81 | 1.38 | 0.16 | 0.935 | Mo 50% |
| 55 | 5.61 to 5.90 | 1.36 | 0.15 | 0.932 | Mo 51% |
| 56 | 5.73 to 6.09 | 1.35 | 0.18 | 0.929 | Mo 47% |
| 57 | 5.87 to 6.19 | 1.32 | 0.17 | 0.927 | Mo 49% |
| 58 | 6.01 to 6.32 | 1.30 | 0.14 | 0.924 | Mo 48% |
| 59 | 6.07 to 6.41 | 1.25 | 0.12 | 0.921 | Mo 49% |
| 60 | 6.18 to 6.50 | 1.20 | 0.14 | 0.919 | O 47% |
| 61 | 6.29 to 6.59 | 1.19 | 0.15 | 0.917 | O 48% |
| 62 | 6.40 to 6.69 | 1.17 | 0.15 | 0.914 | O 52% |
| 63 | 6.44 to 6.78 | 1.12 | 0.15 | 0.911 | O 53% |
| 64 | 6.60 to 6.93 | 1.05 | 0.16 | 0.908 | O 54% |
| 65 | 6.73 to 7.02 | 1.13 | 0.15 | 0.905 | O 57% |
| 66 | 6.85 to 7.12 | 1.08 | 0.15 | 0.902 | O 57% |
| 67 | 6.98 to 7.28 | 0.98 | 0.18 | 0.898 | O 67% |
| 68 | 7.06 to 7.39 | 0.91 | 0.19 | 0.895 | O 67% |
| 69 | 7.21 to 7.55 | 0.80 | 0.18 | 0.891 | O 71% |
| 70 | 7.32 to 7.69 | 0.87 | 0.22 | 0.889 | O 72% |
| 71 | 7.47 to 7.80 | 0.96 | 0.19 | 0.885 | O 71% |
| 72 | 7.56 to 7.92 | 1.03 | 0.16 | 0.882 | O 69% |
| 73 | 7.68 to 8.04 | 0.98 | 0.19 | 0.879 | O 71% |
| 74 | 7.77 to 8.05 | 1.07 | 0.15 | 0.876 | O 71% |
| 75 | 7.93 to 8.11 | 1.06 | 0.11 | 0.873 | O 71% |
| 76 | 8.01 to 8.18 | 1.04 | 0.13 | 0.871 | O 71% |
| 77 | 8.11 to 8.23 | 1.06 | 0.11 | 0.869 | O 69% |
| 78 | 8.18 to 8.31 | 1.08 | 0.11 | 0.867 | O 70% |
| 79 | 8.23 to 8.36 | 1.06 | 0.13 | 0.865 | O 70% |
| 80 | 8.31 to 8.44 | 1.02 | 0.09 | 0.863 | O 71% |
| 81 | 8.36 to 8.52 | 1.01 | 0.11 | 0.861 | O 74% |
| 82 | 8.40 to 8.59 | 1.00 | 0.11 | 0.859 | O 75% |
| 83 | 8.53 to 8.68 | 0.92 | 0.08 | 0.856 | O 77% |
| 84 | 8.60 to 8.75 | 0.93 | 0.10 | 0.854 | O 77% |
| 85 | 8.65 to 8.83 | 0.91 | 0.10 | 0.852 | O 75% |
| 86 | 8.73 to 8.90 | 0.85 | 0.11 | 0.850 | O 73% |
| 87 | 8.81 to 8.96 | 0.77 | 0.12 | 0.847 | O 71% |
| 88 | 8.88 to 9.01 | 0.77 | 0.13 | 0.845 | O 70% |
| 89 | 8.93 to 9.09 | 0.80 | 0.13 | 0.844 | O 68% |
| 90 | 9.00 to 9.16 | 0.81 | 0.14 | 0.842 | O 67% |
| 91 | 9.08 to 9.21 | 0.81 | 0.13 | 0.839 | O 69% |
| 92 | 9.14 to 9.31 | 0.80 | 0.12 | 0.837 | O 67% |
| 93 | 9.20 to 9.38 | 0.77 | 0.11 | 0.835 | O 68% |
| 94 | 9.29 to 9.47 | 0.78 | 0.11 | 0.832 | O 68% |
| 95 | 9.36 to 9.55 | 0.80 | 0.10 | 0.829 | O 70% |
| 96 | 9.44 to 9.68 | 0.82 | 0.10 | 0.826 | O 70% |
| 97 | 9.52 to 9.74 | 0.82 | 0.10 | 0.824 | O 71% |
| 98 | 9.60 to 9.79 | 0.80 | 0.09 | 0.821 | O 70% |
| 99 | 9.67 to 9.92 | 0.79 | 0.07 | 0.819 | O 71% |
| 100 | 9.75 to 9.99 | 0.79 | 0.07 | 0.816 | O 71% |
| 101 | 9.82 to 10.06 | 0.81 | 0.09 | 0.814 | O 72% |
| 102 | 9.90 to 10.13 | 0.77 | 0.08 | 0.811 | O 73% |
| 103 | 9.99 to 10.17 | 0.77 | 0.08 | 0.808 | O 74% |
| 104 | 10.06 to 10.25 | 0.77 | 0.07 | 0.806 | O 74% |
| 105 | 10.15 to 10.33 | 0.75 | 0.08 | 0.803 | O 72% |
| 106 | 10.21 to 10.39 | 0.75 | 0.07 | 0.801 | O 73% |
| 107 | 10.29 to 10.46 | 0.71 | 0.07 | 0.799 | O 74% |
| 108 | 10.34 to 10.62 | 0.72 | 0.13 | 0.796 | O 76% |
| 109 | 10.42 to 10.70 | 0.76 | 0.10 | 0.793 | O 77% |
| 110 | 10.48 to 10.76 | 0.73 | 0.11 | 0.791 | O 76% |
| 111 | 10.57 to 10.86 | 0.74 | 0.12 | 0.788 | O 76% |
| 112 | 10.65 to 10.91 | 0.74 | 0.10 | 0.785 | O 77% |
| 113 | 10.73 to 11.01 | 0.76 | 0.11 | 0.782 | O 76% |
| 114 | 10.83 to 11.13 | 0.77 | 0.10 | 0.779 | O 80% |
| 115 | 10.92 to 11.18 | 0.82 | 0.13 | 0.776 | O 79% |
| 116 | 10.99 to 11.25 | 0.73 | 0.11 | 0.773 | O 81% |
| 117 | 11.09 to 11.36 | 0.73 | 0.09 | 0.770 | O 82% |
| 118 | 11.18 to 11.45 | 0.70 | 0.10 | 0.767 | O 83% |
| 119 | 11.27 to 11.52 | 0.69 | 0.10 | 0.763 | O 83% |
| 120 | 11.40 to 11.61 | 0.65 | 0.11 | 0.759 | O 84% |
| 121 | 11.50 to 11.72 | 0.69 | 0.13 | 0.756 | O 84% |
| 122 | 11.59 to 11.86 | 0.64 | 0.09 | 0.752 | O 83% |
| 123 | 11.71 to 12.00 | 0.64 | 0.12 | 0.748 | O 83% |
| 124 | 11.76 to 12.09 | 0.67 | 0.18 | 0.744 | O 85% |
| 125 | 11.85 to 12.16 | 0.77 | 0.15 | 0.741 | O 86% |
| 126 | 11.93 to 12.24 | 0.87 | 0.22 | 0.739 | O 88% |
| 127 | 12.02 to 12.29 | 0.81 | 0.16 | 0.736 | O 89% |
| 128 | 12.10 to 12.36 | 0.81 | 0.15 | 0.733 | O 89% |
| 129 | 12.14 to 12.42 | 0.88 | 0.13 | 0.730 | O 89% |
| 130 | 12.29 to 12.47 | 0.90 | 0.14 | 0.728 | O 88% |
| 131 | 12.36 to 12.55 | 0.94 | 0.13 | 0.725 | O 89% |
| 132 | 12.48 to 12.64 | 0.95 | 0.12 | 0.722 | O 88% |
| 133 | 12.55 to 12.73 | 0.95 | 0.08 | 0.720 | O 89% |
| 134 | 12.61 to 12.79 | 1.01 | 0.07 | 0.717 | O 90% |
| 135 | 12.72 to 12.91 | 1.02 | 0.09 | 0.713 | O 90% |
| 136 | 12.85 to 13.01 | 0.92 | 0.11 | 0.709 | O 89% |
| 137 | 12.91 to 13.11 | 0.91 | 0.14 | 0.705 | O 91% |
| 138 | 13.10 to 13.25 | 0.91 | 0.12 | 0.700 | O 92% |
| 139 | 13.16 to 13.43 | 0.93 | 0.08 | 0.695 | O 92% |
| 140 | 13.31 to 13.55 | 0.97 | 0.06 | 0.690 | O 93% |
| 141 | 13.40 to 13.76 | 1.02 | 0.08 | 0.685 | O 93% |
| 142 | 13.52 to 13.92 | 1.81 | 0.32 | 0.679 | O 96% |
| 143 | 13.60 to 14.15 | 1.50 | 0.19 | 0.674 | O 95% |
| 144 | 13.70 to 14.27 | 1.24 | 0.11 | 0.669 | O 95% |
| 145 | 13.81 to 14.40 | 1.36 | 0.20 | 0.664 | O 96% |
| 146 | 14.03 to 14.43 | 2.14 | 0.15 | 0.659 | O 97% |
| 147 | 14.14 to 14.51 | 2.09 | 0.09 | 0.656 | O 98% |
| 148 | 14.32 to 14.61 | 1.95 | 0.17 | 0.652 | O 97% |
| 149 | 14.46 to 14.69 | 1.90 | 0.13 | 0.648 | O 97% |
| 150 | 14.54 to 14.78 | 1.98 | 0.12 | 0.644 | O 98% |
| 151 | 14.66 to 14.88 | 2.07 | 0.06 | 0.640 | O 99% |
| 152 | 14.90 to 15.11 | 2.04 | 0.04 | 0.632 | O 99% |
| 153 | 14.97 to 15.21 | 2.02 | 0.03 | 0.628 | O 99% |
| 154 | 15.05 to 15.32 | 2.06 | 0.03 | 0.625 | O 99% |
| 155 | 15.11 to 15.43 | 2.00 | 0.04 | 0.621 | O 99% |
| 156 | 15.43 to 15.70 | 2.04 | 0.03 | 0.612 | O 98% |
| 157 | 16.61 to 16.71 | 1.80 | 0.02 | 0.570 | O 96% |
| 158 | 17.25 to 17.33 | 2.36 | 0.01 | 0.548 | O 95% |
| 159 | 17.49 to 17.56 | 2.48 | 0.02 | 0.540 | O 95% |
| 160 | 17.86 to 18.11 | 1.59 | 0.74 | 0.523 | O 91% |
| 161 | 18.03 to 18.34 | 1.44 | 0.46 | 0.516 | O 92% |
| 162 | 18.09 to 18.42 | 1.44 | 0.57 | 0.513 | O 91% |
| 163 | 18.25 to 18.53 | 1.41 | 0.54 | 0.508 | O 91% |
| 164 | 18.30 to 18.59 | 1.71 | 0.47 | 0.506 | O 93% |
| 165 | 18.43 to 18.77 | 1.66 | 0.29 | 0.502 | O 92% |
| 166 | 18.50 to 18.79 | 1.32 | 0.49 | 0.499 | O 91% |
| 167 | 18.54 to 19.01 | 1.23 | 0.44 | 0.496 | O 91% |
| 168 | 18.62 to 19.07 | 0.89 | 0.38 | 0.493 | O 91% |
| 169 | 18.68 to 19.18 | 1.24 | 0.55 | 0.490 | O 93% |
| 170 | 18.86 to 19.26 | 1.30 | 0.80 | 0.487 | O 94% |
| 171 | 18.91 to 19.34 | 1.37 | 0.88 | 0.484 | O 95% |
| 172 | 19.38 to 19.54 | 2.16 | 0.08 | 0.472 | O 97% |
| 173 | 19.80 to 20.12 | 0.53 | 0.16 | 0.455 | O 93% |
| 174 | 19.90 to 20.25 | 0.58 | 0.27 | 0.451 | O 92% |
| 175 | 20.05 to 20.34 | 0.71 | 0.32 | 0.447 | O 93% |
| 176 | 20.17 to 20.43 | 1.21 | 0.51 | 0.443 | O 95% |
| 177 | 20.36 to 20.55 | 0.66 | 0.38 | 0.439 | O 94% |
| 178 | 20.61 to 20.73 | 0.39 | 0.06 | 0.431 | O 91% |
| 179 | 20.74 to 20.89 | 0.28 | 0.02 | 0.427 | O 91% |
| 180 | 20.97 to 21.28 | 2.07 | 0.01 | 0.417 | O 99% |

#### Expansion to first order

Warming at a fixed cell builds up a thermal pressure, positive in compression, whose slope with temperature is Σ c·γᵢ/V over the modes, where c is a mode's heat capacity. Letting the cell yield turns that into α = S·Σ c·γ/V. At 300 K, Cv = 2.4179 k per atom and V = 12.392 Å³ per atom, so Cv/V = 2.6939 MPa/K.

| Direction | γ, weighted by heat capacity | Thermal pressure's slope (MPa/K) | α (10⁻⁶/K) |
| --- | --- | --- | --- |
| xx | 1.035 | 2.787 | 6.77 |
| yy | 1.354 | 3.647 | 8.54 |
| zz | 1.640 | 4.417 | 7.86 |
| yz | −0.059 | −0.160 | −1.55 |
| xz | −0.008 | −0.021 | −0.31 |
| xy | −0.005 | −0.015 | 2.30 |

The first three add up to a volume coefficient of 23.2×10⁻⁶/K, and the shears are engineering strains. The tensor's principal values are 6.2, 7.5, 9.5×10⁻⁶/K. Zero-point motion alone swells the static cell by 0.58% in volume. The heat capacity at constant pressure adds T·V·α·C·α, which is 0.0229 k per atom at 300 K.

| T (K) | γ = αBV/Cv | α along a (10⁻⁶/K) | along b | along c | α volume | Volume over the static one (%) | Cp (J/(K mol of atoms)) |
| --- | --- | --- | --- | --- | --- | --- | --- |
| 30 | 1.888 | 0.70 | 1.14 | 1.57 | 3.36 | 0.586 | 1.936 |
| 40 | 1.810 | 1.15 | 1.76 | 2.20 | 5.04 | 0.591 | 3.025 |
| 50 | 1.743 | 1.58 | 2.33 | 2.71 | 6.53 | 0.596 | 4.073 |
| 75 | 1.585 | 2.51 | 3.51 | 3.77 | 9.64 | 0.617 | 6.617 |
| 100 | 1.464 | 3.28 | 4.50 | 4.68 | 12.21 | 0.644 | 9.084 |
| 125 | 1.385 | 3.96 | 5.36 | 5.49 | 14.45 | 0.678 | 11.363 |
| 150 | 1.337 | 4.56 | 6.11 | 6.20 | 16.39 | 0.716 | 13.368 |
| 200 | 1.287 | 5.55 | 7.25 | 7.35 | 19.47 | 0.806 | 16.527 |
| 250 | 1.264 | 6.26 | 8.02 | 8.18 | 21.65 | 0.909 | 18.741 |
| 300 | 1.252 | 6.76 | 8.53 | 8.78 | 23.17 | 1.022 | 20.294 |
| 350 | 1.245 | 7.12 | 8.88 | 9.21 | 24.25 | 1.140 | 21.403 |
| 400 | 1.240 | 7.38 | 9.13 | 9.53 | 25.03 | 1.264 | 22.216 |
| 450 | 1.237 | 7.57 | 9.31 | 9.76 | 25.60 | 1.390 | 22.830 |
| 500 | 1.235 | 7.72 | 9.44 | 9.94 | 26.04 | 1.519 | 23.304 |
| 600 | 1.232 | 7.92 | 9.62 | 10.19 | 26.63 | 1.783 | 23.987 |
| 700 | 1.230 | 8.04 | 9.73 | 10.35 | 27.01 | 2.051 | 24.454 |
| 800 | 1.229 | 8.13 | 9.80 | 10.45 | 27.26 | 2.323 | 24.799 |
| 900 | 1.228 | 8.19 | 9.85 | 10.53 | 27.44 | 2.596 | 25.069 |
| 1000 | 1.228 | 8.23 | 9.89 | 10.58 | 27.57 | 2.871 | 25.291 |

Under 30 K the mesh is too coarse for the few modes that count.

#### The quasi-harmonic approximation over volume

At each of these volumes the cell's shape and the atoms were relaxed in the static potential, and the phonons were calculated again. Energies are in meV per atom, the static one being measured from the static minimum.

| Change (%) | Volume (Å³/atom) | Static energy | Static pressure (GPa) | Lowest mode (THz) | Mean (THz) | Phonons' free energy at 0 K | 300 K | 600 K | 900 K | In the fit |
| --- | --- | --- | --- | --- | --- | --- | --- | --- | --- | --- |
| −3.5 | 11.958 | 7.39 | 5.669 | 0.39 | 9.791 | 60.74 | 27.97 | −66.48 | −198.38 | yes |
| −2.0 | 12.144 | 2.34 | 3.080 | 0.38 | 9.623 | 59.70 | 26.21 | −69.51 | −202.78 | yes |
| −1.0 | 12.268 | 0.58 | 1.503 | 0.38 | 9.518 | 59.05 | 25.12 | −71.38 | −205.49 | yes |
| 0.0 | 12.392 | 0.00 | 0.000 | 0.38 | 9.415 | 58.41 | 24.07 | −73.20 | −208.13 | yes |
| 1.0 | 12.516 | 0.55 | −1.401 | 0.37 | 9.312 | 57.76 | 22.94 | −75.18 | −211.01 | yes |
| 2.0 | 12.640 | 2.14 | −2.698 | 0.37 | 9.212 | 57.14 | 21.82 | −77.14 | −213.87 | yes |
| 3.5 | 12.826 | 6.32 | −4.462 | 0.37 | 9.068 | 56.26 | 20.18 | −80.05 | −218.13 | yes |
| 5.0 | 13.011 | 12.41 | −6.017 | 0.35 | 8.932 | 55.41 | 18.54 | −82.98 | −222.41 | yes |
| 7.0 | 13.259 | 23.14 | −7.800 | 0.35 | 8.768 | 54.39 | 16.52 | −86.62 | −227.77 | yes |
| 9.5 | 13.569 | 37.46 | −9.122 | 0.33 | 8.685 | 53.88 | 15.32 | −88.79 | −230.96 | no |

Modes that are imaginary or under 0.1 THz are left out of the sums, and take their entropy with them. So the fit uses the longest run of volumes round the static one in which a real lowest mode keeps a third of its frequency, the share that is left out changes by under 0.05%, the cell relaxed, and the results lie on smooth curves.

The static energy is fitted by a third-order Birch–Murnaghan curve, which gives the calculated pressures within 0.06 GPa, and the phonons' free energy by a parabola, which misses it at 300 K by at most 0.052 meV per atom. Their sum F is least at the equilibrium volume. There B = V·∂²F/∂V², α = (∂s/∂V)/B with s the entropy, and Cp = Cv + T·V·B·α².

| T (K) | Volume (Å³/atom) | B (GPa) | α volume (10⁻⁶/K) | The same to first order | Cp (J/(K mol of atoms)) |
| --- | --- | --- | --- | --- | --- |
| 0 | 12.4620 | 141.1 | 0.0 | 0.0 | 0.000 |
| 50 | 12.4636 | 140.9 | 6.4 | 6.5 | 4.119 |
| 75 | 12.4662 | 140.6 | 9.5 | 9.6 | 6.672 |
| 100 | 12.4694 | 140.3 | 12.2 | 12.2 | 9.149 |
| 125 | 12.4737 | 139.8 | 14.5 | 14.4 | 11.436 |
| 150 | 12.4785 | 139.4 | 16.5 | 16.4 | 13.448 |
| 200 | 12.4899 | 138.3 | 19.8 | 19.5 | 16.608 |
| 250 | 12.5029 | 137.2 | 22.2 | 21.6 | 18.818 |
| 300 | 12.5176 | 136.0 | 24.0 | 23.2 | 20.363 |
| 350 | 12.5329 | 134.8 | 25.3 | 24.2 | 21.465 |
| 400 | 12.5491 | 133.5 | 26.4 | 25.0 | 22.272 |
| 450 | 12.5660 | 132.3 | 27.2 | 25.6 | 22.880 |
| 500 | 12.5833 | 131.0 | 27.9 | 26.0 | 23.352 |
| 600 | 12.6194 | 128.5 | 29.1 | 26.6 | 24.034 |
| 700 | 12.6568 | 125.9 | 30.1 | 27.0 | 24.507 |
| 800 | 12.6955 | 123.3 | 31.0 | 27.3 | 24.864 |
| 900 | 12.7355 | 120.7 | 31.9 | 27.4 | 25.154 |
| 1000 | 12.7768 | 118.0 | 32.8 | 27.6 | 25.402 |

#### Error bars

The first-order calculation was repeated with a supercell of 1560 atoms, a mesh of 8×4×4 and strains of ±1.0%. Its lowest mode is 0.41 THz. At 300 K the two runs give the following.

| Run | α along a (10⁻⁶/K) | along b | along c | α volume | γ = αBV/Cv | Static B (GPa) | Cp (J/(K mol of atoms)) | Entropy (J/(K mol of atoms)) |
| --- | --- | --- | --- | --- | --- | --- | --- | --- |
| Main | 6.76 | 8.53 | 8.78 | 23.17 | 1.25 | 145.59 | 20.29 | 22.95 |
| Repeated | 6.64 | 8.10 | 9.69 | 22.07 | 1.19 | 145.58 | 20.28 | 22.95 |

The fit over volume was repeated without an outer volume.

| Fit | B (GPa) | α volume (10⁻⁶/K) |
| --- | --- | --- |
| All volumes | 135.97 | 23.97 |
| Without the smallest | 136.74 | 23.74 |
| Without the largest | 135.65 | 24.16 |

| Value | Source | Arithmetic | Change |
| --- | --- | --- | --- |
| Volume expansion, first order (10⁻⁶/K) | supercell, mesh and strain | 22.07 − 23.17 | −1.10 |
| Volume expansion, first order (10⁻⁶/K) | the two theories | 23.97 − 23.17 | 0.80 |
| Volume expansion, quasi-harmonic over volume (10⁻⁶/K) | the two theories | 23.17 − 23.97 | −0.80 |
| Volume expansion, quasi-harmonic over volume (10⁻⁶/K) | the fit's range | 23.74 − 23.97 | −0.23 |
| Grüneisen parameter, αBV/Cv | supercell, mesh and strain | 1.19 − 1.25 | −0.06 |
| Grüneisen parameter, αBV/Cv | the two theories | 0.80 × 0.0540, which is BV/Cv in 10⁶ K | 0.04 |
| Cp (J/(K mol of atoms)) | supercell, mesh and strain | 20.28 − 20.29 | −0.01 |
| Cp (J/(K mol of atoms)) | the expansion's bar | 2 × 1.36/23.17 × 0.19, which is Cp − Cv | 0.02 |
| Vibrational entropy (J/(K mol of atoms)) | supercell, mesh and strain | 22.95 − 22.95 | 0.00 |
| Static bulk modulus (GPa) | supercell, mesh and strain | 145.58 − 145.59 | −0.01 |
| Bulk modulus, quasi-harmonic over volume (GPa) | the fit's range | 136.74 − 135.97 | 0.77 |

A value's bar is the root of the sum of the squares of its changes, and at least one in the last place that is printed.

### Ordering F3-115

The ordering (P1, 60 atoms) was taken from DFT and relaxed again in the learned potential, since phonons need a structure at rest in the forces that are used. Its volume went from 12.427 to 12.382 Å³ per atom, a change of −0.4%, and the furthest that an atom moved within the cell was 0.149 Å. The conventional cell is then a = 5.795, b = 11.178 and c = 13.041 Å, with α = 114.9°, β = 102.6° and γ = 90.6°.

The force constants come from moving each of the 60 atoms of the primitive cell by ±0.02 Å along three axes, in a supercell of 3480 atoms whose shortest repeat is 36.6 Å. On a mesh of 10×6×4 wave vectors, which avoids Γ, the frequencies reach 21.17 THz and average 9.39 THz. The lowest is 0.38 THz, so none is imaginary.

The mesh's modes are spread as follows, per atom of the crystal. Each mode is divided among the elements by their shares of its kinetic energy.

| Frequency (THz) | All | O | Mn | Sr | Mo | Eu | Pb |
| --- | --- | --- | --- | --- | --- | --- | --- |
| 0.00 to 0.71 | 0.0024 | 0.0003 | 0.0001 | 0.0001 | 0.0007 | 0.0002 | 0.0010 |
| 0.71 to 1.41 | 0.0503 | 0.0031 | 0.0017 | 0.0012 | 0.0055 | 0.0034 | 0.0353 |
| 1.41 to 2.12 | 0.1893 | 0.0056 | 0.0037 | 0.0048 | 0.0103 | 0.0154 | 0.1496 |
| 2.12 to 2.82 | 0.1804 | 0.0091 | 0.0078 | 0.0097 | 0.0158 | 0.0384 | 0.0997 |
| 2.82 to 3.53 | 0.1332 | 0.0141 | 0.0120 | 0.0257 | 0.0246 | 0.0239 | 0.0328 |
| 3.53 to 4.24 | 0.0906 | 0.0192 | 0.0073 | 0.0150 | 0.0302 | 0.0093 | 0.0095 |
| 4.24 to 4.94 | 0.1417 | 0.0373 | 0.0072 | 0.0230 | 0.0616 | 0.0048 | 0.0078 |
| 4.94 to 5.65 | 0.1124 | 0.0358 | 0.0043 | 0.0121 | 0.0540 | 0.0016 | 0.0045 |
| 5.65 to 6.35 | 0.1089 | 0.0476 | 0.0021 | 0.0032 | 0.0521 | 0.0010 | 0.0029 |
| 6.35 to 7.06 | 0.0999 | 0.0560 | 0.0009 | 0.0019 | 0.0390 | 0.0006 | 0.0015 |
| 7.06 to 7.76 | 0.0963 | 0.0660 | 0.0006 | 0.0010 | 0.0275 | 0.0003 | 0.0008 |
| 7.76 to 8.47 | 0.1486 | 0.1044 | 0.0006 | 0.0006 | 0.0421 | 0.0002 | 0.0007 |
| 8.47 to 9.18 | 0.1658 | 0.1142 | 0.0003 | 0.0005 | 0.0499 | 0.0002 | 0.0008 |
| 9.18 to 9.88 | 0.1462 | 0.0985 | 0.0004 | 0.0003 | 0.0462 | 0.0001 | 0.0007 |
| 9.88 to 10.59 | 0.1492 | 0.1119 | 0.0003 | 0.0003 | 0.0359 | 0.0001 | 0.0007 |
| 10.59 to 11.29 | 0.1382 | 0.1099 | 0.0002 | 0.0002 | 0.0272 | 0.0001 | 0.0006 |
| 11.29 to 12.00 | 0.1210 | 0.1021 | 0.0001 | 0.0001 | 0.0182 | 0.0001 | 0.0004 |
| 12.00 to 12.71 | 0.1433 | 0.1264 | 0.0001 | 0.0001 | 0.0163 | 0.0001 | 0.0003 |
| 12.71 to 13.41 | 0.1075 | 0.0982 | 0.0001 | 0.0001 | 0.0090 | 0.0000 | 0.0002 |
| 13.41 to 14.12 | 0.0860 | 0.0818 | 0.0001 | 0.0001 | 0.0039 | 0.0000 | 0.0001 |
| 14.12 to 14.82 | 0.0976 | 0.0958 | 0.0000 | 0.0000 | 0.0017 | 0.0000 | 0.0001 |
| 14.82 to 15.53 | 0.0672 | 0.0662 | 0.0000 | 0.0000 | 0.0010 | 0.0000 | 0.0000 |
| 15.53 to 16.24 | 0.0242 | 0.0238 | 0.0000 | 0.0000 | 0.0004 | 0.0000 | 0.0000 |
| 16.24 to 16.94 | 0.0167 | 0.0161 | 0.0000 | 0.0000 | 0.0006 | 0.0000 | 0.0000 |
| 16.94 to 17.65 | 0.0333 | 0.0315 | 0.0000 | 0.0000 | 0.0019 | 0.0000 | 0.0000 |
| 17.65 to 18.35 | 0.0542 | 0.0496 | 0.0000 | 0.0000 | 0.0045 | 0.0000 | 0.0000 |
| 18.35 to 19.06 | 0.1247 | 0.1143 | 0.0000 | 0.0000 | 0.0104 | 0.0000 | 0.0000 |
| 19.06 to 19.76 | 0.0550 | 0.0523 | 0.0000 | 0.0000 | 0.0027 | 0.0000 | 0.0000 |
| 19.76 to 20.47 | 0.0696 | 0.0651 | 0.0000 | 0.0000 | 0.0044 | 0.0000 | 0.0000 |
| 20.47 to 21.18 | 0.0465 | 0.0440 | 0.0000 | 0.0000 | 0.0025 | 0.0000 | 0.0000 |

#### Heat capacity and entropy

With x = hν/kT, a mode adds k·x²eˣ/(eˣ − 1)² to the heat capacity, k[x/(eˣ − 1) − ln(1 − e⁻ˣ)] to the entropy, and hν/2 + kT ln(1 − e⁻ˣ) to the free energy. These are averaged over the mesh, and given per atom. The mean square frequency is 117.38 THz², which corresponds to a Debye temperature of (h/k)·√(5⟨ν²⟩/3) = 671 K.

| T (K) | Free energy (meV) | Energy (meV) | Entropy (k) | Cv (k) | Cv (J/(g K)) |
| --- | --- | --- | --- | --- | --- |
| 0 | 58.27 | 58.27 | 0.0000 | 0.0000 | 0.0000 |
| 30 | 58.20 | 58.45 | 0.0986 | 0.2339 | 0.0314 |
| 40 | 58.08 | 58.71 | 0.1841 | 0.3662 | 0.0492 |
| 50 | 57.88 | 59.08 | 0.2796 | 0.4931 | 0.0663 |
| 75 | 57.00 | 60.48 | 0.5377 | 0.7994 | 0.1074 |
| 100 | 55.55 | 62.52 | 0.8085 | 1.0949 | 0.1472 |
| 125 | 53.52 | 65.18 | 1.0826 | 1.3668 | 0.1837 |
| 150 | 50.89 | 68.39 | 1.3535 | 1.6055 | 0.2158 |
| 200 | 43.93 | 76.16 | 1.8697 | 1.9796 | 0.2660 |
| 250 | 34.84 | 85.28 | 2.3412 | 2.2396 | 0.3010 |
| 300 | 23.82 | 95.34 | 2.7664 | 2.4197 | 0.3252 |
| 350 | 11.07 | 106.05 | 3.1495 | 2.5465 | 0.3422 |
| 400 | −3.26 | 117.23 | 3.4958 | 2.6377 | 0.3545 |
| 450 | −19.01 | 128.75 | 3.8105 | 2.7050 | 0.3635 |
| 500 | −36.06 | 140.52 | 4.0983 | 2.7556 | 0.3704 |
| 600 | −73.63 | 164.59 | 4.6073 | 2.8252 | 0.3797 |
| 700 | −115.27 | 189.14 | 5.0464 | 2.8692 | 0.3856 |
| 800 | −160.45 | 214.00 | 5.4316 | 2.8986 | 0.3896 |
| 900 | −208.76 | 239.07 | 5.7742 | 2.9192 | 0.3923 |
| 1000 | −259.86 | 264.29 | 6.0826 | 2.9342 | 0.3943 |

#### Stiffness

The cell was strained by ±0.6% in each of the six Voigt directions, with shears as engineering strains, and its atoms were relaxed each time. x, y and z are the Cartesian axes in which the conventional cell's unit vectors are a = (1.000, 0.001, 0.000), b = (−0.011, 1.000, 0.001), c = (−0.217, −0.425, 0.879). Stresses are in GPa, and positive in tension.

| Strain | xx | yy | zz | yz | xz | xy | Energy (meV/atom) | Largest shift (Å) |
| --- | --- | --- | --- | --- | --- | --- | --- | --- |
| +xx | 1.275 | 0.392 | 0.496 | −0.004 | 0.006 | −0.035 | 0.298 | 0.013 |
| −xx | −1.342 | −0.423 | −0.531 | 0.004 | −0.007 | 0.038 | 0.310 | 0.013 |
| +yy | 0.390 | 1.717 | 0.502 | 0.033 | 0.013 | −0.036 | 0.404 | 0.028 |
| −yy | −0.425 | −1.807 | −0.530 | −0.029 | −0.013 | 0.033 | 0.415 | 0.025 |
| +zz | 0.500 | 0.515 | 2.332 | −0.023 | −0.004 | −0.028 | 0.547 | 0.024 |
| −zz | −0.530 | −0.518 | −2.448 | 0.024 | 0.002 | 0.033 | 0.563 | 0.026 |
| +yz | −0.011 | 0.030 | −0.031 | 0.320 | −0.029 | 0.028 | 0.076 | 0.036 |
| −yz | −0.004 | −0.032 | 0.018 | −0.314 | 0.031 | −0.029 | 0.075 | 0.038 |
| +xz | 0.002 | 0.009 | −0.005 | −0.029 | 0.345 | −0.009 | 0.082 | 0.014 |
| −xz | −0.012 | −0.017 | −0.001 | 0.032 | −0.345 | 0.007 | 0.082 | 0.014 |
| +xy | −0.041 | −0.043 | −0.034 | 0.029 | −0.006 | 0.236 | 0.057 | 0.022 |
| −xy | 0.032 | 0.026 | 0.027 | −0.027 | 0.009 | −0.239 | 0.057 | 0.021 |

Each column of the stiffness is the difference between two such stresses over 0.012. So C₁₁ = (1.275 − (−1.342))/0.012 = 218.0 GPa. Making the matrix symmetric and giving it the relaxed structure's symmetry changes no entry by more than 0.1 GPa.

| C (GPa) | xx | yy | zz | yz | xz | xy |
| --- | --- | --- | --- | --- | --- | --- |
| xx | 218.0 | 67.9 | 85.7 | −0.6 | 1.1 | −6.1 |
| yy | 67.9 | 293.6 | 86.0 | 5.1 | 2.2 | −5.8 |
| zz | 85.7 | 86.0 | 398.4 | −4.0 | −0.4 | −5.1 |
| yz | −0.6 | 5.1 | −4.0 | 52.8 | −5.1 | 4.7 |
| xz | 1.1 | 2.2 | −0.4 | −5.1 | 57.5 | −1.3 |
| xy | −6.1 | −5.8 | −5.1 | 4.7 | −1.3 | 39.5 |

Its least eigenvalue is 37.7 GPa, so it resists every strain. Its inverse is the compliance S, and one over the sum of S's upper left nine entries is the static bulk modulus under even pressure, 143.6 GPa.

#### Grüneisen parameters

The force constants were calculated again in each of the twelve strained cells. A mode with eigenvector e and angular frequency ω then has γᵢ = −⟨e|∂D/∂εᵢ|e⟩/(2ω²) = −∂ln ω/∂εᵢ, where D is the dynamical matrix, and its volume parameter is the mean of γ along x, y and z. The optical modes at Γ are these. Modes within 0.005 THz share their mean. No separate long-range electric term is added to the phonons, so the splitting of longitudinal from transverse optical modes is missing at Γ and rough near it.

| Mode | THz | Mostly | γ xx | γ yy | γ zz | γ volume |
| --- | --- | --- | --- | --- | --- | --- |
| 4 | 1.08 | Pb 56% | 10.52 | 3.97 | 11.77 | 8.75 |
| 5 | 1.28 | Pb 77% | −0.25 | 2.70 | 2.11 | 1.52 |
| 6 | 1.37 | Pb 62% | −0.54 | 1.75 | 2.31 | 1.17 |
| 7 | 1.50 | Pb 83% | 1.93 | 2.68 | 3.58 | 2.73 |
| 8 | 1.62 | Pb 82% | 1.19 | 1.84 | 2.23 | 1.75 |
| 9 | 1.66 | Pb 80% | 2.19 | 2.39 | 2.89 | 2.49 |
| 10 | 1.73 | Pb 75% | 1.74 | 2.28 | 2.50 | 2.17 |
| 11 | 1.81 | Pb 85% | 1.85 | 1.82 | 2.60 | 2.09 |
| 12 | 1.87 | Pb 82% | 2.38 | 1.15 | 2.84 | 2.12 |
| 13 | 1.90 | Pb 75% | 1.80 | 1.35 | 2.47 | 1.87 |
| 14 | 1.96 | Pb 85% | 3.01 | 0.78 | 2.59 | 2.12 |
| 15 | 2.06 | Pb 78% | 1.98 | 1.62 | 3.15 | 2.25 |
| 16 | 2.12 | Pb 76% | 0.93 | 1.18 | 1.21 | 1.11 |
| 17 | 2.15 | Pb 68% | 1.60 | 1.41 | 3.16 | 2.06 |
| 18 | 2.22 | Pb 71% | 0.94 | 2.22 | 1.62 | 1.59 |
| 19 | 2.29 | Pb 75% | 1.29 | 1.52 | 2.62 | 1.81 |
| 20 | 2.33 | Pb 65% | 1.07 | 1.75 | 2.27 | 1.70 |
| 21 | 2.46 | Pb 62% | 1.10 | 2.41 | 1.22 | 1.58 |
| 22 | 2.54 | Eu 47% | 2.46 | 1.70 | 2.06 | 2.07 |
| 23 | 2.70 | Eu 42% | 1.86 | 1.19 | 3.06 | 2.03 |
| 24 | 2.75 | Pb 41% | 2.66 | −0.20 | 3.49 | 1.98 |
| 25 | 2.89 | Pb 56% | 0.96 | 1.51 | 1.83 | 1.43 |
| 26 | 2.91 | Pb 49% | 1.12 | 2.46 | 1.47 | 1.68 |
| 27 | 2.97 | Pb 45% | 1.69 | 1.26 | 2.19 | 1.72 |
| 28 | 3.00 | Pb 46% | 1.44 | 0.88 | 2.12 | 1.48 |
| 29 | 3.11 | Pb 63% | 0.13 | 1.94 | 1.05 | 1.04 |
| 30 | 3.20 | Sr 37% | 2.23 | 1.69 | 1.83 | 1.91 |
| 31 | 3.29 | Eu 29% | 2.61 | 1.28 | 2.18 | 2.02 |
| 32 | 3.45 | Sr 21% | 1.73 | 0.65 | 1.64 | 1.34 |
| 33 | 3.49 | Eu 50% | 1.14 | 3.27 | 1.80 | 2.07 |
| 34 | 3.60 | Eu 45% | 0.93 | 3.53 | 1.45 | 1.97 |
| 35 | 3.63 | Sr 40% | 2.08 | 1.51 | 1.86 | 1.82 |
| 36 | 3.80 | Mo 37% | 0.93 | 0.78 | 1.93 | 1.21 |
| 37 | 3.86 | Mo 44% | 1.52 | 1.00 | 1.59 | 1.37 |
| 38 | 3.94 | Mo 30% | 1.48 | 1.37 | 1.85 | 1.57 |
| 39 | 4.04 | Mo 41% | 0.67 | 1.07 | 1.87 | 1.20 |
| 40 | 4.23 | Mo 41% | 2.08 | 0.69 | 3.25 | 2.01 |
| 41 | 4.29 | Mo 36% | 2.65 | 0.05 | 3.86 | 2.19 |
| 42 | 4.32 | Mo 43% | 1.61 | 0.81 | 1.96 | 1.46 |
| 43 | 4.42 | Mo 32% | 1.48 | 1.46 | 1.80 | 1.58 |
| 44 | 4.54 | Sr 40% | 2.49 | 1.85 | 3.30 | 2.55 |
| 45 | 4.65 | Sr 45% | 1.95 | 2.11 | 2.23 | 2.10 |
| 46 | 4.72 | Sr 45% | 1.92 | 1.50 | 2.96 | 2.13 |
| 47 | 4.84 | Mo 39% | 2.65 | 0.83 | 2.94 | 2.14 |
| 48 | 5.00 | Mo 53% | 1.16 | 2.02 | 2.50 | 1.90 |
| 49 | 5.13 | Mo 42% | 1.69 | 1.91 | 2.14 | 1.91 |
| 50 | 5.20 | Mo 45% | 1.81 | 1.54 | 1.72 | 1.69 |
| 51 | 5.26 | Mo 73% | 0.77 | 0.55 | 1.47 | 0.93 |
| 52 | 5.29 | Mo 59% | 1.23 | 1.13 | 1.39 | 1.25 |
| 53 | 5.53 | Mo 57% | 0.94 | 0.83 | 1.84 | 1.20 |
| 54 | 5.72 | O 77% | 0.73 | 0.60 | 2.24 | 1.19 |
| 55 | 5.75 | Mo 69% | 1.68 | 2.02 | 0.24 | 1.31 |
| 56 | 5.85 | Mo 69% | 1.37 | 2.56 | 0.45 | 1.46 |
| 57 | 5.94 | O 66% | −0.07 | 1.17 | 1.53 | 0.87 |
| 58 | 5.99 | Mo 54% | 0.87 | 1.63 | 1.20 | 1.23 |
| 59 | 6.18 | Mo 62% | 0.85 | 1.61 | 0.92 | 1.13 |
| 60 | 6.27 | O 72% | 0.66 | 1.11 | 2.01 | 1.26 |
| 61 | 6.42 | O 55% | 1.11 | 1.16 | 3.11 | 1.79 |
| 62 | 6.53 | O 75% | 0.68 | 0.88 | 1.18 | 0.91 |
| 63 | 6.65 | O 69% | 1.18 | 0.13 | 2.74 | 1.35 |
| 64 | 6.79 | O 83% | 1.11 | 1.00 | 0.78 | 0.96 |
| 65 | 6.93 | O 63% | 1.16 | 1.10 | 1.64 | 1.30 |
| 66 | 7.03 | Mo 54% | 0.93 | 1.51 | 1.29 | 1.25 |
| 67 | 7.07 | Mo 49% | 0.89 | 1.45 | 1.07 | 1.14 |
| 68 | 7.23 | O 55% | 0.82 | 1.13 | 0.92 | 0.96 |
| 69 | 7.41 | O 51% | 0.93 | 0.90 | 1.47 | 1.10 |
| 70 | 7.49 | O 78% | 0.03 | 0.91 | 1.46 | 0.80 |
| 71 | 7.58 | O 57% | 0.62 | 1.54 | 0.95 | 1.04 |
| 72 | 7.67 | O 69% | 0.61 | 1.14 | 1.17 | 0.97 |
| 73 | 7.76 | O 79% | 0.59 | 0.69 | 0.74 | 0.67 |
| 74 | 7.84 | O 72% | 0.78 | 1.27 | 1.35 | 1.13 |
| 75 | 7.93 | O 71% | 0.66 | 0.92 | 0.67 | 0.75 |
| 76 | 8.02 | O 65% | 0.58 | 0.98 | 1.06 | 0.87 |
| 77 | 8.09 | O 58% | 0.30 | 1.53 | 1.18 | 1.00 |
| 78 | 8.20 | O 81% | 0.56 | 0.91 | 1.01 | 0.83 |
| 79 | 8.25 | O 70% | 0.46 | 0.85 | 1.51 | 0.94 |
| 80 | 8.31 | O 78% | 0.91 | 0.74 | 0.98 | 0.88 |
| 81 | 8.41 | O 72% | 1.14 | 1.06 | 1.77 | 1.32 |
| 82 | 8.47 | O 72% | 0.95 | 0.56 | 1.66 | 1.06 |
| 83 | 8.52 | O 58% | 1.19 | 0.58 | 1.19 | 0.99 |
| 84 | 8.58 | O 51% | 0.42 | 1.23 | 1.13 | 0.93 |
| 85 | 8.66 | O 65% | 0.63 | 1.20 | 1.21 | 1.01 |
| 86 | 8.72 | O 75% | 0.74 | 0.91 | 1.59 | 1.08 |
| 87 | 8.86 | O 57% | 0.27 | 1.25 | 0.88 | 0.80 |
| 88 | 8.87 | O 63% | 1.14 | 0.18 | 0.39 | 0.57 |
| 89 | 9.09 | O 75% | 0.86 | 0.56 | 1.22 | 0.88 |
| 90 | 9.13 | O 59% | 0.89 | 1.19 | 1.25 | 1.11 |
| 91 | 9.17 | O 54% | 0.38 | 1.18 | 1.18 | 0.91 |
| 92 | 9.27 | O 56% | 0.39 | 0.75 | 1.93 | 1.02 |
| 93 | 9.29 | O 74% | 0.73 | 0.48 | 0.69 | 0.63 |
| 94 | 9.46 | Mo 58% | 1.43 | 0.82 | 0.47 | 0.91 |
| 95 | 9.51 | O 72% | 0.53 | 0.65 | 0.71 | 0.63 |
| 96 | 9.59 | O 79% | 0.71 | 0.41 | 1.63 | 0.91 |
| 97 | 9.69 | O 63% | 0.59 | 0.98 | 1.17 | 0.92 |
| 98 | 9.78 | O 66% | 0.47 | 0.78 | 1.35 | 0.87 |
| 99 | 9.82 | O 82% | −0.01 | 0.42 | 1.20 | 0.54 |
| 100 | 9.86 | O 64% | 0.66 | 0.73 | 1.63 | 1.01 |
| 101 | 10.01 | O 61% | 0.81 | 1.06 | 0.85 | 0.90 |
| 102 | 10.03 | O 76% | 0.56 | 0.21 | 1.43 | 0.73 |
| 103 | 10.15 | O 61% | 0.56 | 0.86 | 0.63 | 0.69 |
| 104 | 10.21 | O 66% | 0.66 | 0.35 | 0.75 | 0.59 |
| 105 | 10.30 | O 72% | 0.52 | 0.70 | 1.35 | 0.86 |
| 106 | 10.32 | O 80% | 0.68 | 0.42 | 1.10 | 0.74 |
| 107 | 10.41 | O 77% | 0.53 | 0.53 | 0.89 | 0.65 |
| 108 | 10.52 | O 87% | 0.42 | 0.48 | 0.25 | 0.38 |
| 109 | 10.57 | O 83% | 0.75 | 0.51 | 0.71 | 0.65 |
| 110 | 10.58 | O 84% | 0.34 | 0.53 | 0.74 | 0.53 |
| 111 | 10.81 | O 88% | 0.49 | 0.69 | 0.49 | 0.56 |
| 112 | 10.84 | O 88% | 0.38 | 0.74 | 0.78 | 0.63 |
| 113 | 10.88 | O 88% | 0.69 | 0.63 | 0.76 | 0.69 |
| 114 | 10.92 | O 79% | 0.61 | 0.52 | 0.91 | 0.68 |
| 115 | 11.03 | O 90% | 0.54 | 0.37 | 0.77 | 0.56 |
| 116 | 11.17 | O 88% | 0.45 | 0.59 | 0.88 | 0.64 |
| 117 | 11.30 | O 93% | 0.51 | 0.25 | 0.93 | 0.56 |
| 118 | 11.39 | O 91% | 0.50 | 0.53 | 0.80 | 0.61 |
| 119 | 11.50 | O 87% | 1.05 | 0.65 | 0.71 | 0.81 |
| 120 | 11.59 | O 90% | 0.57 | 0.24 | 0.28 | 0.36 |
| 121 | 11.65 | O 91% | 0.48 | 0.51 | 0.67 | 0.55 |
| 122 | 11.71 | O 81% | 0.72 | 0.34 | 0.76 | 0.61 |
| 123 | 11.73 | O 90% | 0.35 | 0.36 | 0.60 | 0.44 |
| 124 | 11.85 | O 88% | 0.75 | 0.50 | 0.69 | 0.65 |
| 125 | 11.96 | O 91% | 0.76 | 0.71 | 0.80 | 0.76 |
| 126 | 12.10 | O 85% | 0.66 | 0.83 | 1.12 | 0.87 |
| 127 | 12.18 | O 89% | 0.42 | 0.77 | 1.01 | 0.73 |
| 128 | 12.23 | O 90% | 1.17 | 1.40 | 0.83 | 1.13 |
| 129 | 12.34 | O 85% | 0.48 | 0.69 | 1.00 | 0.72 |
| 130 | 12.45 | O 90% | 1.14 | 1.57 | 0.97 | 1.23 |
| 131 | 12.53 | O 87% | 0.30 | 1.02 | 0.91 | 0.75 |
| 132 | 12.60 | O 86% | 0.78 | 1.47 | 0.96 | 1.07 |
| 133 | 12.67 | O 90% | 0.76 | 1.57 | 0.93 | 1.09 |
| 134 | 12.78 | O 86% | 0.37 | 1.02 | 1.03 | 0.81 |
| 135 | 12.92 | O 87% | 0.56 | 1.22 | 1.07 | 0.95 |
| 136 | 12.95 | O 78% | 0.35 | 0.65 | 1.29 | 0.76 |
| 137 | 13.08 | O 92% | 0.74 | 1.72 | 0.85 | 1.10 |
| 138 | 13.12 | O 86% | 0.25 | 1.02 | 0.99 | 0.75 |
| 139 | 13.26 | O 89% | 0.61 | 1.34 | 1.04 | 0.99 |
| 140 | 13.38 | O 92% | 0.50 | 1.53 | 1.01 | 1.01 |
| 141 | 13.42 | O 94% | 1.09 | 1.91 | 1.05 | 1.35 |
| 142 | 13.47 | O 94% | 0.70 | 1.62 | 0.97 | 1.10 |
| 143 | 13.60 | O 93% | 0.68 | 1.60 | 0.94 | 1.08 |
| 144 | 13.69 | O 97% | 1.96 | 3.22 | 0.81 | 2.00 |
| 145 | 13.82 | O 95% | 0.91 | 1.28 | 0.86 | 1.02 |
| 146 | 14.00 | O 98% | 2.19 | 3.66 | 0.71 | 2.18 |
| 147 | 14.03 | O 95% | 2.30 | 3.50 | 0.87 | 2.22 |
| 148 | 14.14 | O 99% | 2.35 | 3.56 | 0.62 | 2.17 |
| 149 | 14.52 | O 99% | 2.25 | 3.65 | 0.56 | 2.15 |
| 150 | 14.55 | O 99% | 2.09 | 3.53 | 0.68 | 2.10 |
| 151 | 14.90 | O 99% | 2.08 | 3.39 | 0.74 | 2.07 |
| 152 | 15.15 | O 99% | 1.85 | 3.37 | 0.68 | 1.97 |
| 153 | 15.32 | O 99% | 2.14 | 3.50 | 0.69 | 2.11 |
| 154 | 15.41 | O 98% | 2.16 | 3.14 | 0.50 | 1.93 |
| 155 | 15.63 | O 98% | 2.15 | 3.20 | 0.54 | 1.96 |
| 156 | 15.80 | O 98% | 2.24 | 3.15 | 0.65 | 2.01 |
| 157 | 16.69 | O 97% | 1.00 | 0.95 | 3.32 | 1.76 |
| 158 | 17.28 | O 92% | 0.77 | 0.16 | 3.29 | 1.41 |
| 159 | 17.48 | O 96% | 1.34 | 0.53 | 5.42 | 2.43 |
| 160 | 17.78 | O 88% | 0.71 | 0.24 | 2.48 | 1.14 |
| 161 | 17.99 | O 93% | 1.08 | 0.56 | 5.20 | 2.28 |
| 162 | 18.11 | O 94% | 1.33 | 0.51 | 5.14 | 2.33 |
| 163 | 18.22 | O 85% | 0.50 | 0.77 | 0.04 | 0.44 |
| 164 | 18.25 | O 85% | 0.58 | 0.74 | 0.12 | 0.48 |
| 165 | 18.42 | O 91% | 0.95 | 0.69 | 2.77 | 1.47 |
| 166 | 18.50 | O 83% | 0.60 | 0.81 | 0.38 | 0.60 |
| 167 | 18.56 | O 86% | 0.86 | 0.63 | 1.88 | 1.12 |
| 168 | 18.62 | O 85% | 0.72 | 0.62 | 0.82 | 0.72 |
| 169 | 18.74 | O 94% | 1.25 | 0.63 | 4.50 | 2.13 |
| 170 | 18.80 | O 94% | 1.11 | 0.64 | 4.87 | 2.21 |
| 171 | 18.97 | O 96% | 1.15 | 0.56 | 4.89 | 2.20 |
| 172 | 19.55 | O 96% | 1.06 | 0.42 | 2.23 | 1.24 |
| 173 | 19.77 | O 98% | 1.08 | 0.29 | 2.65 | 1.34 |
| 174 | 20.08 | O 97% | 1.27 | 0.28 | 3.65 | 1.73 |
| 175 | 20.13 | O 97% | 1.05 | 0.40 | −0.02 | 0.48 |
| 176 | 20.28 | O 97% | 1.07 | 0.40 | 0.82 | 0.76 |
| 177 | 20.45 | O 97% | 0.93 | 0.29 | −0.19 | 0.34 |
| 178 | 20.49 | O 97% | 0.93 | 0.28 | −0.06 | 0.38 |
| 179 | 20.68 | O 98% | 0.99 | −3.82 | −0.13 | −0.99 |
| 180 | 20.86 | O 99% | 1.19 | 0.19 | 5.09 | 2.16 |

Over the whole mesh, with the branches numbered by frequency at each wave vector:

| Branch | Range (THz) | Mean γ | Its standard deviation | Heat capacity at 300 K (k) | Mostly |
| --- | --- | --- | --- | --- | --- |
| 1 | 0.38 to 1.33 | 4.10 | 1.38 | 0.997 | Pb 65% |
| 2 | 0.41 to 1.45 | 2.56 | 0.83 | 0.997 | Pb 72% |
| 3 | 0.58 to 1.52 | 2.54 | 1.16 | 0.996 | Pb 77% |
| 4 | 1.07 to 1.63 | 2.49 | 0.92 | 0.996 | Pb 76% |
| 5 | 1.24 to 1.72 | 2.32 | 0.52 | 0.995 | Pb 75% |
| 6 | 1.33 to 1.78 | 2.27 | 0.49 | 0.995 | Pb 76% |
| 7 | 1.45 to 1.81 | 2.22 | 0.33 | 0.994 | Pb 75% |
| 8 | 1.55 to 1.85 | 2.11 | 0.29 | 0.994 | Pb 76% |
| 9 | 1.63 to 1.88 | 2.18 | 0.22 | 0.993 | Pb 79% |
| 10 | 1.70 to 1.93 | 2.21 | 0.22 | 0.993 | Pb 79% |
| 11 | 1.77 to 1.98 | 2.22 | 0.24 | 0.992 | Pb 80% |
| 12 | 1.81 to 2.01 | 2.22 | 0.22 | 0.992 | Pb 82% |
| 13 | 1.91 to 2.08 | 2.17 | 0.25 | 0.992 | Pb 81% |
| 14 | 1.96 to 2.14 | 2.06 | 0.19 | 0.991 | Pb 81% |
| 15 | 2.03 to 2.19 | 1.94 | 0.22 | 0.991 | Pb 78% |
| 16 | 2.11 to 2.24 | 1.80 | 0.29 | 0.990 | Pb 77% |
| 17 | 2.15 to 2.31 | 1.79 | 0.20 | 0.989 | Pb 69% |
| 18 | 2.21 to 2.34 | 1.67 | 0.26 | 0.989 | Pb 69% |
| 19 | 2.25 to 2.40 | 1.69 | 0.23 | 0.989 | Pb 69% |
| 20 | 2.32 to 2.45 | 1.78 | 0.23 | 0.988 | Pb 60% |
| 21 | 2.43 to 2.51 | 1.93 | 0.31 | 0.987 | Pb 52% |
| 22 | 2.46 to 2.64 | 1.85 | 0.23 | 0.986 | Pb 46% |
| 23 | 2.51 to 2.70 | 2.00 | 0.41 | 0.986 | Pb 43% |
| 24 | 2.61 to 2.80 | 1.76 | 0.39 | 0.985 | Pb 33% |
| 25 | 2.67 to 2.88 | 1.77 | 0.21 | 0.984 | Pb 35% |
| 26 | 2.74 to 2.91 | 1.82 | 0.30 | 0.983 | Pb 38% |
| 27 | 2.79 to 3.01 | 1.82 | 0.22 | 0.982 | Pb 37% |
| 28 | 2.86 to 3.10 | 1.83 | 0.20 | 0.981 | Pb 28% |
| 29 | 3.03 to 3.19 | 1.90 | 0.18 | 0.980 | Pb 24% |
| 30 | 3.14 to 3.30 | 1.71 | 0.23 | 0.978 | Sr 25% |
| 31 | 3.22 to 3.45 | 1.70 | 0.20 | 0.977 | Sr 23% |
| 32 | 3.27 to 3.47 | 1.71 | 0.22 | 0.976 | Eu 25% |
| 33 | 3.36 to 3.55 | 1.76 | 0.23 | 0.975 | Eu 25% |
| 34 | 3.45 to 3.73 | 1.75 | 0.20 | 0.973 | Mo 26% |
| 35 | 3.57 to 3.86 | 1.84 | 0.18 | 0.972 | Mo 29% |
| 36 | 3.71 to 4.03 | 1.85 | 0.27 | 0.969 | Mo 34% |
| 37 | 3.80 to 4.15 | 1.98 | 0.34 | 0.967 | Mo 35% |
| 38 | 3.92 to 4.25 | 2.17 | 0.56 | 0.965 | Mo 36% |
| 39 | 4.02 to 4.33 | 2.01 | 0.45 | 0.963 | Mo 38% |
| 40 | 4.14 to 4.44 | 1.88 | 0.30 | 0.961 | Mo 42% |
| 41 | 4.24 to 4.51 | 1.88 | 0.32 | 0.960 | Mo 42% |
| 42 | 4.32 to 4.60 | 1.75 | 0.30 | 0.959 | Mo 45% |
| 43 | 4.42 to 4.69 | 1.67 | 0.22 | 0.957 | Mo 45% |
| 44 | 4.48 to 4.76 | 1.67 | 0.28 | 0.956 | Mo 44% |
| 45 | 4.54 to 4.83 | 1.68 | 0.28 | 0.954 | Mo 44% |
| 46 | 4.60 to 4.87 | 1.63 | 0.28 | 0.953 | Mo 44% |
| 47 | 4.67 to 4.96 | 1.65 | 0.22 | 0.951 | Mo 44% |
| 48 | 4.74 to 5.04 | 1.60 | 0.27 | 0.949 | Mo 44% |
| 49 | 4.86 to 5.13 | 1.65 | 0.23 | 0.948 | Mo 44% |
| 50 | 5.03 to 5.23 | 1.59 | 0.31 | 0.946 | Mo 45% |
| 51 | 5.14 to 5.32 | 1.44 | 0.24 | 0.944 | Mo 50% |
| 52 | 5.24 to 5.48 | 1.35 | 0.21 | 0.941 | Mo 52% |
| 53 | 5.33 to 5.60 | 1.38 | 0.21 | 0.939 | Mo 51% |
| 54 | 5.47 to 5.77 | 1.36 | 0.16 | 0.936 | Mo 50% |
| 55 | 5.54 to 5.85 | 1.32 | 0.16 | 0.933 | Mo 51% |
| 56 | 5.65 to 5.92 | 1.35 | 0.15 | 0.931 | Mo 50% |
| 57 | 5.82 to 6.14 | 1.32 | 0.14 | 0.928 | Mo 49% |
| 58 | 5.94 to 6.23 | 1.27 | 0.13 | 0.925 | Mo 50% |
| 59 | 6.06 to 6.40 | 1.26 | 0.13 | 0.923 | O 47% |
| 60 | 6.14 to 6.49 | 1.24 | 0.15 | 0.921 | O 51% |
| 61 | 6.19 to 6.51 | 1.21 | 0.18 | 0.918 | O 52% |
| 62 | 6.26 to 6.60 | 1.19 | 0.17 | 0.916 | O 54% |
| 63 | 6.36 to 6.72 | 1.18 | 0.17 | 0.913 | O 55% |
| 64 | 6.48 to 6.81 | 1.07 | 0.17 | 0.910 | O 56% |
| 65 | 6.66 to 6.95 | 1.07 | 0.15 | 0.907 | O 57% |
| 66 | 6.76 to 7.06 | 1.00 | 0.13 | 0.904 | O 56% |
| 67 | 6.94 to 7.17 | 0.90 | 0.14 | 0.900 | O 64% |
| 68 | 7.02 to 7.32 | 0.92 | 0.14 | 0.897 | O 66% |
| 69 | 7.11 to 7.43 | 0.85 | 0.14 | 0.894 | O 69% |
| 70 | 7.26 to 7.55 | 0.91 | 0.13 | 0.891 | O 68% |
| 71 | 7.38 to 7.68 | 0.91 | 0.13 | 0.887 | O 69% |
| 72 | 7.49 to 7.85 | 0.91 | 0.11 | 0.884 | O 70% |
| 73 | 7.62 to 7.95 | 0.88 | 0.10 | 0.880 | O 73% |
| 74 | 7.74 to 8.02 | 0.90 | 0.13 | 0.877 | O 73% |
| 75 | 7.87 to 8.07 | 0.92 | 0.11 | 0.875 | O 72% |
| 76 | 7.95 to 8.16 | 0.96 | 0.10 | 0.872 | O 69% |
| 77 | 8.05 to 8.20 | 0.95 | 0.10 | 0.870 | O 68% |
| 78 | 8.13 to 8.27 | 0.97 | 0.11 | 0.868 | O 69% |
| 79 | 8.22 to 8.36 | 0.95 | 0.11 | 0.866 | O 70% |
| 80 | 8.30 to 8.41 | 0.96 | 0.11 | 0.864 | O 70% |
| 81 | 8.37 to 8.48 | 0.98 | 0.11 | 0.862 | O 70% |
| 82 | 8.43 to 8.55 | 0.95 | 0.13 | 0.860 | O 72% |
| 83 | 8.49 to 8.61 | 0.92 | 0.09 | 0.858 | O 75% |
| 84 | 8.57 to 8.71 | 0.92 | 0.10 | 0.855 | O 71% |
| 85 | 8.63 to 8.75 | 0.96 | 0.10 | 0.853 | O 69% |
| 86 | 8.71 to 8.86 | 0.93 | 0.09 | 0.851 | O 70% |
| 87 | 8.78 to 8.93 | 0.88 | 0.09 | 0.848 | O 69% |
| 88 | 8.86 to 8.98 | 0.87 | 0.09 | 0.846 | O 65% |
| 89 | 8.92 to 9.07 | 0.87 | 0.09 | 0.844 | O 65% |
| 90 | 8.98 to 9.13 | 0.88 | 0.09 | 0.842 | O 67% |
| 91 | 9.06 to 9.19 | 0.87 | 0.09 | 0.840 | O 67% |
| 92 | 9.13 to 9.27 | 0.88 | 0.08 | 0.837 | O 65% |
| 93 | 9.21 to 9.34 | 0.85 | 0.08 | 0.835 | O 67% |
| 94 | 9.27 to 9.46 | 0.85 | 0.08 | 0.833 | O 67% |
| 95 | 9.37 to 9.51 | 0.86 | 0.11 | 0.830 | O 65% |
| 96 | 9.43 to 9.60 | 0.85 | 0.09 | 0.827 | O 68% |
| 97 | 9.51 to 9.76 | 0.83 | 0.08 | 0.824 | O 66% |
| 98 | 9.60 to 9.83 | 0.86 | 0.09 | 0.821 | O 67% |
| 99 | 9.67 to 9.88 | 0.86 | 0.09 | 0.819 | O 70% |
| 100 | 9.74 to 9.97 | 0.81 | 0.10 | 0.817 | O 70% |
| 101 | 9.83 to 10.06 | 0.78 | 0.09 | 0.813 | O 73% |
| 102 | 9.91 to 10.15 | 0.76 | 0.07 | 0.811 | O 74% |
| 103 | 9.97 to 10.20 | 0.74 | 0.08 | 0.808 | O 74% |
| 104 | 10.08 to 10.26 | 0.72 | 0.08 | 0.805 | O 74% |
| 105 | 10.15 to 10.36 | 0.72 | 0.07 | 0.803 | O 74% |
| 106 | 10.24 to 10.42 | 0.69 | 0.08 | 0.800 | O 76% |
| 107 | 10.33 to 10.51 | 0.71 | 0.09 | 0.797 | O 76% |
| 108 | 10.40 to 10.61 | 0.71 | 0.09 | 0.795 | O 77% |
| 109 | 10.45 to 10.67 | 0.69 | 0.10 | 0.793 | O 77% |
| 110 | 10.55 to 10.75 | 0.71 | 0.11 | 0.790 | O 77% |
| 111 | 10.61 to 10.87 | 0.73 | 0.09 | 0.787 | O 79% |
| 112 | 10.68 to 10.94 | 0.73 | 0.07 | 0.785 | O 78% |
| 113 | 10.72 to 11.02 | 0.73 | 0.07 | 0.783 | O 76% |
| 114 | 10.79 to 11.10 | 0.73 | 0.10 | 0.780 | O 79% |
| 115 | 10.87 to 11.17 | 0.76 | 0.11 | 0.777 | O 80% |
| 116 | 10.99 to 11.26 | 0.73 | 0.09 | 0.774 | O 83% |
| 117 | 11.09 to 11.33 | 0.73 | 0.07 | 0.770 | O 83% |
| 118 | 11.22 to 11.42 | 0.73 | 0.09 | 0.766 | O 83% |
| 119 | 11.29 to 11.55 | 0.70 | 0.07 | 0.762 | O 84% |
| 120 | 11.42 to 11.66 | 0.67 | 0.07 | 0.759 | O 84% |
| 121 | 11.56 to 11.73 | 0.71 | 0.10 | 0.755 | O 84% |
| 122 | 11.69 to 11.85 | 0.67 | 0.11 | 0.751 | O 84% |
| 123 | 11.75 to 11.93 | 0.69 | 0.09 | 0.748 | O 84% |
| 124 | 11.84 to 12.02 | 0.72 | 0.11 | 0.745 | O 85% |
| 125 | 11.91 to 12.11 | 0.79 | 0.16 | 0.742 | O 87% |
| 126 | 11.99 to 12.18 | 0.84 | 0.16 | 0.739 | O 87% |
| 127 | 12.06 to 12.27 | 0.83 | 0.15 | 0.737 | O 87% |
| 128 | 12.10 to 12.32 | 0.85 | 0.16 | 0.734 | O 87% |
| 129 | 12.20 to 12.40 | 0.77 | 0.13 | 0.731 | O 85% |
| 130 | 12.28 to 12.48 | 0.88 | 0.15 | 0.728 | O 88% |
| 131 | 12.37 to 12.53 | 0.95 | 0.11 | 0.725 | O 90% |
| 132 | 12.44 to 12.66 | 1.01 | 0.11 | 0.722 | O 91% |
| 133 | 12.59 to 12.76 | 0.97 | 0.13 | 0.718 | O 91% |
| 134 | 12.66 to 12.86 | 1.04 | 0.12 | 0.715 | O 91% |
| 135 | 12.72 to 12.96 | 1.01 | 0.11 | 0.711 | O 91% |
| 136 | 12.85 to 13.04 | 1.03 | 0.11 | 0.708 | O 91% |
| 137 | 12.95 to 13.13 | 0.97 | 0.14 | 0.704 | O 92% |
| 138 | 13.05 to 13.24 | 0.88 | 0.09 | 0.701 | O 91% |
| 139 | 13.17 to 13.40 | 0.92 | 0.09 | 0.696 | O 91% |
| 140 | 13.32 to 13.58 | 0.98 | 0.08 | 0.691 | O 93% |
| 141 | 13.41 to 13.75 | 1.06 | 0.08 | 0.685 | O 94% |
| 142 | 13.47 to 14.01 | 1.44 | 0.39 | 0.678 | O 95% |
| 143 | 13.60 to 14.13 | 1.51 | 0.30 | 0.675 | O 96% |
| 144 | 13.67 to 14.25 | 1.35 | 0.25 | 0.670 | O 96% |
| 145 | 13.78 to 14.36 | 1.18 | 0.13 | 0.666 | O 96% |
| 146 | 14.02 to 14.42 | 2.07 | 0.17 | 0.661 | O 98% |
| 147 | 14.05 to 14.47 | 2.05 | 0.14 | 0.659 | O 98% |
| 148 | 14.14 to 14.52 | 2.04 | 0.14 | 0.656 | O 98% |
| 149 | 14.27 to 14.61 | 2.14 | 0.06 | 0.652 | O 98% |
| 150 | 14.40 to 14.72 | 2.01 | 0.07 | 0.647 | O 99% |
| 151 | 14.76 to 14.93 | 2.06 | 0.03 | 0.639 | O 99% |
| 152 | 15.04 to 15.22 | 2.05 | 0.04 | 0.627 | O 99% |
| 153 | 15.09 to 15.36 | 2.04 | 0.05 | 0.623 | O 98% |
| 154 | 15.21 to 15.42 | 2.06 | 0.08 | 0.620 | O 98% |
| 155 | 15.43 to 15.62 | 1.92 | 0.05 | 0.613 | O 98% |
| 156 | 15.61 to 15.83 | 1.89 | 0.06 | 0.606 | O 99% |
| 157 | 16.60 to 16.71 | 1.81 | 0.03 | 0.571 | O 96% |
| 158 | 17.21 to 17.37 | 1.94 | 0.22 | 0.548 | O 94% |
| 159 | 17.44 to 17.52 | 2.34 | 0.11 | 0.541 | O 95% |
| 160 | 17.78 to 18.01 | 1.72 | 0.38 | 0.526 | O 92% |
| 161 | 18.00 to 18.17 | 2.15 | 0.31 | 0.520 | O 93% |
| 162 | 18.11 to 18.38 | 1.53 | 0.68 | 0.514 | O 93% |
| 163 | 18.24 to 18.48 | 1.62 | 0.67 | 0.509 | O 92% |
| 164 | 18.26 to 18.65 | 1.54 | 0.59 | 0.506 | O 92% |
| 165 | 18.39 to 18.74 | 1.36 | 0.40 | 0.502 | O 91% |
| 166 | 18.43 to 18.94 | 1.13 | 0.37 | 0.498 | O 90% |
| 167 | 18.46 to 19.05 | 0.79 | 0.28 | 0.496 | O 90% |
| 168 | 18.57 to 19.09 | 0.85 | 0.27 | 0.494 | O 91% |
| 169 | 18.68 to 19.13 | 1.06 | 0.49 | 0.491 | O 92% |
| 170 | 18.75 to 19.19 | 1.44 | 0.61 | 0.489 | O 94% |
| 171 | 18.94 to 19.32 | 1.47 | 0.87 | 0.484 | O 95% |
| 172 | 19.27 to 19.55 | 1.52 | 0.60 | 0.474 | O 95% |
| 173 | 19.41 to 19.76 | 1.08 | 0.54 | 0.467 | O 95% |
| 174 | 19.75 to 20.10 | 0.99 | 0.52 | 0.456 | O 94% |
| 175 | 19.82 to 20.16 | 0.84 | 0.30 | 0.453 | O 94% |
| 176 | 19.99 to 20.29 | 1.02 | 0.40 | 0.448 | O 95% |
| 177 | 20.22 to 20.47 | 0.58 | 0.28 | 0.442 | O 93% |
| 178 | 20.39 to 20.56 | 0.43 | 0.04 | 0.437 | O 92% |
| 179 | 20.59 to 20.69 | 0.39 | 0.16 | 0.433 | O 91% |
| 180 | 20.88 to 21.17 | 2.16 | 0.01 | 0.421 | O 99% |

#### Expansion to first order

Warming at a fixed cell builds up a thermal pressure, positive in compression, whose slope with temperature is Σ c·γᵢ/V over the modes, where c is a mode's heat capacity. Letting the cell yield turns that into α = S·Σ c·γ/V. At 300 K, Cv = 2.4197 k per atom and V = 12.382 Å³ per atom, so Cv/V = 2.6982 MPa/K.

| Direction | γ, weighted by heat capacity | Thermal pressure's slope (MPa/K) | α (10⁻⁶/K) |
| --- | --- | --- | --- |
| xx | 1.151 | 3.106 | 8.75 |
| yy | 1.334 | 3.599 | 7.92 |
| zz | 1.636 | 4.415 | 7.47 |
| yz | 0.053 | 0.144 | 2.97 |
| xz | 0.008 | 0.021 | 0.14 |
| xy | −0.099 | −0.266 | −3.62 |

The first three add up to a volume coefficient of 24.1×10⁻⁶/K, and the shears are engineering strains. The tensor's principal values are 5.6, 8.0, 10.5×10⁻⁶/K. Zero-point motion alone swells the static cell by 0.60% in volume. The heat capacity at constant pressure adds T·V·α·C·α, which is 0.0242 k per atom at 300 K.

| T (K) | γ = αBV/Cv | α along a (10⁻⁶/K) | along b | along c | α volume | Volume over the static one (%) | Cp (J/(K mol of atoms)) |
| --- | --- | --- | --- | --- | --- | --- | --- |
| 30 | 2.005 | 1.17 | 1.10 | 1.52 | 3.64 | 0.599 | 1.946 |
| 40 | 1.915 | 1.84 | 1.64 | 1.96 | 5.45 | 0.604 | 3.046 |
| 50 | 1.839 | 2.47 | 2.11 | 2.24 | 7.04 | 0.610 | 4.102 |
| 75 | 1.660 | 3.74 | 3.11 | 2.72 | 10.31 | 0.632 | 6.656 |
| 100 | 1.524 | 4.74 | 3.99 | 3.19 | 12.96 | 0.661 | 9.123 |
| 125 | 1.437 | 5.58 | 4.80 | 3.67 | 15.25 | 0.697 | 11.398 |
| 150 | 1.382 | 6.29 | 5.53 | 4.16 | 17.23 | 0.737 | 13.401 |
| 200 | 1.325 | 7.41 | 6.67 | 5.01 | 20.37 | 0.832 | 16.555 |
| 250 | 1.299 | 8.19 | 7.44 | 5.66 | 22.59 | 0.939 | 18.768 |
| 300 | 1.285 | 8.74 | 7.96 | 6.15 | 24.14 | 1.057 | 20.320 |
| 350 | 1.276 | 9.13 | 8.32 | 6.50 | 25.24 | 1.180 | 21.429 |
| 400 | 1.271 | 9.42 | 8.57 | 6.76 | 26.03 | 1.308 | 22.243 |
| 450 | 1.267 | 9.62 | 8.76 | 6.96 | 26.62 | 1.440 | 22.857 |
| 500 | 1.265 | 9.78 | 8.89 | 7.11 | 27.06 | 1.574 | 23.333 |
| 600 | 1.261 | 10.00 | 9.08 | 7.31 | 27.67 | 1.848 | 24.018 |
| 700 | 1.259 | 10.13 | 9.19 | 7.44 | 28.05 | 2.127 | 24.489 |
| 800 | 1.258 | 10.23 | 9.27 | 7.53 | 28.31 | 2.409 | 24.838 |
| 900 | 1.257 | 10.29 | 9.32 | 7.60 | 28.49 | 2.693 | 25.112 |
| 1000 | 1.256 | 10.34 | 9.36 | 7.64 | 28.62 | 2.979 | 25.338 |

Under 30 K the mesh is too coarse for the few modes that count.

#### The quasi-harmonic approximation over volume

At each of these volumes the cell's shape and the atoms were relaxed in the static potential, and the phonons were calculated again. Energies are in meV per atom, the static one being measured from the static minimum.

| Change (%) | Volume (Å³/atom) | Static energy | Static pressure (GPa) | Lowest mode (THz) | Mean (THz) | Phonons' free energy at 0 K | 300 K | 600 K | 900 K | In the fit |
| --- | --- | --- | --- | --- | --- | --- | --- | --- | --- | --- |
| −3.5 | 11.948 | 7.48 | 5.799 | 0.40 | 9.795 | 60.77 | 28.15 | −66.12 | −197.83 | yes |
| −2.0 | 12.134 | 2.35 | 3.119 | 0.39 | 9.615 | 59.65 | 26.25 | −69.40 | −202.60 | yes |
| −1.0 | 12.258 | 0.57 | 1.497 | 0.39 | 9.502 | 58.94 | 25.02 | −71.53 | −205.70 | yes |
| 0.0 | 12.382 | 0.00 | 0.000 | 0.38 | 9.392 | 58.27 | 23.82 | −73.63 | −208.75 | yes |
| 1.0 | 12.505 | 0.54 | −1.377 | 0.38 | 9.288 | 57.62 | 22.68 | −75.63 | −211.67 | yes |
| 2.0 | 12.629 | 2.10 | −2.622 | 0.37 | 9.189 | 57.01 | 21.58 | −77.57 | −214.50 | yes |
| 3.5 | 12.815 | 6.12 | −4.312 | 0.37 | 9.054 | 56.16 | 20.19 | −79.97 | −217.99 | yes |
| 5.0 | 13.001 | 12.03 | −5.848 | 0.36 | 8.916 | 55.31 | 18.61 | −82.78 | −222.10 | yes |
| 7.0 | 13.248 | 22.47 | −7.603 | 0.34 | 8.748 | 54.27 | 16.59 | −86.41 | −227.43 | yes |
| 9.5 | 13.558 | 37.24 | −9.318 | 0.34 | 8.636 | 53.57 | 14.85 | −89.65 | −232.22 | no |

Modes that are imaginary or under 0.1 THz are left out of the sums, and take their entropy with them. So the fit uses the longest run of volumes round the static one in which a real lowest mode keeps a third of its frequency, the share that is left out changes by under 0.05%, the cell relaxed, and the results lie on smooth curves.

The static energy is fitted by a third-order Birch–Murnaghan curve, which gives the calculated pressures within 0.03 GPa, and the phonons' free energy by a parabola, which misses it at 300 K by at most 0.140 meV per atom. Their sum F is least at the equilibrium volume. There B = V·∂²F/∂V², α = (∂s/∂V)/B with s the entropy, and Cp = Cv + T·V·B·α².

| T (K) | Volume (Å³/atom) | B (GPa) | α volume (10⁻⁶/K) | The same to first order | Cp (J/(K mol of atoms)) |
| --- | --- | --- | --- | --- | --- |
| 0 | 12.4569 | 140.1 | 0.0 | 0.0 | 0.000 |
| 50 | 12.4585 | 140.1 | 6.6 | 7.0 | 4.142 |
| 75 | 12.4611 | 139.9 | 9.8 | 10.3 | 6.706 |
| 100 | 12.4647 | 139.7 | 12.5 | 13.0 | 9.184 |
| 125 | 12.4689 | 139.5 | 14.8 | 15.2 | 11.469 |
| 150 | 12.4738 | 139.2 | 16.9 | 17.2 | 13.478 |
| 200 | 12.4855 | 138.5 | 20.1 | 20.4 | 16.635 |
| 250 | 12.4988 | 137.7 | 22.4 | 22.6 | 18.842 |
| 300 | 12.5134 | 136.9 | 24.1 | 24.1 | 20.384 |
| 350 | 12.5287 | 136.1 | 25.2 | 25.2 | 21.481 |
| 400 | 12.5449 | 135.3 | 26.1 | 26.0 | 22.284 |
| 450 | 12.5615 | 134.5 | 26.8 | 26.6 | 22.887 |
| 500 | 12.5784 | 133.7 | 27.3 | 27.1 | 23.352 |
| 600 | 12.6135 | 132.0 | 28.1 | 27.7 | 24.018 |
| 700 | 12.6493 | 130.4 | 28.6 | 28.1 | 24.471 |
| 800 | 12.6857 | 128.8 | 29.0 | 28.3 | 24.803 |
| 900 | 12.7227 | 127.2 | 29.3 | 28.5 | 25.061 |
| 1000 | 12.7601 | 125.7 | 29.5 | 28.6 | 25.272 |

#### Error bars

The first-order calculation was repeated with a supercell of 1560 atoms, a mesh of 8×4×4 and strains of ±1.0%. Its lowest mode is 0.41 THz. At 300 K the two runs give the following.

| Run | α along a (10⁻⁶/K) | along b | along c | α volume | γ = αBV/Cv | Static B (GPa) | Cp (J/(K mol of atoms)) | Entropy (J/(K mol of atoms)) |
| --- | --- | --- | --- | --- | --- | --- | --- | --- |
| Main | 8.74 | 7.96 | 6.15 | 24.14 | 1.28 | 143.60 | 20.32 | 23.00 |
| Repeated | 8.85 | 8.07 | 6.22 | 24.36 | 1.30 | 143.71 | 20.32 | 23.00 |

The fit over volume was repeated without an outer volume.

| Fit | B (GPa) | α volume (10⁻⁶/K) |
| --- | --- | --- |
| All volumes | 136.95 | 24.06 |
| Without the smallest | 135.94 | 24.02 |
| Without the largest | 138.30 | 23.52 |

| Value | Source | Arithmetic | Change |
| --- | --- | --- | --- |
| Volume expansion, first order (10⁻⁶/K) | supercell, mesh and strain | 24.36 − 24.14 | 0.22 |
| Volume expansion, first order (10⁻⁶/K) | the two theories | 24.06 − 24.14 | −0.08 |
| Volume expansion, quasi-harmonic over volume (10⁻⁶/K) | the two theories | 24.14 − 24.06 | 0.08 |
| Volume expansion, quasi-harmonic over volume (10⁻⁶/K) | the fit's range | 23.52 − 24.06 | −0.54 |
| Grüneisen parameter, αBV/Cv | supercell, mesh and strain | 1.30 − 1.28 | 0.02 |
| Grüneisen parameter, αBV/Cv | the two theories | −0.08 × 0.0532, which is BV/Cv in 10⁶ K | 0.00 |
| Cp (J/(K mol of atoms)) | supercell, mesh and strain | 20.32 − 20.32 | 0.00 |
| Cp (J/(K mol of atoms)) | the expansion's bar | 2 × 0.23/24.14 × 0.20, which is Cp − Cv | 0.00 |
| Vibrational entropy (J/(K mol of atoms)) | supercell, mesh and strain | 23.00 − 23.00 | 0.00 |
| Static bulk modulus (GPa) | supercell, mesh and strain | 143.71 − 143.60 | 0.11 |
| Bulk modulus, quasi-harmonic over volume (GPa) | the fit's range | 138.30 − 136.95 | 1.35 |

A value's bar is the root of the sum of the squares of its changes, and at least one in the last place that is printed.

### The polymorph's values

| At 300 K | Value | Error bar | The bar covers | Spread among orderings |
| --- | --- | --- | --- | --- |
| Volume expansion, first order (10⁻⁶/K) | 22.7 | ±1.2 | supercell, mesh and strain; the two theories | 0.7 |
| Volume expansion, quasi-harmonic over volume (10⁻⁶/K) | 23.7 | ±1.1 | the two theories; the fit's range | 0.2 |
| Grüneisen parameter, αBV/Cv | 1.20 | ±0.06 | supercell, mesh and strain; the two theories | 0.05 |
| Cp (J/(K mol of atoms)) | 20.29 | ±0.02 | supercell, mesh and strain; the expansion's bar | 0.01 |
| Vibrational entropy (J/(K mol of atoms)) | 22.99 | ±0.01 | supercell, mesh and strain | 0.03 |
| Static bulk modulus (GPa) | 142.1 | ±0.1 | supercell, mesh and strain | 2.3 |
| Bulk modulus, quasi-harmonic over volume (GPa) | 135.4 | ±0.8 | the fit's range | 0.9 |
| Cp (J/(g K)) | 0.328 | ±0.001 | supercell, mesh and strain; the expansion's bar | 0.000 |
| Debye temperature of the hot limit, from the mean square frequency (K) | 672 | not calculated | nothing | 0 |

The linear expansion of ordering F3-11 at 300 K, to first order and in 10⁻⁶/K, is:

| Run | Along a | Along b | Along c | Least principal value | Middle | Greatest |
| --- | --- | --- | --- | --- | --- | --- |
| Main | 6.6 | 8.5 | 7.1 | 6.1 | 7.3 | 8.8 |
| Repeated with other settings | 6.5 | 8.6 | 7.0 | 6.5 | 7.0 | 8.9 |

As a test, six supercells were drawn from the harmonic phonons' own distribution of displacements, with zero-point motion. This is the rms force that the harmonic constants miss in them, as a share of the whole, at the first of 100, 300 and 600 K where it passes 40%. The test's supercell is smaller than the phonons', and has harmonic constants of its own. A large share need not shift an element's mean frequency much.

| T (K) | All atoms of ordering F3-11 | O | Mn | Sr | Mo | Eu | Pb |
| --- | --- | --- | --- | --- | --- | --- | --- |
| 300 | 24% | 23% | 43% | 25% | 21% | 27% | 41% |

| T (K) | All atoms of ordering F3-1 | O | Mn | Sr | Mo | Eu | Pb |
| --- | --- | --- | --- | --- | --- | --- | --- |
| 600 | 32% | 31% | 57% | 41% | 27% | 33% | 48% |

| T (K) | All atoms of ordering F3-115 | O | Mn | Sr | Mo | Eu | Pb |
| --- | --- | --- | --- | --- | --- | --- | --- |
| 100 | 18% | 17% | 44% | 20% | 19% | 23% | 27% |

Each error bar is the weighted mean of the orderings' own. No bar covers anharmonicity beyond the quasi-harmonic level or the functional's error. The potential has no spins, so magnetic order, its heat capacity and its coupling to the lattice are left out. For Mn in ordering F3-11 43% of the rms force isn't harmonic at 300 K, so that element's motion is rough from there. For Mn in ordering F3-1 57% of the rms force isn't harmonic at 600 K, so that element's motion is rough from there. For Mn in ordering F3-115 44% of the rms force isn't harmonic at 100 K, so that element's motion is rough from there. No separate long-range electric term is added to the phonons, so the splitting of longitudinal from transverse optical modes is missing at Γ and rough near it. Values above room temperature assume that the phase survives. The electrons' heat capacity is left out.

## Powder patterns and thermal motion of polymorph F3

DFT here is VASP in r²SCAN+rVV10.

The phonons here are calculated in the learned interatomic potential that was used for the structure search.

A powder pattern is how a laboratory would recognise the phase. The lines' places follow from the cell by Bragg's law, λ = 2d sin θ, and their strengths from the structure factor F = Σ f·exp(−2π² g·U·g)·exp(2πi g·r), summed over the atoms. Here g is the reciprocal vector of length 1/d, r an atom's place, U its tensor of mean square displacements, and f its scattering strength. For X-rays f starts at the atomic number and falls with sin θ/λ, and for neutrons it's a fixed length, which doesn't grow with the atomic number. Both come from standard tables for neutral, natural atoms. The wavelength is set to λ = 1.5406 Å (copper Kα₁) throughout.

Polymorph F3 is an ensemble of orderings. Patterns were simulated for ordering F3-11 (P1, 60 atoms), ordering F3-1 (P1, 60 atoms) and ordering F3-115 (P1, 60 atoms), which stand for 58%, 23% and 15% of its weight at 300 K, each for itself and for any uncalculated orderings that are assigned to it. The drawn pattern is their sum with those weights. Each is a periodic ordering, so disorder within a crystal isn't included.

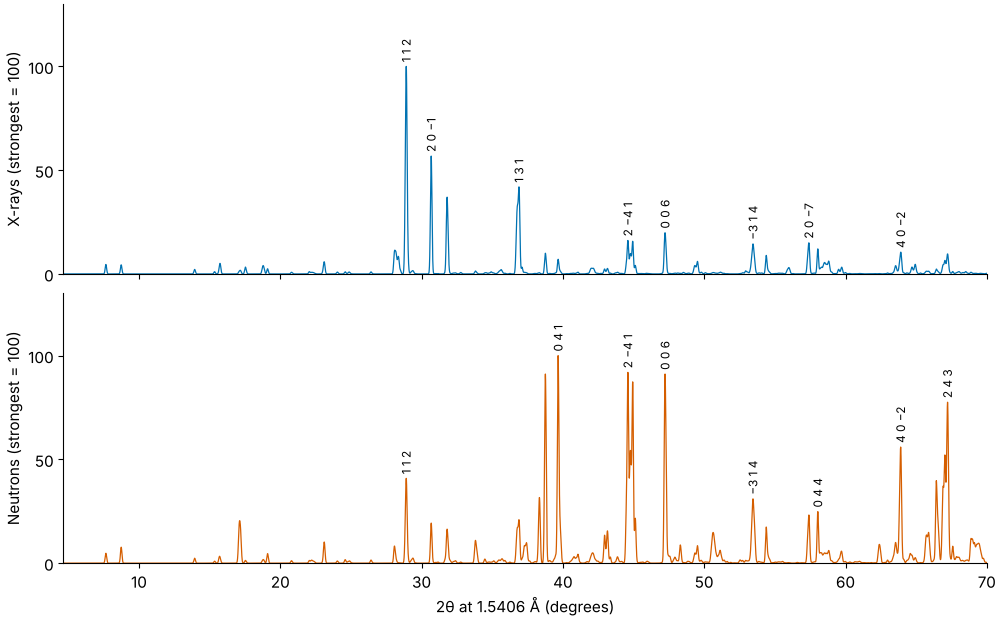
The calculated powder pattern of ordering F3-11, ordering F3-1 and ordering F3-115, added by their weights as separate crystallites, for X-rays (top) and neutrons (bottom). Lines are given a full width of 0.12°, and some strong peaks are labelled, in the conventional cell of ordering F3-11, by the reflection that adds the most at their top.

### Ordering F3-11

DFT's static cell, in P1, has a = 5.803, b = 11.212 and c = 13.113 Å, with α = 115.3°, β = 102.5° and γ = 90.4°. The thermal strain comes from the learned potential's phonons in twelve strained cells. To first order it is the elastic compliance times Σ E·γ/V, where E is a mode's energy with its zero-point part, γ its Grüneisen tensor and V the volume. At 300 K that gives 0.31%, 0.35% and 0.32% along a, b and c. The cell then has a = 5.821, b = 11.251 and c = 13.155 Å, with α = 115.2°, β = 102.5° and γ = 90.4°, which is 1.0% larger in volume. The fractional coordinates are left as DFT's.

#### Thermal motion

An atom of mass m has U = Σ E·e·e*/(m·ω²), averaged over the mesh's wave vectors and summed over the branches, where E is a mode's energy with its zero-point part and e the atom's part of its eigenvector. These come from the learned potential's harmonic phonons, on a mesh of 10×6×4. A finite mesh misses a little of the longest waves' motion. At 300 K the distinct sites have the following, in Å², with B = 8π²U for the mean.

| Element and Wyckoff letter | x | y | z | Least U | Middle | Greatest | Mean U | B |
| --- | --- | --- | --- | --- | --- | --- | --- | --- |
| O a | 0.9946 | 0.2625 | 0.5299 | 0.0042 | 0.0061 | 0.0080 | 0.0061 | 0.48 |
| O a | 0.7985 | 0.0794 | 0.1420 | 0.0042 | 0.0061 | 0.0081 | 0.0061 | 0.48 |
| O a | 0.8424 | 0.5749 | 0.1430 | 0.0043 | 0.0060 | 0.0089 | 0.0064 | 0.50 |
| O a | 0.6943 | 0.4329 | 0.8562 | 0.0042 | 0.0059 | 0.0086 | 0.0062 | 0.49 |
| O a | 0.1391 | 0.6536 | 0.8149 | 0.0042 | 0.0077 | 0.0096 | 0.0071 | 0.56 |
| O a | 0.6997 | 0.1828 | 0.8502 | 0.0040 | 0.0071 | 0.0091 | 0.0067 | 0.53 |
| O a | 0.6563 | 0.6797 | 0.8536 | 0.0041 | 0.0072 | 0.0095 | 0.0069 | 0.55 |
| O a | 0.4858 | 0.4897 | 0.4769 | 0.0041 | 0.0083 | 0.0103 | 0.0076 | 0.60 |
| O a | 0.0280 | 0.8754 | 0.0003 | 0.0033 | 0.0064 | 0.0089 | 0.0062 | 0.49 |
| O a | 0.7842 | 0.7110 | 0.6661 | 0.0034 | 0.0075 | 0.0090 | 0.0066 | 0.52 |
| O a | 0.7902 | 0.9575 | 0.6624 | 0.0036 | 0.0065 | 0.0085 | 0.0062 | 0.49 |
| O a | 0.7818 | 0.7982 | 0.3339 | 0.0039 | 0.0083 | 0.0102 | 0.0074 | 0.59 |
| O a | 0.6583 | 0.9332 | 0.8556 | 0.0042 | 0.0060 | 0.0083 | 0.0061 | 0.48 |
| O a | 0.4680 | 0.7287 | 0.4614 | 0.0044 | 0.0069 | 0.0114 | 0.0076 | 0.60 |
| O a | 0.5056 | 0.2389 | 0.4822 | 0.0042 | 0.0068 | 0.0087 | 0.0066 | 0.52 |
| O a | 0.3515 | 0.0878 | 0.1841 | 0.0042 | 0.0066 | 0.0085 | 0.0064 | 0.51 |
| O a | 0.8458 | 0.3307 | 0.1489 | 0.0040 | 0.0070 | 0.0093 | 0.0068 | 0.54 |
| O a | 0.3084 | 0.8355 | 0.2010 | 0.0047 | 0.0086 | 0.0093 | 0.0075 | 0.59 |
| O a | 0.3584 | 0.3406 | 0.1890 | 0.0041 | 0.0074 | 0.0095 | 0.0070 | 0.55 |
| O a | 0.1713 | 0.1515 | 0.8113 | 0.0040 | 0.0075 | 0.0089 | 0.0068 | 0.54 |
| O a | 0.7405 | 0.5340 | 0.3337 | 0.0033 | 0.0072 | 0.0094 | 0.0066 | 0.52 |
| O a | 0.4651 | 0.3740 | 0.0005 | 0.0033 | 0.0067 | 0.0082 | 0.0061 | 0.48 |
| O a | 0.4358 | 0.6265 | 0.0039 | 0.0036 | 0.0073 | 0.0093 | 0.0067 | 0.53 |
| O a | 0.3728 | 0.4582 | 0.6684 | 0.0033 | 0.0070 | 0.0088 | 0.0064 | 0.50 |
| O a | 0.3389 | 0.5923 | 0.2011 | 0.0043 | 0.0063 | 0.0102 | 0.0069 | 0.55 |
| O a | 0.1353 | 0.3966 | 0.8111 | 0.0042 | 0.0061 | 0.0087 | 0.0063 | 0.50 |
| O a | 0.1719 | 0.9055 | 0.8162 | 0.0042 | 0.0061 | 0.0084 | 0.0062 | 0.49 |
| O a | 0.0295 | 0.7573 | 0.5183 | 0.0044 | 0.0065 | 0.0091 | 0.0067 | 0.53 |
| O a | 0.4594 | 0.9727 | 0.4667 | 0.0045 | 0.0080 | 0.0133 | 0.0086 | 0.68 |
| O a | 0.0113 | 0.5120 | 0.5219 | 0.0043 | 0.0081 | 0.0096 | 0.0073 | 0.58 |
| O a | 0.0033 | 0.0161 | 0.5259 | 0.0041 | 0.0075 | 0.0127 | 0.0081 | 0.64 |
| O a | 0.7916 | 0.8289 | 0.1446 | 0.0042 | 0.0068 | 0.0097 | 0.0069 | 0.54 |
| O a | 0.3955 | 0.2047 | 0.6659 | 0.0033 | 0.0074 | 0.0096 | 0.0067 | 0.53 |
| O a | 0.1040 | 0.0434 | 0.3346 | 0.0033 | 0.0067 | 0.0087 | 0.0062 | 0.49 |
| O a | 0.1273 | 0.2928 | 0.3339 | 0.0032 | 0.0066 | 0.0086 | 0.0062 | 0.49 |
| O a | 0.0527 | 0.1271 | 0.9999 | 0.0032 | 0.0073 | 0.0084 | 0.0063 | 0.50 |
| Mn a | 0.1418 | 0.8495 | 0.3361 | 0.0066 | 0.0131 | 0.0191 | 0.0129 | 1.02 |
| Sr a | 0.5029 | 0.1396 | 0.9979 | 0.0059 | 0.0071 | 0.0087 | 0.0072 | 0.57 |
| Sr a | 0.9872 | 0.6451 | 0.0050 | 0.0059 | 0.0068 | 0.0098 | 0.0075 | 0.59 |
| Mo a | 0.9054 | 0.8093 | 0.8349 | 0.0026 | 0.0032 | 0.0036 | 0.0031 | 0.25 |
| Mo a | 0.7493 | 0.6397 | 0.4983 | 0.0027 | 0.0034 | 0.0041 | 0.0034 | 0.27 |
| Mo a | 0.9209 | 0.0264 | 0.8311 | 0.0027 | 0.0032 | 0.0035 | 0.0031 | 0.24 |
| Mo a | 0.7420 | 0.8540 | 0.4955 | 0.0028 | 0.0034 | 0.0039 | 0.0034 | 0.27 |
| Mo a | 0.5937 | 0.4720 | 0.1667 | 0.0026 | 0.0033 | 0.0036 | 0.0032 | 0.25 |
| Mo a | 0.4257 | 0.3056 | 0.8343 | 0.0026 | 0.0032 | 0.0035 | 0.0031 | 0.25 |
| Mo a | 0.5742 | 0.6906 | 0.1711 | 0.0029 | 0.0033 | 0.0038 | 0.0033 | 0.26 |
| Mo a | 0.4081 | 0.5242 | 0.8349 | 0.0027 | 0.0033 | 0.0035 | 0.0032 | 0.25 |
| Mo a | 0.2423 | 0.1421 | 0.5012 | 0.0026 | 0.0034 | 0.0039 | 0.0033 | 0.26 |
| Mo a | 0.0618 | 0.9747 | 0.1656 | 0.0025 | 0.0034 | 0.0038 | 0.0033 | 0.26 |
| Mo a | 0.2482 | 0.3600 | 0.5015 | 0.0026 | 0.0033 | 0.0037 | 0.0032 | 0.25 |
| Mo a | 0.0874 | 0.1947 | 0.1676 | 0.0026 | 0.0033 | 0.0035 | 0.0031 | 0.25 |
| Eu a | 0.8452 | 0.1928 | 0.6731 | 0.0064 | 0.0072 | 0.0098 | 0.0078 | 0.61 |
| Eu a | 0.1723 | 0.5299 | 0.3331 | 0.0058 | 0.0077 | 0.0091 | 0.0075 | 0.59 |
| Pb a | 0.9963 | 0.3535 | 0.0013 | 0.0059 | 0.0081 | 0.0083 | 0.0075 | 0.59 |
| Pb a | 0.6557 | 0.3095 | 0.3349 | 0.0075 | 0.0090 | 0.0099 | 0.0088 | 0.69 |
| Pb a | 0.4996 | 0.8491 | 0.9979 | 0.0063 | 0.0083 | 0.0085 | 0.0077 | 0.61 |
| Pb a | 0.8350 | 0.4818 | 0.6654 | 0.0065 | 0.0093 | 0.0110 | 0.0089 | 0.71 |
| Pb a | 0.3134 | 0.9705 | 0.6556 | 0.0072 | 0.0093 | 0.0110 | 0.0091 | 0.72 |
| Pb a | 0.6323 | 0.0144 | 0.3275 | 0.0078 | 0.0091 | 0.0099 | 0.0089 | 0.70 |
| Pb a | 0.3196 | 0.6917 | 0.6738 | 0.0077 | 0.0099 | 0.0129 | 0.0102 | 0.80 |

| T (K) | Mean U of O | Mean U of Mn | Mean U of Sr | Mean U of Mo | Mean U of Eu | Mean U of Pb |
| --- | --- | --- | --- | --- | --- | --- |
| 0 | 0.0032 | 0.0027 | 0.0017 | 0.0009 | 0.0013 | 0.0012 |
| 100 | 0.0037 | 0.0049 | 0.0028 | 0.0014 | 0.0028 | 0.0031 |
| 200 | 0.0051 | 0.0088 | 0.0050 | 0.0023 | 0.0052 | 0.0059 |
| 300 | 0.0067 | 0.0129 | 0.0074 | 0.0032 | 0.0077 | 0.0087 |
| 400 | 0.0086 | 0.0171 | 0.0097 | 0.0042 | 0.0102 | 0.0116 |
| 600 | 0.0123 | 0.0255 | 0.0145 | 0.0062 | 0.0152 | 0.0174 |
| 900 | 0.0182 | 0.0382 | 0.0217 | 0.0093 | 0.0227 | 0.0260 |

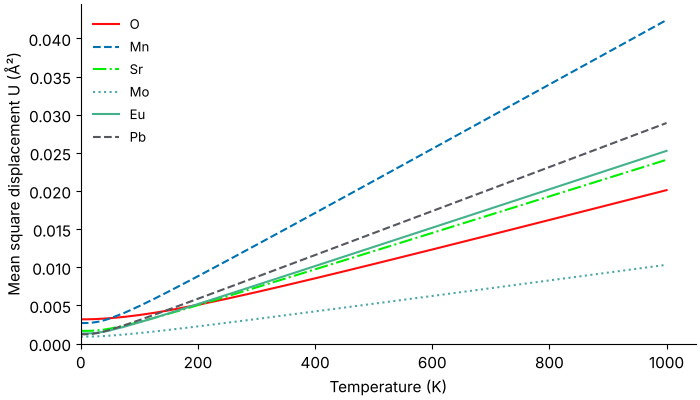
The harmonic mean square displacement along one direction in ordering F3-11, averaged over directions and over each element's atoms. What remains at 0 K is zero-point motion.

#### The strongest X-ray line, worked through

For 2 0 −1, d = 2.9106 Å, so 2θ = 30.69° and sin θ/λ = 0.1718 per Å. Each element's sum is over its atoms in the calculated cell of 60, and holds their phases and thermal factors.

| Element | f (electrons) | Sum, real part | Imaginary part |
| --- | --- | --- | --- |
| O | 6.10 | −14.223 | 1.479 |
| Mn | 19.98 | 0.920 | −0.315 |
| Sr | 31.21 | 1.950 | −0.139 |
| Mo | 34.67 | 11.810 | −0.520 |
| Eu | 53.75 | 1.961 | 0.178 |
| Pb | 71.81 | 6.741 | −0.928 |

Adding f times each sum gives |F| = 994.3 electrons. The line's strength is |F|² times the number of equivalent reflections, 2, times the Lorentz and polarisation factor (1 + cos²2θ)/(sin²θ·cos θ) = 25.8. Neutrons have the same form without the factor 1 + cos²2θ.

#### Lines

From 2θ = 3.1° to 70°, 170 distinct reflections reach 1% of the strongest for X-rays or for neutrons. These are the 150 strongest. Reflections that overlap are listed apart.

| h k l | d (Å) | 2θ (°) | Equivalents | X-ray F (electrons) | X-ray strength (strongest = 100) | Neutron F (fm) | Neutron strength (strongest = 100) |
| --- | --- | --- | --- | --- | --- | --- | --- |
| 0 0 1 | 11.5424 | 7.65 | 2 | 59.7 | 6.3 | 10.4 | 2.9 |
| 0 1 −1 | 10.1158 | 8.73 | 2 | 65.9 | 5.8 | 12.7 | 3.4 |
| 0 1 0 | 10.1118 | 8.74 | 2 | 27.9 | 1.0 | 9.9 | 2.0 |
| 0 1 −2 | 6.3530 | 13.93 | 2 | 52.3 | 1.4 | 9.4 | 0.7 |
| 0 1 1 | 6.3501 | 13.93 | 2 | 58.2 | 1.8 | 9.4 | 0.7 |
| 0 0 2 | 5.7712 | 15.34 | 2 | 61.9 | 1.6 | 9.1 | 0.6 |
| 1 0 −1 | 5.6423 | 15.69 | 2 | 70.3 | 2.0 | 12.3 | 1.0 |
| 0 2 −1 | 5.6255 | 15.74 | 2 | 146.9 | 8.8 | 13.4 | 1.2 |
| 1 −1 0 | 5.1855 | 17.09 | 2 | 78.3 | 2.1 | 44.9 | 11.2 |
| 1 1 −1 | 5.1551 | 17.19 | 2 | 104.4 | 3.7 | 45.1 | 11.1 |
| 0 2 −2 | 5.0579 | 17.52 | 2 | 99.7 | 3.3 | 11.6 | 0.7 |
| 0 2 0 | 5.0559 | 17.53 | 2 | 91.4 | 2.7 | 7.0 | 0.3 |
| 1 −1 1 | 4.7332 | 18.73 | 2 | 73.6 | 1.5 | 6.2 | 0.2 |
| −1 1 1 | 4.7270 | 18.76 | 2 | 112.9 | 3.6 | 12.0 | 0.7 |
| 1 1 0 | 4.7092 | 18.83 | 2 | 102.4 | 3.0 | 12.5 | 0.7 |
| 1 1 −2 | 4.7047 | 18.85 | 2 | 66.8 | 1.3 | 6.3 | 0.2 |
| 1 0 1 | 4.6462 | 19.09 | 2 | 107.6 | 3.2 | 20.8 | 1.9 |
| 1 0 −2 | 4.6387 | 19.12 | 2 | 101.8 | 2.8 | 20.1 | 1.8 |
| 0 0 3 | 3.8475 | 23.10 | 2 | 208.9 | 8.1 | 45.5 | 6.4 |
| 1 0 2 | 3.6203 | 24.57 | 2 | 91.1 | 1.3 | 16.8 | 0.8 |
| 0 2 −4 | 3.1765 | 28.07 | 2 | 299.5 | 11.0 | 41.1 | 3.6 |
| 0 2 2 | 3.1750 | 28.08 | 2 | 263.8 | 8.5 | 36.4 | 2.8 |
| 1 −3 1 | 3.1631 | 28.19 | 2 | 388.4 | 18.3 | 7.5 | 0.1 |
| 1 3 −2 | 3.1424 | 28.38 | 2 | 381.3 | 17.4 | 9.2 | 0.2 |
| 1 −1 3 | 3.0924 | 28.85 | 2 | 671.4 | 52.1 | 64.2 | 8.3 |
| −1 1 3 | 3.0873 | 28.90 | 2 | 701.1 | 56.6 | 68.5 | 9.4 |
| 1 1 2 | 3.0853 | 28.92 | 2 | 700.9 | 56.5 | 67.3 | 9.1 |
| 1 1 −4 | 3.0815 | 28.95 | 2 | 673.5 | 52.0 | 62.9 | 7.9 |
| 2 0 −1 | 2.9106 | 30.69 | 2 | 994.3 | 100.0 | 84.6 | 12.8 |
| 0 4 −2 | 2.8128 | 31.79 | 2 | 880.8 | 72.8 | 86.7 | 12.6 |
| 2 −1 1 | 2.6516 | 33.78 | 2 | 120.2 | 1.2 | 51.6 | 4.0 |
| −2 1 2 | 2.6486 | 33.82 | 2 | 123.6 | 1.3 | 50.7 | 3.8 |
| 2 1 0 | 2.6432 | 33.89 | 2 | 79.8 | 0.5 | 34.6 | 1.8 |
| 2 1 −3 | 2.6407 | 33.92 | 2 | 75.0 | 0.5 | 35.5 | 1.9 |
| 2 −2 0 | 2.5927 | 34.57 | 2 | 129.4 | 1.3 | 8.6 | 0.1 |
| 1 −3 4 | 2.4450 | 36.73 | 2 | 739.8 | 37.5 | 79.2 | 8.0 |
| −1 3 2 | 2.4418 | 36.78 | 2 | 725.4 | 35.9 | 77.7 | 7.7 |
| 1 3 1 | 2.4344 | 36.89 | 2 | 718.4 | 35.0 | 73.4 | 6.8 |
| 1 3 −5 | 2.4332 | 36.91 | 2 | 737.6 | 36.8 | 75.8 | 7.3 |
| 1 −4 3 | 2.4127 | 37.24 | 2 | 100.1 | 0.7 | 47.3 | 2.8 |
| 1 −4 0 | 2.4110 | 37.27 | 2 | 107.3 | 0.8 | 46.9 | 2.7 |
| −2 1 3 | 2.4064 | 37.34 | 2 | 75.4 | 0.4 | 38.5 | 1.8 |
| 1 4 −1 | 2.3998 | 37.45 | 2 | 82.3 | 0.4 | 49.2 | 3.0 |
| 1 4 −4 | 2.3994 | 37.45 | 2 | 74.0 | 0.4 | 49.4 | 3.0 |
| 1 0 4 | 2.3487 | 38.29 | 2 | 81.3 | 0.4 | 99.8 | 11.8 |
| 1 0 −5 | 2.3458 | 38.34 | 2 | 99.5 | 0.6 | 99.9 | 11.8 |
| 2 0 2 | 2.3231 | 38.73 | 2 | 398.1 | 9.7 | 175.7 | 35.9 |
| 2 0 −4 | 2.3193 | 38.80 | 2 | 402.4 | 9.8 | 176.0 | 35.9 |
| 2 3 −2 | 2.2804 | 39.48 | 2 | 124.1 | 0.9 | 47.0 | 2.5 |
| 0 4 −5 | 2.2712 | 39.65 | 2 | 352.8 | 7.2 | 192.7 | 41.4 |
| 0 4 1 | 2.2701 | 39.67 | 2 | 366.4 | 7.8 | 195.8 | 42.7 |
| 2 −3 2 | 2.2112 | 40.77 | 2 | 85.8 | 0.4 | 37.9 | 1.5 |
| −2 3 1 | 2.2092 | 40.81 | 2 | 80.4 | 0.4 | 38.1 | 1.5 |
| 2 3 −1 | 2.1967 | 41.06 | 2 | 148.0 | 1.2 | 45.8 | 2.2 |
| 2 3 −4 | 2.1955 | 41.08 | 2 | 151.2 | 1.2 | 48.8 | 2.5 |
| 2 −2 3 | 2.1518 | 41.95 | 2 | 268.3 | 3.7 | 40.7 | 1.7 |
| −2 2 3 | 2.1484 | 42.02 | 2 | 237.3 | 2.9 | 35.6 | 1.3 |
| 2 2 1 | 2.1427 | 42.14 | 2 | 227.3 | 2.6 | 36.4 | 1.3 |
| 2 2 −5 | 2.1401 | 42.19 | 2 | 261.4 | 3.4 | 41.6 | 1.7 |
| 1 −5 2 | 2.1040 | 42.95 | 2 | 328.2 | 5.2 | 108.2 | 11.3 |
| 1 5 −3 | 2.0938 | 43.17 | 2 | 335.3 | 5.4 | 113.0 | 12.2 |
| 2 −4 1 | 2.0300 | 44.60 | 2 | 996.5 | 44.1 | 332.3 | 100.0 |
| 2 4 −3 | 2.0154 | 44.94 | 2 | 991.7 | 42.9 | 327.2 | 95.7 |
| 0 0 6 | 1.9237 | 47.21 | 2 | 1053.7 | 43.4 | 313.7 | 80.8 |
| −3 1 1 | 1.9145 | 47.45 | 2 | 54.5 | 0.1 | 48.0 | 1.9 |
| 3 1 −2 | 1.9099 | 47.57 | 2 | 99.3 | 0.4 | 58.4 | 2.8 |
| 3 0 0 | 1.8823 | 48.31 | 2 | 77.2 | 0.2 | 61.7 | 3.0 |
| 3 0 −3 | 1.8808 | 48.36 | 2 | 72.2 | 0.2 | 60.3 | 2.9 |
| 0 6 −3 | 1.8752 | 48.51 | 2 | 217.3 | 1.7 | 17.2 | 0.2 |
| 1 −5 5 | 1.8468 | 49.30 | 2 | 378.7 | 5.1 | 55.3 | 2.3 |
| −1 5 1 | 1.8452 | 49.35 | 2 | 409.6 | 5.9 | 60.6 | 2.8 |
| 1 5 0 | 1.8392 | 49.52 | 2 | 408.6 | 5.9 | 65.1 | 3.2 |
| 1 5 −6 | 1.8390 | 49.53 | 2 | 379.7 | 5.1 | 61.4 | 2.9 |
| 1 −4 6 | 1.8058 | 50.50 | 2 | 90.3 | 0.3 | 65.3 | 3.1 |
| 1 −1 6 | 1.8046 | 50.53 | 2 | 41.5 | 0.1 | 55.2 | 2.2 |
| −1 4 3 | 1.8037 | 50.56 | 2 | 89.0 | 0.3 | 64.2 | 3.0 |
| 1 1 5 | 1.8031 | 50.58 | 2 | 110.5 | 0.4 | 49.9 | 1.8 |
| −1 1 6 | 1.8026 | 50.60 | 2 | 86.0 | 0.2 | 45.9 | 1.5 |
| 1 1 −7 | 1.8016 | 50.63 | 2 | 78.2 | 0.2 | 54.0 | 2.1 |
| 1 4 2 | 1.7999 | 50.68 | 2 | 119.3 | 0.5 | 61.5 | 2.8 |
| 1 4 −7 | 1.7993 | 50.69 | 2 | 103.2 | 0.4 | 59.3 | 2.6 |
| 2 −4 4 | 1.7965 | 50.78 | 2 | 112.0 | 0.4 | 62.4 | 2.8 |
| −2 4 2 | 1.7943 | 50.85 | 2 | 128.6 | 0.5 | 60.5 | 2.7 |
| 2 4 0 | 1.7859 | 51.10 | 2 | 134.5 | 0.6 | 61.7 | 2.7 |
| 2 4 −6 | 1.7847 | 51.14 | 2 | 126.4 | 0.5 | 61.9 | 2.8 |
| 3 −3 0 | 1.7285 | 52.93 | 2 | 358.6 | 3.9 | 39.4 | 1.1 |
| 3 3 −3 | 1.7184 | 53.27 | 2 | 345.8 | 3.5 | 34.7 | 0.8 |
| 2 −3 5 | 1.7169 | 53.32 | 2 | 90.9 | 0.2 | 49.0 | 1.6 |
| 3 −1 2 | 1.7152 | 53.37 | 2 | 574.7 | 9.8 | 108.4 | 7.9 |
| −2 3 4 | 1.7141 | 53.41 | 2 | 76.9 | 0.2 | 47.8 | 1.5 |
| −3 1 4 | 1.7128 | 53.45 | 2 | 601.7 | 10.7 | 112.5 | 8.5 |
| 3 1 1 | 1.7118 | 53.49 | 2 | 602.1 | 10.7 | 111.0 | 8.2 |
| 2 3 2 | 1.7097 | 53.56 | 2 | 146.0 | 0.6 | 58.9 | 2.3 |
| 3 1 −5 | 1.7096 | 53.56 | 2 | 582.9 | 10.0 | 108.8 | 7.9 |
| 2 3 −7 | 1.7080 | 53.62 | 2 | 135.5 | 0.5 | 54.9 | 2.0 |
| 0 6 −6 | 1.6860 | 54.37 | 2 | 591.6 | 9.9 | 107.5 | 7.5 |
| 0 6 0 | 1.6853 | 54.40 | 2 | 563.6 | 9.0 | 103.1 | 6.9 |
| 1 −3 7 | 1.6446 | 55.86 | 2 | 321.3 | 2.8 | 8.4 | 0.0 |
| −1 3 5 | 1.6427 | 55.93 | 2 | 292.1 | 2.3 | 14.2 | 0.1 |
| 1 3 4 | 1.6411 | 55.99 | 2 | 288.1 | 2.2 | 11.4 | 0.1 |
| 1 3 −8 | 1.6403 | 56.02 | 2 | 323.7 | 2.8 | 9.3 | 0.1 |
| 2 0 5 | 1.6061 | 57.32 | 2 | 825.4 | 17.1 | 130.5 | 10.2 |
| 2 0 −7 | 1.6036 | 57.42 | 2 | 832.6 | 17.4 | 131.8 | 10.4 |
| 0 4 −8 | 1.5882 | 58.02 | 2 | 730.1 | 13.0 | 132.6 | 10.3 |
| 0 4 4 | 1.5875 | 58.05 | 2 | 751.5 | 13.8 | 135.7 | 10.8 |
| 3 −3 3 | 1.5777 | 58.45 | 2 | 606.7 | 8.9 | 73.7 | 3.2 |
| −3 3 3 | 1.5757 | 58.53 | 2 | 597.4 | 8.6 | 71.9 | 3.0 |
| 3 3 0 | 1.5697 | 58.78 | 2 | 593.6 | 8.4 | 73.9 | 3.1 |
| 3 3 −6 | 1.5682 | 58.84 | 2 | 612.8 | 8.9 | 76.6 | 3.4 |
| 1 −7 3 | 1.5522 | 59.51 | 2 | 463.9 | 5.0 | 43.5 | 1.1 |
| 2 3 −8 | 1.5468 | 59.73 | 2 | 120.5 | 0.3 | 53.2 | 1.6 |
| 1 7 −4 | 1.5465 | 59.75 | 2 | 457.8 | 4.8 | 42.3 | 1.0 |
| 1 0 7 | 1.4885 | 62.33 | 2 | 120.5 | 0.3 | 96.3 | 4.9 |
| 1 0 −8 | 1.4872 | 62.39 | 2 | 99.6 | 0.2 | 93.9 | 4.6 |
| 3 −5 1 | 1.4748 | 62.98 | 2 | 233.1 | 1.1 | 53.9 | 1.5 |
| 3 5 −4 | 1.4643 | 63.48 | 2 | 236.8 | 1.1 | 52.4 | 1.4 |
| 2 −6 5 | 1.4635 | 63.52 | 2 | 538.6 | 5.8 | 100.5 | 5.2 |
| −2 6 1 | 1.4621 | 63.58 | 2 | 516.2 | 5.3 | 98.5 | 5.0 |
| 4 0 −2 | 1.4553 | 63.92 | 2 | 874.4 | 15.1 | 285.8 | 41.5 |
| 2 6 −1 | 1.4548 | 63.94 | 2 | 515.0 | 5.2 | 101.8 | 5.3 |
| 2 6 −7 | 1.4543 | 63.96 | 2 | 542.3 | 5.8 | 104.9 | 5.6 |
| −4 1 1 | 1.4419 | 64.58 | 2 | 130.1 | 0.3 | 63.0 | 2.0 |
| 1 −7 6 | 1.4399 | 64.68 | 2 | 482.2 | 4.5 | 45.3 | 1.0 |
| 1 −7 0 | 1.4390 | 64.73 | 2 | 480.9 | 4.4 | 44.8 | 1.0 |
| 1 7 −7 | 1.4349 | 64.94 | 2 | 481.6 | 4.4 | 43.1 | 0.9 |
| 1 7 −1 | 1.4349 | 64.94 | 2 | 477.1 | 4.3 | 43.7 | 0.9 |
| 1 −5 8 | 1.4205 | 65.68 | 2 | 290.9 | 1.6 | 109.1 | 5.8 |
| 4 −1 0 | 1.4203 | 65.69 | 2 | 125.9 | 0.3 | 55.8 | 1.5 |
| −4 1 3 | 1.4194 | 65.74 | 2 | 137.8 | 0.4 | 60.5 | 1.8 |
| −1 5 4 | 1.4190 | 65.76 | 2 | 242.6 | 1.1 | 100.8 | 5.0 |
| 1 5 3 | 1.4167 | 65.88 | 2 | 244.7 | 1.1 | 102.4 | 5.1 |
| 1 5 −9 | 1.4165 | 65.89 | 2 | 292.7 | 1.6 | 112.0 | 6.1 |
| 0 8 −4 | 1.4064 | 66.42 | 2 | 573.4 | 6.0 | 292.4 | 41.1 |
| 2 −4 7 | 1.3974 | 66.90 | 2 | 750.9 | 10.1 | 267.4 | 34.0 |
| −2 4 5 | 1.3953 | 67.02 | 2 | 778.1 | 10.8 | 273.0 | 35.4 |
| 2 4 3 | 1.3921 | 67.19 | 2 | 770.0 | 10.5 | 269.7 | 34.4 |
| 2 4 −9 | 1.3910 | 67.25 | 2 | 753.9 | 10.0 | 264.6 | 33.1 |
| 3 −5 4 | 1.3778 | 67.98 | 2 | 322.8 | 1.8 | 48.0 | 1.1 |
| −3 5 2 | 1.3763 | 68.07 | 2 | 349.5 | 2.1 | 52.1 | 1.3 |
| 3 5 −1 | 1.3690 | 68.48 | 2 | 333.4 | 1.9 | 41.2 | 0.8 |
| 3 5 −7 | 1.3681 | 68.53 | 2 | 307.6 | 1.6 | 36.5 | 0.6 |
| 4 0 1 | 1.3620 | 68.89 | 2 | 137.0 | 0.3 | 88.8 | 3.6 |
| 4 0 −5 | 1.3604 | 68.97 | 2 | 142.0 | 0.3 | 86.6 | 3.4 |
| 3 −4 5 | 1.3602 | 68.99 | 2 | 59.1 | 0.1 | 109.7 | 5.5 |
| −3 4 4 | 1.3581 | 69.11 | 2 | 74.4 | 0.1 | 108.3 | 5.3 |
| 3 1 −8 | 1.3543 | 69.33 | 2 | 66.2 | 0.1 | 53.9 | 1.3 |
| 3 4 1 | 1.3532 | 69.39 | 2 | 38.7 | 0.0 | 110.7 | 5.6 |
| 2 −1 7 | 1.3522 | 69.45 | 2 | 74.2 | 0.1 | 55.0 | 1.4 |
| 3 4 −8 | 1.3519 | 69.47 | 2 | 36.8 | 0.0 | 107.5 | 5.2 |
| −2 1 8 | 1.3502 | 69.57 | 2 | 81.7 | 0.1 | 52.9 | 1.3 |

### Ordering F3-1

DFT's static cell, in P1, has a = 5.809, b = 11.197 and c = 13.086 Å, with α = 64.9°, β = 77.2° and γ = 89.9°. The thermal strain comes from the learned potential's phonons in twelve strained cells. To first order it is the elastic compliance times Σ E·γ/V, where E is a mode's energy with its zero-point part, γ its Grüneisen tensor and V the volume. At 300 K that gives 0.31%, 0.35% and 0.40% along a, b and c. The cell then has a = 5.827, b = 11.237 and c = 13.138 Å, with α = 64.8°, β = 77.2° and γ = 89.9°, which is 1.0% larger in volume. The fractional coordinates are left as DFT's.

#### Thermal motion

An atom of mass m has U = Σ E·e·e*/(m·ω²), averaged over the mesh's wave vectors and summed over the branches, where E is a mode's energy with its zero-point part and e the atom's part of its eigenvector. These come from the learned potential's harmonic phonons, on a mesh of 10×6×4. A finite mesh misses a little of the longest waves' motion. At 300 K the distinct sites have the following, in Å², with B = 8π²U for the mean.

| Element and Wyckoff letter | x | y | z | Least U | Middle | Greatest | Mean U | B |
| --- | --- | --- | --- | --- | --- | --- | --- | --- |
| O a | 0.5286 | 0.2542 | 0.4815 | 0.0042 | 0.0063 | 0.0088 | 0.0064 | 0.51 |
| O a | 0.3291 | 0.0563 | 0.8692 | 0.0043 | 0.0063 | 0.0100 | 0.0069 | 0.54 |
| O a | 0.3103 | 0.5615 | 0.8569 | 0.0041 | 0.0062 | 0.0084 | 0.0062 | 0.49 |
| O a | 0.1665 | 0.4237 | 0.1406 | 0.0041 | 0.0061 | 0.0081 | 0.0061 | 0.48 |
| O a | 0.6469 | 0.6579 | 0.1890 | 0.0042 | 0.0080 | 0.0094 | 0.0072 | 0.57 |
| O a | 0.2170 | 0.1694 | 0.1338 | 0.0044 | 0.0080 | 0.0107 | 0.0077 | 0.61 |
| O a | 0.1714 | 0.6785 | 0.1424 | 0.0041 | 0.0076 | 0.0102 | 0.0073 | 0.58 |
| O a | 0.0044 | 0.4887 | 0.5254 | 0.0041 | 0.0074 | 0.0096 | 0.0070 | 0.55 |
| O a | 0.9174 | 0.8677 | 0.9997 | 0.0033 | 0.0071 | 0.0089 | 0.0064 | 0.51 |
| O a | 0.8821 | 0.7101 | 0.3322 | 0.0033 | 0.0071 | 0.0091 | 0.0065 | 0.51 |
| O a | 0.8812 | 0.9579 | 0.3293 | 0.0036 | 0.0071 | 0.0088 | 0.0065 | 0.51 |
| O a | 0.6080 | 0.7910 | 0.6661 | 0.0033 | 0.0072 | 0.0084 | 0.0063 | 0.50 |
| O a | 0.1970 | 0.9314 | 0.1293 | 0.0044 | 0.0061 | 0.0100 | 0.0068 | 0.54 |
| O a | 0.0063 | 0.7430 | 0.5230 | 0.0042 | 0.0058 | 0.0083 | 0.0061 | 0.48 |
| O a | 0.9722 | 0.2432 | 0.5286 | 0.0042 | 0.0059 | 0.0081 | 0.0061 | 0.48 |
| O a | 0.8315 | 0.1071 | 0.8035 | 0.0043 | 0.0061 | 0.0092 | 0.0065 | 0.51 |
| O a | 0.3701 | 0.2997 | 0.8643 | 0.0044 | 0.0077 | 0.0094 | 0.0072 | 0.57 |
| O a | 0.8157 | 0.8509 | 0.8136 | 0.0040 | 0.0070 | 0.0093 | 0.0068 | 0.53 |
| O a | 0.8818 | 0.3539 | 0.8083 | 0.0041 | 0.0070 | 0.0094 | 0.0068 | 0.54 |
| O a | 0.6703 | 0.1594 | 0.1900 | 0.0042 | 0.0079 | 0.0103 | 0.0075 | 0.59 |
| O a | 0.6349 | 0.5383 | 0.6674 | 0.0033 | 0.0064 | 0.0086 | 0.0061 | 0.48 |
| O a | 0.5770 | 0.3729 | 0.0002 | 0.0032 | 0.0068 | 0.0082 | 0.0061 | 0.48 |
| O a | 0.5389 | 0.6285 | 0.9994 | 0.0032 | 0.0068 | 0.0085 | 0.0062 | 0.49 |
| O a | 0.2913 | 0.4562 | 0.3348 | 0.0033 | 0.0066 | 0.0086 | 0.0062 | 0.49 |
| O a | 0.8658 | 0.6034 | 0.8096 | 0.0042 | 0.0060 | 0.0083 | 0.0062 | 0.49 |
| O a | 0.6749 | 0.4101 | 0.1862 | 0.0042 | 0.0064 | 0.0084 | 0.0063 | 0.50 |
| O a | 0.6359 | 0.9076 | 0.1859 | 0.0043 | 0.0065 | 0.0092 | 0.0067 | 0.53 |
| O a | 0.4954 | 0.7548 | 0.4811 | 0.0041 | 0.0062 | 0.0085 | 0.0063 | 0.50 |
| O a | 0.9708 | 0.9959 | 0.5191 | 0.0040 | 0.0075 | 0.0093 | 0.0069 | 0.55 |
| O a | 0.5280 | 0.5051 | 0.4800 | 0.0041 | 0.0083 | 0.0094 | 0.0072 | 0.57 |
| O a | 0.4971 | 0.0064 | 0.4781 | 0.0041 | 0.0081 | 0.0095 | 0.0072 | 0.57 |
| O a | 0.3006 | 0.8178 | 0.8542 | 0.0042 | 0.0070 | 0.0093 | 0.0068 | 0.54 |
| O a | 0.2884 | 0.2109 | 0.3321 | 0.0033 | 0.0067 | 0.0090 | 0.0063 | 0.50 |
| O a | 0.2033 | 0.0392 | 0.6670 | 0.0033 | 0.0068 | 0.0085 | 0.0062 | 0.49 |
| O a | 0.2472 | 0.2920 | 0.6704 | 0.0035 | 0.0072 | 0.0089 | 0.0066 | 0.52 |
| O a | 0.8901 | 0.1340 | 0.9987 | 0.0039 | 0.0075 | 0.0098 | 0.0071 | 0.56 |
| Mn a | 0.5205 | 0.1780 | 0.0026 | 0.0065 | 0.0114 | 0.0137 | 0.0105 | 0.83 |
| Sr a | 0.0174 | 0.3562 | 0.9995 | 0.0055 | 0.0071 | 0.0084 | 0.0070 | 0.55 |
| Sr a | 0.1614 | 0.8105 | 0.6635 | 0.0061 | 0.0069 | 0.0091 | 0.0074 | 0.58 |
| Mo a | 0.9140 | 0.8079 | 0.1663 | 0.0026 | 0.0033 | 0.0039 | 0.0033 | 0.26 |
| Mo a | 0.7601 | 0.6396 | 0.5001 | 0.0026 | 0.0032 | 0.0036 | 0.0031 | 0.25 |
| Mo a | 0.9260 | 0.0263 | 0.1617 | 0.0028 | 0.0033 | 0.0038 | 0.0033 | 0.26 |
| Mo a | 0.7470 | 0.8601 | 0.4975 | 0.0028 | 0.0032 | 0.0035 | 0.0032 | 0.25 |
| Mo a | 0.6019 | 0.4738 | 0.8326 | 0.0025 | 0.0034 | 0.0036 | 0.0031 | 0.25 |
| Mo a | 0.4239 | 0.3071 | 0.1675 | 0.0026 | 0.0034 | 0.0038 | 0.0032 | 0.26 |
| Mo a | 0.5753 | 0.6922 | 0.8332 | 0.0025 | 0.0033 | 0.0034 | 0.0031 | 0.24 |
| Mo a | 0.4122 | 0.5262 | 0.1665 | 0.0025 | 0.0033 | 0.0036 | 0.0031 | 0.25 |
| Mo a | 0.2428 | 0.1396 | 0.5004 | 0.0026 | 0.0032 | 0.0036 | 0.0031 | 0.25 |
| Mo a | 0.0729 | 0.9755 | 0.8319 | 0.0025 | 0.0033 | 0.0037 | 0.0032 | 0.25 |
| Mo a | 0.2577 | 0.3573 | 0.5017 | 0.0028 | 0.0032 | 0.0035 | 0.0031 | 0.25 |
| Mo a | 0.0989 | 0.1879 | 0.8379 | 0.0028 | 0.0033 | 0.0037 | 0.0033 | 0.26 |
| Eu a | 0.6821 | 0.3088 | 0.6735 | 0.0061 | 0.0067 | 0.0097 | 0.0075 | 0.59 |
| Eu a | 0.4907 | 0.8617 | 0.0003 | 0.0055 | 0.0076 | 0.0090 | 0.0073 | 0.58 |
| Pb a | 0.8269 | 0.4782 | 0.3281 | 0.0076 | 0.0100 | 0.0129 | 0.0102 | 0.80 |
| Pb a | 0.8162 | 0.1828 | 0.3420 | 0.0076 | 0.0098 | 0.0110 | 0.0094 | 0.75 |
| Pb a | 0.3527 | 0.9833 | 0.3187 | 0.0073 | 0.0091 | 0.0155 | 0.0106 | 0.84 |
| Pb a | 0.6716 | 0.0203 | 0.6651 | 0.0061 | 0.0081 | 0.0087 | 0.0076 | 0.60 |
| Pb a | 0.0027 | 0.6493 | 0.9989 | 0.0058 | 0.0080 | 0.0089 | 0.0076 | 0.60 |
| Pb a | 0.3472 | 0.6846 | 0.3407 | 0.0073 | 0.0095 | 0.0121 | 0.0096 | 0.76 |
| Pb a | 0.1701 | 0.5206 | 0.6645 | 0.0062 | 0.0079 | 0.0085 | 0.0075 | 0.59 |

| T (K) | Mean U of O | Mean U of Mn | Mean U of Sr | Mean U of Mo | Mean U of Eu | Mean U of Pb |
| --- | --- | --- | --- | --- | --- | --- |
| 0 | 0.0032 | 0.0025 | 0.0016 | 0.0009 | 0.0013 | 0.0012 |
| 100 | 0.0037 | 0.0041 | 0.0028 | 0.0014 | 0.0027 | 0.0032 |
| 200 | 0.0050 | 0.0072 | 0.0049 | 0.0022 | 0.0050 | 0.0060 |
| 300 | 0.0066 | 0.0105 | 0.0072 | 0.0032 | 0.0074 | 0.0089 |
| 400 | 0.0084 | 0.0139 | 0.0095 | 0.0042 | 0.0098 | 0.0119 |
| 600 | 0.0121 | 0.0207 | 0.0141 | 0.0062 | 0.0147 | 0.0178 |
| 900 | 0.0178 | 0.0310 | 0.0211 | 0.0092 | 0.0220 | 0.0267 |

#### The strongest X-ray line, worked through

For 2 0 1, d = 2.9137 Å, so 2θ = 30.66° and sin θ/λ = 0.1716 per Å. Each element's sum is over its atoms in the calculated cell of 60, and holds their phases and thermal factors.

| Element | f (electrons) | Sum, real part | Imaginary part |
| --- | --- | --- | --- |
| O | 6.11 | −14.401 | −1.202 |
| Mn | 19.99 | 0.941 | 0.264 |
| Sr | 31.22 | 1.943 | 0.127 |
| Mo | 34.68 | 11.804 | 0.385 |
| Eu | 53.76 | 1.937 | 0.118 |
| Pb | 71.83 | 6.813 | 0.199 |

Adding f times each sum gives |F| = 995.0 electrons. The line's strength is |F|² times the number of equivalent reflections, 2, times the Lorentz and polarisation factor (1 + cos²2θ)/(sin²θ·cos θ) = 25.8. Neutrons have the same form without the factor 1 + cos²2θ.

#### Lines

From 2θ = 3.1° to 70°, 180 distinct reflections reach 1% of the strongest for X-rays or for neutrons. These are the 150 strongest. Reflections that overlap are listed apart.

| h k l | d (Å) | 2θ (°) | Equivalents | X-ray F (electrons) | X-ray strength (strongest = 100) | Neutron F (fm) | Neutron strength (strongest = 100) |
| --- | --- | --- | --- | --- | --- | --- | --- |
| 0 0 1 | 11.5271 | 7.66 | 2 | 97.9 | 16.7 | 13.6 | 5.1 |
| 0 1 0 | 10.1112 | 8.74 | 2 | 42.8 | 2.4 | 11.5 | 2.8 |
| 0 1 1 | 10.0903 | 8.76 | 2 | 61.4 | 5.0 | 11.4 | 2.8 |
| 0 1 −1 | 6.3510 | 13.93 | 2 | 86.5 | 3.9 | 12.6 | 1.3 |
| 0 1 2 | 6.3354 | 13.97 | 2 | 82.7 | 3.5 | 12.0 | 1.2 |
| 0 0 2 | 5.7635 | 15.36 | 2 | 93.9 | 3.8 | 12.0 | 1.0 |
| 0 2 1 | 5.6183 | 15.76 | 2 | 116.8 | 5.5 | 12.6 | 1.1 |
| 1 1 1 | 5.1764 | 17.12 | 2 | 55.0 | 1.0 | 45.2 | 11.5 |
| 1 −1 0 | 5.1699 | 17.14 | 2 | 68.9 | 1.6 | 43.6 | 10.6 |
| 0 2 0 | 5.0556 | 17.53 | 2 | 92.7 | 2.8 | 9.3 | 0.5 |
| 1 1 2 | 4.7192 | 18.79 | 2 | 134.2 | 5.1 | 11.2 | 0.6 |
| −1 1 1 | 4.7158 | 18.80 | 2 | 129.3 | 4.7 | 10.3 | 0.5 |
| 1 0 −1 | 4.6444 | 19.09 | 2 | 74.4 | 1.5 | 17.7 | 1.4 |
| 1 1 −1 | 3.8543 | 23.06 | 2 | 92.4 | 1.6 | 9.3 | 0.3 |
| 1 −1 2 | 3.8500 | 23.08 | 2 | 95.6 | 1.7 | 11.6 | 0.4 |
| 0 0 3 | 3.8424 | 23.13 | 2 | 207.4 | 7.9 | 44.9 | 6.3 |
| 1 −2 1 | 3.5793 | 24.86 | 2 | 106.7 | 1.8 | 13.0 | 0.5 |
| 1 2 3 | 3.5780 | 24.86 | 2 | 97.3 | 1.5 | 12.9 | 0.5 |
| −1 2 2 | 3.5747 | 24.89 | 2 | 104.3 | 1.7 | 12.9 | 0.5 |
| 0 2 −2 | 3.1755 | 28.08 | 2 | 304.4 | 11.3 | 43.7 | 4.1 |
| 0 2 4 | 3.1677 | 28.15 | 2 | 231.4 | 6.5 | 33.8 | 2.5 |
| 1 3 2 | 3.1530 | 28.28 | 2 | 385.2 | 17.8 | 7.2 | 0.1 |
| −1 3 1 | 3.1486 | 28.32 | 2 | 383.9 | 17.6 | 7.6 | 0.1 |
| 1 1 −2 | 3.0877 | 28.89 | 2 | 649.4 | 48.4 | 61.7 | 7.8 |
| 1 −1 3 | 3.0850 | 28.92 | 2 | 659.3 | 49.8 | 62.2 | 7.9 |
| 1 1 4 | 3.0828 | 28.94 | 2 | 708.4 | 57.4 | 70.2 | 10.0 |
| −1 1 3 | 3.0827 | 28.94 | 2 | 720.1 | 59.3 | 71.2 | 10.3 |
| 1 2 4 | 3.0385 | 29.37 | 2 | 114.3 | 1.4 | 14.6 | 0.4 |
| 2 0 1 | 2.9137 | 30.66 | 2 | 995.0 | 100.0 | 83.9 | 12.9 |
| 0 4 2 | 2.8092 | 31.83 | 2 | 884.9 | 73.0 | 87.4 | 13.0 |
| 0 4 3 | 2.7276 | 32.81 | 2 | 152.9 | 2.0 | 17.1 | 0.5 |
| 2 1 0 | 2.6496 | 33.80 | 2 | 155.4 | 2.0 | 53.5 | 4.3 |
| 2 1 3 | 2.6476 | 33.83 | 2 | 153.3 | 1.9 | 53.0 | 4.3 |
| 2 −1 2 | 2.6470 | 33.84 | 2 | 21.9 | 0.0 | 30.5 | 1.4 |
| −2 1 1 | 2.6467 | 33.84 | 2 | 26.8 | 0.1 | 30.6 | 1.4 |
| 1 1 5 | 2.5161 | 35.65 | 2 | 151.6 | 1.7 | 11.7 | 0.2 |
| 1 3 −1 | 2.4404 | 36.80 | 2 | 747.3 | 37.9 | 79.6 | 8.2 |
| 1 −3 2 | 2.4377 | 36.84 | 2 | 740.2 | 37.1 | 75.0 | 7.3 |
| 1 3 5 | 2.4345 | 36.89 | 2 | 714.5 | 34.5 | 76.1 | 7.5 |
| −1 3 4 | 2.4331 | 36.91 | 2 | 707.2 | 33.7 | 70.1 | 6.4 |
| 1 4 1 | 2.4067 | 37.33 | 2 | 53.6 | 0.2 | 42.4 | 2.3 |
| 2 1 4 | 2.4054 | 37.35 | 2 | 58.9 | 0.2 | 38.5 | 1.9 |
| 1 −4 0 | 2.4038 | 37.38 | 2 | 72.4 | 0.3 | 57.7 | 4.2 |
| 1 4 4 | 2.4030 | 37.39 | 2 | 55.6 | 0.2 | 41.7 | 2.2 |
| −1 4 3 | 2.4007 | 37.43 | 2 | 71.5 | 0.3 | 57.8 | 4.2 |
| 1 0 −4 | 2.3454 | 38.35 | 2 | 73.0 | 0.3 | 104.3 | 13.1 |
| 1 0 5 | 2.3446 | 38.36 | 2 | 87.3 | 0.5 | 104.3 | 13.1 |
| 2 0 −2 | 2.3222 | 38.75 | 2 | 396.6 | 9.5 | 172.6 | 35.3 |
| 2 0 4 | 2.3211 | 38.76 | 2 | 396.7 | 9.5 | 172.6 | 35.3 |
| 2 −3 0 | 2.2870 | 39.37 | 2 | 84.7 | 0.4 | 42.4 | 2.1 |
| −2 3 1 | 2.2865 | 39.38 | 2 | 67.2 | 0.3 | 46.4 | 2.5 |
| 0 4 −1 | 2.2706 | 39.66 | 2 | 342.3 | 6.7 | 189.5 | 40.8 |
| 0 4 5 | 2.2649 | 39.77 | 2 | 372.8 | 8.0 | 195.5 | 43.2 |
| 2 3 1 | 2.2060 | 40.88 | 2 | 67.0 | 0.2 | 39.4 | 1.7 |
| 2 3 4 | 2.2035 | 40.92 | 2 | 58.5 | 0.2 | 39.2 | 1.7 |
| 2 −3 1 | 2.2025 | 40.94 | 2 | 134.4 | 1.0 | 46.5 | 2.3 |
| −2 3 2 | 2.2010 | 40.97 | 2 | 138.3 | 1.0 | 45.3 | 2.2 |
| 2 2 −1 | 2.1483 | 42.02 | 2 | 277.1 | 3.9 | 41.9 | 1.8 |
| 2 −2 3 | 2.1455 | 42.08 | 2 | 260.4 | 3.4 | 43.9 | 2.0 |
| 2 2 5 | 2.1450 | 42.09 | 2 | 212.1 | 2.3 | 32.8 | 1.1 |
| −2 2 3 | 2.1440 | 42.11 | 2 | 195.1 | 1.9 | 33.6 | 1.2 |
| 1 5 3 | 2.0979 | 43.08 | 2 | 321.7 | 5.0 | 109.0 | 11.7 |
| −1 5 2 | 2.0957 | 43.13 | 2 | 314.2 | 4.7 | 110.8 | 12.0 |
| 2 4 3 | 2.0239 | 44.74 | 2 | 992.0 | 43.2 | 330.0 | 100.0 |
| −2 4 1 | 2.0208 | 44.81 | 2 | 999.7 | 43.8 | 324.1 | 96.2 |
| 0 0 6 | 1.9212 | 47.28 | 2 | 1042.8 | 42.2 | 309.3 | 79.9 |
| 3 1 2 | 1.9146 | 47.45 | 2 | 48.6 | 0.1 | 46.0 | 1.8 |
| 3 −1 1 | 1.9136 | 47.47 | 2 | 71.1 | 0.2 | 53.2 | 2.3 |
| 2 1 −3 | 1.8976 | 47.90 | 2 | 125.9 | 0.6 | 41.8 | 1.4 |
| 2 1 6 | 1.8955 | 47.96 | 2 | 127.5 | 0.6 | 41.7 | 1.4 |
| 3 0 0 | 1.8835 | 48.28 | 2 | 51.5 | 0.1 | 66.5 | 3.6 |
| 3 0 3 | 1.8830 | 48.29 | 2 | 47.7 | 0.1 | 63.8 | 3.3 |
| 0 6 3 | 1.8728 | 48.57 | 2 | 211.7 | 1.6 | 19.1 | 0.3 |
| 1 5 0 | 1.8434 | 49.40 | 2 | 355.9 | 4.4 | 55.1 | 2.4 |
| 1 −5 1 | 1.8416 | 49.45 | 2 | 364.3 | 4.6 | 58.0 | 2.6 |
| 1 5 6 | 1.8393 | 49.52 | 2 | 419.9 | 6.2 | 65.1 | 3.3 |
| −1 5 5 | 1.8381 | 49.55 | 2 | 428.6 | 6.4 | 68.0 | 3.6 |
| 1 4 −2 | 1.8031 | 50.58 | 2 | 118.3 | 0.5 | 72.8 | 3.9 |
| 1 1 −5 | 1.8021 | 50.61 | 2 | 33.1 | 0.0 | 59.1 | 2.6 |
| 1 −4 3 | 1.8016 | 50.63 | 2 | 37.6 | 0.0 | 52.6 | 2.1 |
| 1 −1 6 | 1.8013 | 50.63 | 2 | 39.4 | 0.1 | 56.2 | 2.3 |
| −1 1 6 | 1.8004 | 50.66 | 2 | 100.7 | 0.3 | 43.2 | 1.4 |
| 1 1 7 | 1.8002 | 50.67 | 2 | 90.3 | 0.3 | 43.1 | 1.4 |
| 1 4 7 | 1.7984 | 50.72 | 2 | 107.6 | 0.4 | 71.6 | 3.8 |
| −1 4 6 | 1.7977 | 50.74 | 2 | 54.4 | 0.1 | 55.6 | 2.3 |
| 2 4 0 | 1.7923 | 50.91 | 2 | 100.8 | 0.3 | 64.0 | 3.0 |
| 2 −4 2 | 1.7897 | 50.99 | 2 | 117.0 | 0.4 | 62.4 | 2.9 |
| 2 4 6 | 1.7890 | 51.01 | 2 | 128.6 | 0.5 | 60.6 | 2.7 |
| −2 4 4 | 1.7874 | 51.06 | 2 | 143.4 | 0.7 | 57.9 | 2.5 |
| 3 3 3 | 1.7255 | 53.03 | 2 | 356.8 | 3.8 | 40.2 | 1.1 |
| 3 −3 0 | 1.7233 | 53.10 | 2 | 348.2 | 3.6 | 33.0 | 0.8 |
| 3 1 −1 | 1.7143 | 53.40 | 2 | 553.7 | 9.0 | 105.6 | 7.6 |
| 2 3 −2 | 1.7137 | 53.42 | 2 | 68.1 | 0.1 | 47.7 | 1.6 |
| 3 1 5 | 1.7130 | 53.45 | 2 | 601.3 | 10.6 | 113.8 | 8.8 |
| −3 1 2 | 1.7129 | 53.45 | 2 | 628.4 | 11.6 | 116.8 | 9.3 |
| 3 −1 4 | 1.7129 | 53.45 | 2 | 578.3 | 9.8 | 108.9 | 8.1 |
| 2 −3 4 | 1.7116 | 53.49 | 2 | 120.6 | 0.4 | 51.0 | 1.8 |
| −2 3 5 | 1.7095 | 53.56 | 2 | 130.7 | 0.5 | 52.8 | 1.9 |
| 0 6 0 | 1.6852 | 54.40 | 2 | 600.0 | 10.1 | 110.1 | 8.0 |
| 0 6 6 | 1.6817 | 54.52 | 2 | 549.0 | 8.5 | 102.0 | 6.9 |
| 1 3 −4 | 1.6424 | 55.94 | 2 | 326.1 | 2.8 | 7.1 | 0.0 |
| 1 −3 5 | 1.6414 | 55.98 | 2 | 326.4 | 2.8 | 6.4 | 0.0 |
| 1 3 8 | 1.6388 | 56.07 | 2 | 272.3 | 2.0 | 15.5 | 0.2 |
| −1 3 7 | 1.6386 | 56.08 | 2 | 274.0 | 2.0 | 12.6 | 0.1 |
| 2 0 −5 | 1.6043 | 57.39 | 2 | 826.2 | 17.0 | 132.7 | 10.7 |
| 2 0 7 | 1.6035 | 57.42 | 2 | 821.9 | 16.8 | 131.2 | 10.5 |
| 0 4 −4 | 1.5877 | 58.05 | 2 | 715.1 | 12.4 | 132.9 | 10.6 |
| 0 4 8 | 1.5839 | 58.20 | 2 | 762.9 | 14.1 | 140.6 | 11.8 |
| 3 3 0 | 1.5750 | 58.56 | 2 | 622.5 | 9.2 | 79.1 | 3.7 |
| 3 3 6 | 1.5731 | 58.64 | 2 | 593.0 | 8.4 | 74.2 | 3.2 |
| 3 −3 3 | 1.5728 | 58.65 | 2 | 617.7 | 9.1 | 81.8 | 3.9 |
| −3 3 3 | 1.5719 | 58.69 | 2 | 592.6 | 8.3 | 78.9 | 3.7 |
| 2 −3 5 | 1.5495 | 59.62 | 2 | 91.8 | 0.2 | 52.8 | 1.6 |
| 1 7 4 | 1.5482 | 59.68 | 2 | 465.4 | 5.0 | 43.5 | 1.1 |
| −1 7 3 | 1.5470 | 59.73 | 2 | 464.0 | 4.9 | 36.9 | 0.8 |
| 1 0 −7 | 1.4863 | 62.43 | 2 | 100.5 | 0.2 | 96.8 | 5.0 |
| 1 0 8 | 1.4859 | 62.45 | 2 | 78.8 | 0.1 | 95.3 | 4.9 |
| 3 5 4 | 1.4707 | 63.17 | 2 | 235.7 | 1.1 | 52.7 | 1.5 |
| 2 6 1 | 1.4598 | 63.70 | 2 | 549.7 | 6.0 | 101.8 | 5.4 |
| 2 −6 1 | 1.4578 | 63.80 | 2 | 548.8 | 5.9 | 109.0 | 6.2 |
| 2 6 7 | 1.4573 | 63.82 | 2 | 502.4 | 5.0 | 94.8 | 4.7 |
| 4 0 2 | 1.4568 | 63.84 | 2 | 874.2 | 15.1 | 278.6 | 40.3 |
| −2 6 5 | 1.4558 | 63.89 | 2 | 504.7 | 5.0 | 103.7 | 5.6 |
| 4 1 2 | 1.4423 | 64.56 | 2 | 91.9 | 0.2 | 58.4 | 1.7 |
| 4 1 3 | 1.4421 | 64.57 | 2 | 100.4 | 0.2 | 53.2 | 1.4 |
| 1 7 1 | 1.4373 | 64.81 | 2 | 483.2 | 4.4 | 43.4 | 1.0 |
| 1 −7 0 | 1.4362 | 64.87 | 2 | 488.4 | 4.5 | 46.3 | 1.1 |
| 1 7 7 | 1.4347 | 64.95 | 2 | 480.7 | 4.4 | 43.0 | 0.9 |
| −1 7 6 | 1.4339 | 64.99 | 2 | 487.2 | 4.5 | 47.6 | 1.1 |
| 4 1 1 | 1.4204 | 65.68 | 2 | 148.2 | 0.4 | 58.0 | 1.7 |
| 4 1 4 | 1.4199 | 65.71 | 2 | 150.7 | 0.4 | 60.9 | 1.8 |
| 1 5 −3 | 1.4187 | 65.77 | 2 | 314.9 | 1.8 | 115.1 | 6.6 |
| 1 −5 4 | 1.4178 | 65.82 | 2 | 306.0 | 1.7 | 113.0 | 6.3 |
| 1 5 9 | 1.4150 | 65.97 | 2 | 210.1 | 0.8 | 96.4 | 4.6 |
| −1 5 8 | 1.4146 | 65.99 | 2 | 203.4 | 0.8 | 95.6 | 4.5 |
| 0 8 4 | 1.4046 | 66.52 | 2 | 576.5 | 6.0 | 290.8 | 41.4 |
| 2 4 −3 | 1.3949 | 67.04 | 2 | 732.2 | 9.5 | 260.0 | 32.7 |
| 2 −4 5 | 1.3934 | 67.12 | 2 | 736.8 | 9.6 | 256.0 | 31.7 |
| 2 4 9 | 1.3918 | 67.21 | 2 | 775.2 | 10.6 | 268.7 | 34.8 |
| −2 4 7 | 1.3913 | 67.24 | 2 | 784.8 | 10.9 | 266.2 | 34.2 |
| 3 5 1 | 1.3745 | 68.17 | 2 | 294.8 | 1.5 | 45.3 | 1.0 |
| 3 5 7 | 1.3726 | 68.28 | 2 | 348.7 | 2.1 | 53.9 | 1.4 |
| 3 −5 2 | 1.3723 | 68.29 | 2 | 306.6 | 1.6 | 39.8 | 0.7 |
| −3 5 4 | 1.3711 | 68.36 | 2 | 361.0 | 2.2 | 48.4 | 1.1 |
| 4 0 −1 | 1.3624 | 68.86 | 2 | 133.2 | 0.3 | 88.3 | 3.6 |
| 4 0 5 | 1.3620 | 68.88 | 2 | 133.4 | 0.3 | 88.2 | 3.6 |
| 3 4 −1 | 1.3575 | 69.14 | 2 | 47.8 | 0.0 | 109.2 | 5.5 |
| 3 −4 4 | 1.3556 | 69.26 | 2 | 44.8 | 0.0 | 116.8 | 6.3 |
| 3 4 8 | 1.3552 | 69.28 | 2 | 40.7 | 0.0 | 106.7 | 5.3 |
| −3 4 5 | 1.3543 | 69.33 | 2 | 32.6 | 0.0 | 119.7 | 6.6 |

### Ordering F3-115

DFT's static cell, in P1, has a = 5.805, b = 11.187 and c = 13.062 Å, with α = 115.0°, β = 102.5° and γ = 90.7°. The thermal strain comes from the learned potential's phonons in twelve strained cells. To first order it is the elastic compliance times Σ E·γ/V, where E is a mode's energy with its zero-point part, γ its Grüneisen tensor and V the volume. At 300 K that gives 0.38%, 0.34% and 0.30% along a, b and c. The cell then has a = 5.828, b = 11.225 and c = 13.101 Å, with α = 114.9°, β = 102.5° and γ = 90.8°, which is 1.1% larger in volume. The fractional coordinates are left as DFT's.

#### Thermal motion

An atom of mass m has U = Σ E·e·e*/(m·ω²), averaged over the mesh's wave vectors and summed over the branches, where E is a mode's energy with its zero-point part and e the atom's part of its eigenvector. These come from the learned potential's harmonic phonons, on a mesh of 10×6×4. A finite mesh misses a little of the longest waves' motion. At 300 K the distinct sites have the following, in Å², with B = 8π²U for the mean.

| Element and Wyckoff letter | x | y | z | Least U | Middle | Greatest | Mean U | B |
| --- | --- | --- | --- | --- | --- | --- | --- | --- |
| O a | 0.4655 | 0.7372 | 0.4709 | 0.0043 | 0.0059 | 0.0083 | 0.0061 | 0.49 |
| O a | 0.6611 | 0.9192 | 0.8602 | 0.0044 | 0.0058 | 0.0086 | 0.0063 | 0.49 |
| O a | 0.6956 | 0.4215 | 0.8630 | 0.0042 | 0.0061 | 0.0080 | 0.0061 | 0.48 |
| O a | 0.8313 | 0.5546 | 0.1368 | 0.0042 | 0.0059 | 0.0087 | 0.0063 | 0.49 |
| O a | 0.3044 | 0.3510 | 0.1883 | 0.0040 | 0.0072 | 0.0094 | 0.0069 | 0.54 |
| O a | 0.8616 | 0.8130 | 0.1480 | 0.0040 | 0.0071 | 0.0086 | 0.0065 | 0.52 |
| O a | 0.7801 | 0.3110 | 0.1423 | 0.0041 | 0.0071 | 0.0088 | 0.0067 | 0.53 |
| O a | 0.9954 | 0.5055 | 0.5186 | 0.0042 | 0.0081 | 0.0111 | 0.0078 | 0.62 |
| O a | 0.0298 | 0.1284 | 0.9960 | 0.0035 | 0.0066 | 0.0085 | 0.0062 | 0.49 |
| O a | 0.0805 | 0.2917 | 0.3331 | 0.0033 | 0.0071 | 0.0088 | 0.0064 | 0.50 |
| O a | 0.1318 | 0.0381 | 0.3336 | 0.0033 | 0.0064 | 0.0086 | 0.0061 | 0.48 |
| O a | 0.3886 | 0.2065 | 0.6684 | 0.0033 | 0.0069 | 0.0090 | 0.0064 | 0.51 |
| O a | 0.8029 | 0.0557 | 0.1395 | 0.0041 | 0.0058 | 0.0082 | 0.0060 | 0.47 |
| O a | 0.9974 | 0.2527 | 0.5220 | 0.0041 | 0.0067 | 0.0085 | 0.0064 | 0.51 |
| O a | 0.0233 | 0.7633 | 0.5272 | 0.0044 | 0.0063 | 0.0106 | 0.0071 | 0.56 |
| O a | 0.1597 | 0.9145 | 0.7962 | 0.0046 | 0.0072 | 0.0122 | 0.0080 | 0.63 |
| O a | 0.7102 | 0.6698 | 0.8549 | 0.0043 | 0.0072 | 0.0095 | 0.0070 | 0.55 |
| O a | 0.1320 | 0.1531 | 0.8033 | 0.0043 | 0.0075 | 0.0136 | 0.0085 | 0.67 |
| O a | 0.1847 | 0.6650 | 0.8125 | 0.0042 | 0.0082 | 0.0100 | 0.0075 | 0.59 |
| O a | 0.3783 | 0.8502 | 0.1850 | 0.0041 | 0.0067 | 0.0086 | 0.0065 | 0.51 |
| O a | 0.3843 | 0.4550 | 0.6651 | 0.0032 | 0.0069 | 0.0086 | 0.0062 | 0.49 |
| O a | 0.4695 | 0.6249 | 0.9999 | 0.0032 | 0.0062 | 0.0083 | 0.0059 | 0.47 |
| O a | 0.4049 | 0.3695 | 0.9988 | 0.0032 | 0.0076 | 0.0095 | 0.0068 | 0.54 |
| O a | 0.7000 | 0.5381 | 0.3309 | 0.0033 | 0.0067 | 0.0085 | 0.0062 | 0.49 |
| O a | 0.1396 | 0.4119 | 0.8121 | 0.0042 | 0.0067 | 0.0086 | 0.0065 | 0.52 |
| O a | 0.3279 | 0.6047 | 0.1920 | 0.0042 | 0.0059 | 0.0085 | 0.0062 | 0.49 |
| O a | 0.3609 | 0.1106 | 0.1949 | 0.0042 | 0.0060 | 0.0084 | 0.0062 | 0.49 |
| O a | 0.5012 | 0.2444 | 0.4703 | 0.0042 | 0.0060 | 0.0082 | 0.0061 | 0.48 |
| O a | 0.0490 | 0.0049 | 0.5384 | 0.0045 | 0.0088 | 0.0096 | 0.0076 | 0.60 |
| O a | 0.4720 | 0.4876 | 0.4728 | 0.0040 | 0.0075 | 0.0092 | 0.0069 | 0.55 |
| O a | 0.5151 | 0.9959 | 0.4757 | 0.0042 | 0.0067 | 0.0095 | 0.0068 | 0.54 |
| O a | 0.6460 | 0.1722 | 0.8572 | 0.0041 | 0.0070 | 0.0139 | 0.0083 | 0.66 |
| O a | 0.7364 | 0.7943 | 0.3367 | 0.0035 | 0.0073 | 0.0090 | 0.0066 | 0.52 |
| O a | 0.7090 | 0.9607 | 0.6654 | 0.0038 | 0.0085 | 0.0134 | 0.0086 | 0.68 |
| O a | 0.7815 | 0.7048 | 0.6665 | 0.0033 | 0.0070 | 0.0094 | 0.0066 | 0.52 |
| O a | 0.0742 | 0.8781 | 0.9995 | 0.0033 | 0.0081 | 0.0085 | 0.0066 | 0.52 |
| Mn a | 0.3302 | 0.0171 | 0.6838 | 0.0080 | 0.0134 | 0.0227 | 0.0147 | 1.16 |
| Sr a | 0.5172 | 0.8512 | 0.0004 | 0.0054 | 0.0068 | 0.0077 | 0.0066 | 0.52 |
| Sr a | 0.1805 | 0.8112 | 0.3385 | 0.0057 | 0.0068 | 0.0101 | 0.0075 | 0.59 |
| Mo a | 0.0613 | 0.1902 | 0.1648 | 0.0026 | 0.0031 | 0.0034 | 0.0031 | 0.24 |
| Mo a | 0.2427 | 0.3594 | 0.5006 | 0.0026 | 0.0033 | 0.0035 | 0.0032 | 0.25 |
| Mo a | 0.0994 | 0.9729 | 0.1672 | 0.0026 | 0.0031 | 0.0034 | 0.0030 | 0.24 |
| Mo a | 0.2633 | 0.1392 | 0.4996 | 0.0026 | 0.0034 | 0.0038 | 0.0032 | 0.26 |
| Mo a | 0.4301 | 0.5260 | 0.8330 | 0.0025 | 0.0033 | 0.0036 | 0.0031 | 0.25 |
| Mo a | 0.5984 | 0.6906 | 0.1666 | 0.0026 | 0.0032 | 0.0034 | 0.0031 | 0.24 |
| Mo a | 0.4038 | 0.3078 | 0.8335 | 0.0026 | 0.0033 | 0.0039 | 0.0033 | 0.26 |
| Mo a | 0.5615 | 0.4721 | 0.1659 | 0.0025 | 0.0032 | 0.0035 | 0.0031 | 0.24 |
| Mo a | 0.7547 | 0.8595 | 0.5036 | 0.0029 | 0.0032 | 0.0038 | 0.0033 | 0.26 |
| Mo a | 0.8956 | 0.0232 | 0.8289 | 0.0027 | 0.0034 | 0.0039 | 0.0033 | 0.26 |
| Mo a | 0.7395 | 0.6392 | 0.4983 | 0.0026 | 0.0034 | 0.0036 | 0.0032 | 0.25 |
| Mo a | 0.9278 | 0.8082 | 0.8319 | 0.0026 | 0.0034 | 0.0041 | 0.0034 | 0.27 |
| Eu a | 0.9744 | 0.3518 | 0.9993 | 0.0061 | 0.0071 | 0.0096 | 0.0076 | 0.60 |
| Eu a | 0.6488 | 0.3124 | 0.3329 | 0.0061 | 0.0068 | 0.0089 | 0.0073 | 0.57 |
| Pb a | 0.0062 | 0.6458 | 0.0005 | 0.0063 | 0.0086 | 0.0090 | 0.0080 | 0.63 |
| Pb a | 0.8380 | 0.1827 | 0.6560 | 0.0078 | 0.0090 | 0.0095 | 0.0088 | 0.69 |
| Pb a | 0.3231 | 0.7067 | 0.6624 | 0.0078 | 0.0098 | 0.0139 | 0.0105 | 0.83 |
| Pb a | 0.4862 | 0.1391 | 0.9957 | 0.0062 | 0.0086 | 0.0093 | 0.0081 | 0.64 |
| Pb a | 0.1642 | 0.5199 | 0.3361 | 0.0060 | 0.0082 | 0.0089 | 0.0077 | 0.61 |
| Pb a | 0.6670 | 0.0180 | 0.3304 | 0.0062 | 0.0077 | 0.0082 | 0.0074 | 0.58 |
| Pb a | 0.8511 | 0.4845 | 0.6742 | 0.0083 | 0.0096 | 0.0117 | 0.0099 | 0.78 |

| T (K) | Mean U of O | Mean U of Mn | Mean U of Sr | Mean U of Mo | Mean U of Eu | Mean U of Pb |
| --- | --- | --- | --- | --- | --- | --- |
| 0 | 0.0032 | 0.0029 | 0.0016 | 0.0009 | 0.0013 | 0.0012 |
| 100 | 0.0037 | 0.0055 | 0.0027 | 0.0014 | 0.0027 | 0.0030 |
| 200 | 0.0051 | 0.0100 | 0.0049 | 0.0022 | 0.0050 | 0.0058 |
| 300 | 0.0067 | 0.0147 | 0.0071 | 0.0032 | 0.0074 | 0.0086 |
| 400 | 0.0086 | 0.0195 | 0.0094 | 0.0042 | 0.0099 | 0.0114 |
| 600 | 0.0123 | 0.0290 | 0.0139 | 0.0062 | 0.0148 | 0.0171 |
| 900 | 0.0182 | 0.0435 | 0.0209 | 0.0092 | 0.0221 | 0.0257 |

#### The strongest X-ray line, worked through

For 2 0 −1, d = 2.9135 Å, so 2θ = 30.66° and sin θ/λ = 0.1716 per Å. Each element's sum is over its atoms in the calculated cell of 60, and holds their phases and thermal factors.

| Element | f (electrons) | Sum, real part | Imaginary part |
| --- | --- | --- | --- |
| O | 6.11 | −14.587 | −0.633 |
| Mn | 19.99 | 0.953 | −0.141 |
| Sr | 31.22 | 1.938 | 0.347 |
| Mo | 34.68 | 11.698 | −0.228 |
| Eu | 53.76 | 1.896 | −0.523 |
| Pb | 71.83 | 6.828 | 0.099 |

Adding f times each sum gives |F| = 988.8 electrons. The line's strength is |F|² times the number of equivalent reflections, 2, times the Lorentz and polarisation factor (1 + cos²2θ)/(sin²θ·cos θ) = 25.8. Neutrons have the same form without the factor 1 + cos²2θ.

#### Lines

From 2θ = 3.1° to 70°, 184 distinct reflections reach 1% of the strongest for X-rays or for neutrons. These are the 150 strongest. Reflections that overlap are listed apart.

| h k l | d (Å) | 2θ (°) | Equivalents | X-ray F (electrons) | X-ray strength (strongest = 100) | Neutron F (fm) | Neutron strength (strongest = 100) |
| --- | --- | --- | --- | --- | --- | --- | --- |
| 0 0 1 | 11.5203 | 7.67 | 2 | 10.8 | 0.2 | 7.7 | 1.7 |
| 0 1 0 | 10.1092 | 8.74 | 2 | 80.2 | 8.7 | 11.1 | 2.7 |
| 0 1 −1 | 10.0716 | 8.77 | 2 | 36.9 | 1.8 | 10.1 | 2.2 |
| 1 0 0 | 5.6499 | 15.67 | 2 | 71.9 | 2.1 | 11.0 | 0.8 |
| 1 0 −1 | 5.6484 | 15.68 | 2 | 78.2 | 2.5 | 12.1 | 1.0 |
| 0 2 −1 | 5.6119 | 15.78 | 2 | 108.3 | 4.8 | 12.2 | 1.0 |
| 1 −1 0 | 5.2002 | 17.04 | 2 | 68.6 | 1.6 | 42.6 | 10.6 |
| 1 1 −1 | 5.1435 | 17.23 | 2 | 59.7 | 1.2 | 44.5 | 11.3 |
| 0 2 0 | 5.0546 | 17.53 | 2 | 119.0 | 4.7 | 10.7 | 0.6 |
| 0 2 −2 | 5.0358 | 17.60 | 2 | 139.4 | 6.4 | 17.1 | 1.6 |
| −1 1 1 | 4.7427 | 18.69 | 2 | 89.4 | 2.3 | 13.0 | 0.8 |
| 1 −1 1 | 4.7367 | 18.72 | 2 | 115.0 | 3.8 | 9.5 | 0.4 |
| 1 1 0 | 4.7013 | 18.86 | 2 | 94.8 | 2.6 | 14.5 | 1.0 |
| 1 1 −2 | 4.6920 | 18.90 | 2 | 99.6 | 2.8 | 7.9 | 0.3 |
| 0 1 −3 | 4.2558 | 20.86 | 2 | 99.7 | 2.3 | 13.2 | 0.7 |
| 0 2 1 | 4.0291 | 22.04 | 2 | 110.2 | 2.5 | 16.2 | 0.9 |
| 0 2 −3 | 4.0102 | 22.15 | 2 | 87.4 | 1.6 | 12.8 | 0.6 |
| 1 −2 1 | 4.0054 | 22.18 | 2 | 95.4 | 1.8 | 17.7 | 1.1 |
| 0 0 3 | 3.8401 | 23.14 | 2 | 210.9 | 8.3 | 42.9 | 5.9 |
| 0 3 −2 | 3.6902 | 24.10 | 2 | 111.3 | 2.1 | 13.9 | 0.6 |
| 0 2 2 | 3.1762 | 28.07 | 2 | 285.9 | 10.1 | 38.3 | 3.3 |
| 1 −3 1 | 3.1676 | 28.15 | 2 | 373.3 | 17.1 | 7.9 | 0.1 |
| 0 2 −4 | 3.1622 | 28.20 | 2 | 224.3 | 6.2 | 35.1 | 2.7 |
| 1 3 −2 | 3.1292 | 28.50 | 2 | 378.4 | 17.1 | 9.4 | 0.2 |
| −1 1 3 | 3.0916 | 28.86 | 2 | 664.5 | 51.4 | 67.2 | 9.5 |
| 1 −1 3 | 3.0866 | 28.90 | 2 | 716.9 | 59.7 | 70.2 | 10.4 |
| 1 1 2 | 3.0810 | 28.96 | 2 | 661.0 | 50.5 | 65.9 | 9.1 |
| 1 1 −4 | 3.0732 | 29.03 | 2 | 712.5 | 58.4 | 66.4 | 9.2 |
| 1 2 1 | 3.0330 | 29.43 | 2 | 139.3 | 2.2 | 14.5 | 0.4 |
| 2 0 −1 | 2.9135 | 30.66 | 2 | 988.8 | 100.0 | 82.0 | 12.7 |
| 0 3 1 | 2.9113 | 30.69 | 2 | 127.8 | 1.7 | 16.7 | 0.5 |
| 0 4 −2 | 2.8060 | 31.87 | 2 | 889.1 | 74.4 | 88.5 | 13.7 |
| 2 1 0 | 2.6411 | 33.91 | 2 | 96.3 | 0.8 | 56.4 | 5.0 |
| 2 1 −3 | 2.6382 | 33.95 | 2 | 102.0 | 0.9 | 52.6 | 4.3 |
| 0 2 3 | 2.5673 | 34.92 | 2 | 138.3 | 1.5 | 11.1 | 0.2 |
| 0 2 −5 | 2.5574 | 35.06 | 2 | 154.2 | 1.8 | 22.7 | 0.8 |
| 2 −2 1 | 2.5354 | 35.37 | 2 | 147.6 | 1.6 | 32.3 | 1.5 |
| −1 3 2 | 2.4480 | 36.68 | 2 | 728.9 | 36.8 | 72.7 | 7.1 |
| 1 −3 4 | 2.4391 | 36.82 | 2 | 701.8 | 33.8 | 64.2 | 5.5 |
| 1 3 1 | 2.4309 | 36.95 | 2 | 736.2 | 37.0 | 82.1 | 9.0 |
| 1 3 −5 | 2.4208 | 37.11 | 2 | 714.2 | 34.5 | 78.8 | 8.2 |
| 1 −4 0 | 2.4157 | 37.19 | 2 | 11.5 | 0.0 | 51.6 | 3.5 |
| 2 −1 2 | 2.4104 | 37.27 | 2 | 105.4 | 0.7 | 37.1 | 1.8 |
| 1 −4 3 | 2.4099 | 37.28 | 2 | 11.0 | 0.0 | 56.8 | 4.2 |
| 2 1 1 | 2.4015 | 37.42 | 2 | 72.8 | 0.4 | 41.2 | 2.2 |
| 1 4 −1 | 2.3933 | 37.55 | 2 | 57.4 | 0.2 | 48.9 | 3.1 |
| 1 4 −4 | 2.3869 | 37.65 | 2 | 64.7 | 0.3 | 58.3 | 4.4 |
| 1 0 4 | 2.3443 | 38.37 | 2 | 80.6 | 0.4 | 106.4 | 14.1 |
| 1 0 −5 | 2.3434 | 38.38 | 2 | 85.8 | 0.5 | 115.2 | 16.5 |
| 2 0 2 | 2.3217 | 38.75 | 2 | 395.0 | 9.6 | 167.3 | 34.2 |
| 2 0 −4 | 2.3205 | 38.78 | 2 | 396.0 | 9.6 | 169.5 | 35.0 |
| 2 −3 0 | 2.3028 | 39.09 | 2 | 163.9 | 1.6 | 51.2 | 3.2 |
| 2 3 −2 | 2.2735 | 39.61 | 2 | 99.6 | 0.6 | 41.2 | 2.0 |
| 2 3 −3 | 2.2720 | 39.64 | 2 | 144.8 | 1.2 | 46.3 | 2.5 |
| 0 4 1 | 2.2707 | 39.66 | 2 | 344.3 | 6.9 | 191.6 | 43.0 |
| 0 4 −5 | 2.2605 | 39.85 | 2 | 371.9 | 8.0 | 187.4 | 40.8 |
| −2 3 1 | 2.2170 | 40.66 | 2 | 134.1 | 1.0 | 49.8 | 2.8 |
| 2 −3 2 | 2.2139 | 40.72 | 2 | 116.4 | 0.7 | 45.6 | 2.3 |
| 2 3 −1 | 2.1912 | 41.16 | 2 | 26.6 | 0.0 | 37.0 | 1.5 |
| −2 2 3 | 2.1547 | 41.89 | 2 | 242.8 | 3.0 | 38.2 | 1.5 |
| 2 −2 3 | 2.1513 | 41.96 | 2 | 187.6 | 1.8 | 31.9 | 1.1 |
| 2 2 1 | 2.1394 | 42.21 | 2 | 261.3 | 3.5 | 40.0 | 1.7 |
| 2 2 −5 | 2.1342 | 42.31 | 2 | 206.6 | 2.2 | 36.5 | 1.4 |
| 1 −5 2 | 2.1042 | 42.95 | 2 | 288.9 | 4.1 | 100.7 | 10.3 |
| 1 5 −3 | 2.0854 | 43.36 | 2 | 303.9 | 4.4 | 114.1 | 13.0 |
| 2 −4 1 | 2.0347 | 44.49 | 2 | 996.5 | 44.8 | 323.4 | 100.0 |
| 2 4 −3 | 2.0077 | 45.12 | 2 | 982.2 | 42.1 | 317.5 | 94.1 |
| 0 0 6 | 1.9200 | 47.30 | 2 | 1045.6 | 42.9 | 306.5 | 80.8 |
| −3 1 1 | 1.9182 | 47.35 | 2 | 77.5 | 0.2 | 41.8 | 1.5 |
| 3 1 −2 | 1.9096 | 47.58 | 2 | 58.0 | 0.1 | 48.1 | 2.0 |
| 3 0 0 | 1.8833 | 48.29 | 2 | 2.0 | 0.0 | 70.5 | 4.1 |
| 3 0 −3 | 1.8828 | 48.30 | 2 | 5.5 | 0.0 | 74.2 | 4.6 |
| −1 5 1 | 1.8486 | 49.25 | 2 | 382.0 | 5.2 | 57.0 | 2.6 |
| 1 −5 5 | 1.8421 | 49.44 | 2 | 432.7 | 6.6 | 65.6 | 3.4 |
| 1 5 0 | 1.8361 | 49.61 | 2 | 380.2 | 5.1 | 61.0 | 3.0 |
| 1 5 −6 | 1.8291 | 49.81 | 2 | 431.2 | 6.5 | 67.4 | 3.6 |
| −1 4 3 | 1.8073 | 50.46 | 2 | 76.2 | 0.2 | 59.5 | 2.7 |
| −1 1 6 | 1.8022 | 50.61 | 2 | 39.5 | 0.1 | 49.2 | 1.9 |
| 1 1 5 | 1.8004 | 50.66 | 2 | 31.8 | 0.0 | 60.2 | 2.8 |
| −2 4 2 | 1.8002 | 50.67 | 2 | 110.9 | 0.4 | 61.9 | 2.9 |
| 1 −4 6 | 1.8000 | 50.67 | 2 | 90.3 | 0.3 | 66.6 | 3.4 |
| 1 4 2 | 1.7981 | 50.73 | 2 | 45.8 | 0.1 | 62.9 | 3.0 |
| 1 1 −7 | 1.7972 | 50.76 | 2 | 85.1 | 0.2 | 48.5 | 1.8 |
| 2 −4 4 | 1.7957 | 50.80 | 2 | 144.3 | 0.7 | 55.5 | 2.3 |
| 1 4 −7 | 1.7901 | 50.97 | 2 | 39.8 | 0.1 | 63.2 | 3.0 |
| 2 4 0 | 1.7819 | 51.23 | 2 | 112.9 | 0.4 | 62.4 | 2.9 |
| 2 4 −6 | 1.7764 | 51.40 | 2 | 145.9 | 0.7 | 56.3 | 2.4 |
| 2 5 −4 | 1.7611 | 51.88 | 2 | 132.5 | 0.6 | 44.8 | 1.5 |
| 3 −3 0 | 1.7334 | 52.77 | 2 | 330.7 | 3.3 | 29.7 | 0.6 |
| −2 3 4 | 1.7187 | 53.25 | 2 | 116.8 | 0.4 | 53.5 | 2.0 |
| −3 1 4 | 1.7162 | 53.34 | 2 | 568.6 | 9.7 | 108.1 | 8.2 |
| 3 −1 2 | 1.7159 | 53.35 | 2 | 612.7 | 11.2 | 116.8 | 9.6 |
| 3 3 −3 | 1.7145 | 53.40 | 2 | 357.2 | 3.8 | 40.8 | 1.2 |
| 2 −3 5 | 1.7145 | 53.40 | 2 | 119.4 | 0.4 | 58.3 | 2.4 |
| 3 1 1 | 1.7108 | 53.52 | 2 | 560.9 | 9.3 | 105.3 | 7.8 |
| 3 1 −5 | 1.7089 | 53.58 | 2 | 612.1 | 11.1 | 118.0 | 9.7 |
| 0 6 0 | 1.6849 | 54.41 | 2 | 567.6 | 9.2 | 109.4 | 8.2 |
| 0 6 −6 | 1.6786 | 54.63 | 2 | 535.8 | 8.1 | 102.6 | 7.1 |
| −1 3 5 | 1.6447 | 55.86 | 2 | 311.7 | 2.6 | 4.9 | 0.0 |
| 1 3 4 | 1.6396 | 56.04 | 2 | 313.7 | 2.6 | 9.0 | 0.1 |
| 1 −3 7 | 1.6393 | 56.06 | 2 | 282.9 | 2.1 | 12.5 | 0.1 |
| 1 3 −8 | 1.6334 | 56.27 | 2 | 282.4 | 2.1 | 13.1 | 0.1 |
| 2 0 5 | 1.6036 | 57.42 | 2 | 826.0 | 17.2 | 135.9 | 11.6 |
| 2 0 −7 | 1.6028 | 57.45 | 2 | 831.9 | 17.5 | 138.2 | 12.0 |
| 0 4 4 | 1.5881 | 58.03 | 2 | 725.0 | 13.0 | 139.0 | 11.9 |
| 0 4 −8 | 1.5811 | 58.31 | 2 | 779.8 | 14.8 | 148.2 | 13.4 |
| −3 3 3 | 1.5809 | 58.32 | 2 | 610.3 | 9.1 | 83.3 | 4.2 |
| 3 −3 3 | 1.5789 | 58.40 | 2 | 595.4 | 8.6 | 86.8 | 4.6 |
| 3 3 0 | 1.5671 | 58.88 | 2 | 600.7 | 8.6 | 75.9 | 3.5 |
| 3 3 −6 | 1.5640 | 59.01 | 2 | 588.1 | 8.2 | 78.8 | 3.7 |
| 1 −7 3 | 1.5513 | 59.54 | 2 | 436.3 | 4.4 | 26.9 | 0.4 |
| 2 −3 6 | 1.5509 | 59.56 | 2 | 136.1 | 0.4 | 55.5 | 1.8 |
| 1 7 −4 | 1.5407 | 60.00 | 2 | 454.9 | 4.7 | 44.2 | 1.1 |
| 1 0 7 | 1.4855 | 62.47 | 2 | 78.7 | 0.1 | 100.2 | 5.5 |
| 1 0 −8 | 1.4851 | 62.49 | 2 | 72.0 | 0.1 | 91.0 | 4.6 |
| −2 6 1 | 1.4661 | 63.39 | 2 | 509.0 | 5.2 | 101.7 | 5.6 |
| 2 −6 5 | 1.4623 | 63.58 | 2 | 481.4 | 4.7 | 97.8 | 5.1 |
| 2 5 1 | 1.4569 | 63.84 | 2 | 64.2 | 0.1 | 59.3 | 1.9 |
| 4 0 −2 | 1.4568 | 63.85 | 2 | 852.6 | 14.5 | 265.8 | 37.8 |
| 2 5 −8 | 1.4514 | 64.11 | 2 | 64.3 | 0.1 | 61.3 | 2.0 |
| 2 6 −1 | 1.4511 | 64.12 | 2 | 518.5 | 5.3 | 98.3 | 5.1 |
| 2 6 −7 | 1.4468 | 64.34 | 2 | 491.1 | 4.7 | 94.0 | 4.7 |
| −4 1 2 | 1.4443 | 64.46 | 2 | 140.4 | 0.4 | 64.6 | 2.2 |
| 1 −7 0 | 1.4406 | 64.65 | 2 | 476.9 | 4.4 | 49.5 | 1.3 |
| 4 1 −3 | 1.4393 | 64.72 | 2 | 189.7 | 0.7 | 73.9 | 2.9 |
| 1 −7 6 | 1.4362 | 64.87 | 2 | 485.6 | 4.5 | 50.4 | 1.3 |
| 1 7 −1 | 1.4322 | 65.07 | 2 | 466.8 | 4.2 | 39.1 | 0.8 |
| 1 7 −7 | 1.4276 | 65.31 | 2 | 476.0 | 4.3 | 38.6 | 0.8 |
| −1 5 4 | 1.4213 | 65.63 | 2 | 277.4 | 1.4 | 107.1 | 5.9 |
| 4 1 −4 | 1.4171 | 65.85 | 2 | 97.6 | 0.2 | 56.9 | 1.7 |
| 1 5 3 | 1.4157 | 65.93 | 2 | 281.8 | 1.5 | 105.9 | 5.7 |
| 1 −5 8 | 1.4154 | 65.95 | 2 | 191.0 | 0.7 | 99.7 | 5.1 |
| 1 5 −9 | 1.4093 | 66.27 | 2 | 193.6 | 0.7 | 97.4 | 4.8 |
| 0 8 −4 | 1.4030 | 66.60 | 2 | 577.5 | 6.1 | 285.0 | 40.9 |
| −2 4 5 | 1.3986 | 66.84 | 2 | 745.9 | 10.1 | 261.4 | 34.2 |
| 2 −4 7 | 1.3944 | 67.07 | 2 | 779.2 | 10.9 | 251.8 | 31.6 |
| 2 4 3 | 1.3902 | 67.29 | 2 | 728.5 | 9.5 | 252.4 | 31.6 |
| 2 4 −9 | 1.3850 | 67.58 | 2 | 776.1 | 10.6 | 250.7 | 31.0 |
| −3 5 2 | 1.3811 | 67.80 | 2 | 326.1 | 1.9 | 53.2 | 1.4 |
| 3 −5 4 | 1.3787 | 67.94 | 2 | 360.8 | 2.3 | 52.4 | 1.3 |
| 3 5 −1 | 1.3656 | 68.68 | 2 | 310.9 | 1.7 | 47.2 | 1.1 |
| −3 4 4 | 1.3625 | 68.85 | 2 | 20.6 | 0.0 | 121.2 | 7.1 |
| 3 5 −7 | 1.3624 | 68.86 | 2 | 351.6 | 2.1 | 48.0 | 1.1 |
| 4 0 1 | 1.3623 | 68.87 | 2 | 143.1 | 0.3 | 82.9 | 3.3 |
| 4 0 −5 | 1.3618 | 68.90 | 2 | 141.8 | 0.3 | 84.0 | 3.4 |
| 3 −4 5 | 1.3598 | 69.01 | 2 | 6.4 | 0.0 | 117.0 | 6.6 |
| 3 4 1 | 1.3508 | 69.54 | 2 | 37.5 | 0.0 | 110.0 | 5.7 |
| 2 1 6 | 1.3489 | 69.65 | 2 | 61.3 | 0.1 | 57.0 | 1.5 |
| 3 4 −8 | 1.3470 | 69.76 | 2 | 50.8 | 0.0 | 124.1 | 7.3 |
| 2 1 −9 | 1.3469 | 69.76 | 2 | 79.2 | 0.1 | 62.3 | 1.8 |

### Limits

As a test, six supercells were drawn from the harmonic phonons' own distribution of displacements, with zero-point motion. This is the rms force that the harmonic constants miss in them, as a share of the whole, at the first of 100, 300 and 600 K where it passes 40%. The test's supercell is smaller than the phonons', and has harmonic constants of its own. A large share need not shift an element's mean frequency much.

| T (K) | All atoms of ordering F3-11 | O | Mn | Sr | Mo | Eu | Pb |
| --- | --- | --- | --- | --- | --- | --- | --- |
| 300 | 24% | 23% | 43% | 25% | 21% | 27% | 41% |

| T (K) | All atoms of ordering F3-1 | O | Mn | Sr | Mo | Eu | Pb |
| --- | --- | --- | --- | --- | --- | --- | --- |
| 600 | 32% | 31% | 57% | 41% | 27% | 33% | 48% |

| T (K) | All atoms of ordering F3-115 | O | Mn | Sr | Mo | Eu | Pb |
| --- | --- | --- | --- | --- | --- | --- | --- |
| 100 | 18% | 17% | 44% | 20% | 19% | 23% | 27% |

Texture, absorption, anomalous scattering and diffuse scattering are left out. Each ordering is periodic, so lines that come only from its order would be weaker, broader or absent in a disordered sample. The neutron pattern is the nuclei's alone, with no magnetic lines. Neutrons are strongly absorbed by natural Eu, and that absorption is left out. For Mn in ordering F3-11 43% of the rms force isn't harmonic at 300 K, so that element's motion is rough from there. For Mn in ordering F3-1 57% of the rms force isn't harmonic at 600 K, so that element's motion is rough from there. For Mn in ordering F3-115 44% of the rms force isn't harmonic at 100 K, so that element's motion is rough from there. No separate long-range electric term is added to the phonons, so the splitting of longitudinal from transverse optical modes is missing at Γ and rough near it. Fluorescence from Mn would raise the background at this wavelength (copper Kα₁).

DFT did not finish relaxing ordering F3-11, so its peaks' angles, and their shifts in the learned potential's cell, are for a cell that isn't at DFT's minimum.

Further known sources of error: a numerical error that none of the above covers.

## Local structure and the atoms' vibrations of polymorph F3

The phonons here are calculated in the learned interatomic potential that was used for the structure search.

Total scattering and X-ray absorption fine structure see distances between atoms, blurred by vibration. Neighbours tend to move together, so the blur is less than their separate motions would give. For two atoms joined by the unit vector d, the mean square relative displacement is σ² = d·U₁·d + d·U₂·d − 2⟨(d·u₁)(d·u₂)⟩, where U is an atom's own mean square displacement and the last term is summed over all the phonons with their phases.

Polymorph F3 is an ensemble of orderings. This covers ordering F3-11 (P1, 60 atoms), ordering F3-1 (P1, 60 atoms) and ordering F3-115 (P1, 60 atoms), which stand for 58%, 23% and 15% of its weight at 300 K, each for itself and for any uncalculated orderings that are assigned to it.

### Ordering F3-11

The phonons are the learned potential's, from a supercell of 3240 atoms and a mesh of 10×6×4 wave vectors. Distances are those of its static structure, with no thermal expansion.

#### Near contacts

Each row is a set of contacts that symmetry makes equal, in the first shell of its two elements. Two elements are listed if their shortest distance is within 1.25 times the larger of their nearest-neighbour distances. A shell ends at the widest gap in their distances that begins within 1.35 times the shortest. σ² is in Å². The last column is the share of the two atoms' separate motion at 300 K that their moving together removes.

| Pair | Length (Å) | In the primitive cell | σ² at 20 K | σ² at 100 K | σ² at 200 K | σ² at 300 K | σ² at 450 K | σ² at 600 K | Correlation |
| --- | --- | --- | --- | --- | --- | --- | --- | --- | --- |
| Mn–O | 2.192 | 1 | 0.0048 | 0.0053 | 0.0071 | 0.0094 | 0.0132 | 0.0172 | 62% |
| Mn–O | 2.199 | 1 | 0.0051 | 0.0060 | 0.0083 | 0.0113 | 0.0161 | 0.0211 | 47% |
| Mn–O | 2.211 | 1 | 0.0055 | 0.0064 | 0.0091 | 0.0124 | 0.0177 | 0.0232 | 37% |
| Mn–O | 2.241 | 1 | 0.0051 | 0.0061 | 0.0088 | 0.0120 | 0.0171 | 0.0225 | 34% |
| Sr–O | 2.544 | 1 | 0.0039 | 0.0046 | 0.0063 | 0.0085 | 0.0120 | 0.0156 | 33% |
| Sr–O | 2.562 | 1 | 0.0043 | 0.0047 | 0.0063 | 0.0083 | 0.0117 | 0.0152 | 43% |
| Sr–O | 2.573 | 1 | 0.0049 | 0.0055 | 0.0076 | 0.0103 | 0.0147 | 0.0192 | 40% |
| Sr–O | 2.573 | 1 | 0.0044 | 0.0048 | 0.0065 | 0.0086 | 0.0122 | 0.0159 | 42% |
| Sr–O | 2.591 | 1 | 0.0040 | 0.0048 | 0.0068 | 0.0091 | 0.0129 | 0.0169 | 28% |
| Sr–O | 2.595 | 1 | 0.0040 | 0.0048 | 0.0068 | 0.0092 | 0.0131 | 0.0170 | 28% |
| Sr–O | 2.621 | 1 | 0.0052 | 0.0060 | 0.0086 | 0.0118 | 0.0169 | 0.0222 | 33% |
| Sr–O | 2.622 | 1 | 0.0042 | 0.0052 | 0.0076 | 0.0104 | 0.0149 | 0.0195 | 25% |
| Sr–O | 2.623 | 1 | 0.0051 | 0.0059 | 0.0084 | 0.0114 | 0.0163 | 0.0214 | 32% |
| Sr–O | 2.632 | 1 | 0.0045 | 0.0051 | 0.0071 | 0.0095 | 0.0134 | 0.0176 | 27% |
| Sr–O | 2.636 | 1 | 0.0046 | 0.0052 | 0.0072 | 0.0097 | 0.0137 | 0.0179 | 26% |
| Sr–O | 2.649 | 1 | 0.0052 | 0.0061 | 0.0088 | 0.0120 | 0.0172 | 0.0226 | 29% |
| Sr–O | 2.779 | 1 | 0.0055 | 0.0068 | 0.0102 | 0.0142 | 0.0205 | 0.0270 | 10% |
| Sr–O | 2.795 | 1 | 0.0058 | 0.0073 | 0.0111 | 0.0155 | 0.0224 | 0.0295 | 7% |
| Sr–O | 2.843 | 1 | 0.0059 | 0.0077 | 0.0120 | 0.0169 | 0.0245 | 0.0323 | 2% |
| Sr–O | 2.860 | 1 | 0.0061 | 0.0078 | 0.0120 | 0.0169 | 0.0246 | 0.0324 | 1% |
| Sr–O | 2.994 | 1 | 0.0055 | 0.0074 | 0.0115 | 0.0161 | 0.0234 | 0.0309 | −5% |
| Sr–O | 3.007 | 1 | 0.0055 | 0.0075 | 0.0117 | 0.0164 | 0.0238 | 0.0314 | −5% |
| Sr–O | 3.085 | 1 | 0.0056 | 0.0077 | 0.0122 | 0.0171 | 0.0249 | 0.0328 | −8% |
| Sr–O | 3.092 | 1 | 0.0058 | 0.0080 | 0.0126 | 0.0179 | 0.0260 | 0.0343 | −8% |
| Sr–O | 3.233 | 1 | 0.0053 | 0.0066 | 0.0099 | 0.0138 | 0.0199 | 0.0262 | 5% |
| Sr–O | 3.243 | 1 | 0.0051 | 0.0064 | 0.0095 | 0.0131 | 0.0189 | 0.0249 | 8% |
| Mo–O | 1.922 | 1 | 0.0022 | 0.0022 | 0.0025 | 0.0028 | 0.0035 | 0.0044 | 54% |
| Mo–O | 1.926 | 1 | 0.0022 | 0.0022 | 0.0024 | 0.0028 | 0.0035 | 0.0043 | 54% |
| Mo–O | 1.927 | 1 | 0.0022 | 0.0023 | 0.0025 | 0.0029 | 0.0037 | 0.0045 | 51% |
| Mo–O | 1.928 | 1 | 0.0022 | 0.0023 | 0.0025 | 0.0029 | 0.0037 | 0.0045 | 52% |
| Mo–O | 1.929 | 1 | 0.0022 | 0.0023 | 0.0026 | 0.0030 | 0.0039 | 0.0048 | 51% |
| Mo–O | 1.933 | 1 | 0.0023 | 0.0023 | 0.0026 | 0.0030 | 0.0037 | 0.0046 | 53% |
| Mo–O | 1.934 | 1 | 0.0022 | 0.0023 | 0.0025 | 0.0029 | 0.0036 | 0.0045 | 52% |
| Mo–O | 1.935 | 1 | 0.0023 | 0.0024 | 0.0026 | 0.0030 | 0.0039 | 0.0048 | 53% |
| Mo–O | 1.937 | 1 | 0.0023 | 0.0023 | 0.0025 | 0.0029 | 0.0037 | 0.0046 | 66% |
| Mo–O | 1.942 | 1 | 0.0023 | 0.0023 | 0.0026 | 0.0030 | 0.0038 | 0.0047 | 52% |
| Mo–O | 1.943 | 1 | 0.0022 | 0.0023 | 0.0026 | 0.0030 | 0.0038 | 0.0047 | 51% |
| Mo–O | 1.944 | 1 | 0.0022 | 0.0023 | 0.0026 | 0.0030 | 0.0038 | 0.0047 | 51% |
| Mo–O | 1.948 | 1 | 0.0024 | 0.0025 | 0.0028 | 0.0032 | 0.0042 | 0.0052 | 49% |
| Mo–O | 1.949 | 1 | 0.0023 | 0.0024 | 0.0027 | 0.0032 | 0.0041 | 0.0052 | 48% |
| Mo–O | 1.950 | 1 | 0.0022 | 0.0023 | 0.0025 | 0.0029 | 0.0037 | 0.0046 | 52% |
| Mo–O | 1.952 | 1 | 0.0023 | 0.0024 | 0.0027 | 0.0031 | 0.0040 | 0.0050 | 50% |
| Mo–O | 1.952 | 1 | 0.0023 | 0.0024 | 0.0026 | 0.0030 | 0.0039 | 0.0048 | 52% |
| Mo–O | 1.953 | 1 | 0.0023 | 0.0024 | 0.0026 | 0.0030 | 0.0038 | 0.0048 | 65% |
| Mo–O | 1.961 | 1 | 0.0023 | 0.0024 | 0.0026 | 0.0031 | 0.0039 | 0.0049 | 51% |
| Mo–O | 1.961 | 1 | 0.0023 | 0.0024 | 0.0027 | 0.0032 | 0.0040 | 0.0050 | 50% |
| Mo–O | 1.963 | 1 | 0.0023 | 0.0024 | 0.0026 | 0.0031 | 0.0040 | 0.0049 | 49% |
| Mo–O | 1.964 | 1 | 0.0024 | 0.0025 | 0.0028 | 0.0033 | 0.0042 | 0.0053 | 51% |
| Mo–O | 1.965 | 1 | 0.0023 | 0.0024 | 0.0026 | 0.0031 | 0.0039 | 0.0049 | 49% |
| Mo–O | 1.967 | 1 | 0.0023 | 0.0023 | 0.0025 | 0.0029 | 0.0037 | 0.0045 | 66% |
| Mo–O | 1.973 | 1 | 0.0023 | 0.0023 | 0.0025 | 0.0028 | 0.0036 | 0.0044 | 68% |
| Mo–O | 1.974 | 1 | 0.0023 | 0.0023 | 0.0025 | 0.0029 | 0.0036 | 0.0045 | 65% |
| Mo–O | 1.975 | 1 | 0.0023 | 0.0023 | 0.0025 | 0.0029 | 0.0036 | 0.0045 | 64% |
| Mo–O | 1.978 | 1 | 0.0024 | 0.0024 | 0.0026 | 0.0029 | 0.0037 | 0.0046 | 64% |
| Mo–O | 1.983 | 1 | 0.0025 | 0.0026 | 0.0030 | 0.0036 | 0.0046 | 0.0058 | 46% |
| Mo–O | 1.984 | 1 | 0.0023 | 0.0023 | 0.0025 | 0.0029 | 0.0036 | 0.0044 | 65% |
| Mo–O | 1.985 | 1 | 0.0024 | 0.0024 | 0.0026 | 0.0030 | 0.0038 | 0.0047 | 65% |
| Mo–O | 1.987 | 1 | 0.0023 | 0.0024 | 0.0026 | 0.0030 | 0.0038 | 0.0047 | 67% |
| Mo–O | 1.987 | 1 | 0.0024 | 0.0024 | 0.0026 | 0.0030 | 0.0037 | 0.0046 | 65% |
| Mo–O | 1.987 | 1 | 0.0024 | 0.0024 | 0.0026 | 0.0029 | 0.0037 | 0.0046 | 64% |
| Mo–O | 1.989 | 1 | 0.0024 | 0.0024 | 0.0026 | 0.0030 | 0.0039 | 0.0048 | 64% |
| Mo–O | 1.991 | 1 | 0.0023 | 0.0024 | 0.0026 | 0.0029 | 0.0037 | 0.0046 | 65% |
| Mo–O | 1.992 | 1 | 0.0024 | 0.0024 | 0.0026 | 0.0030 | 0.0038 | 0.0047 | 64% |
| Mo–O | 1.995 | 1 | 0.0024 | 0.0024 | 0.0027 | 0.0031 | 0.0039 | 0.0049 | 64% |
| Mo–O | 1.997 | 1 | 0.0024 | 0.0024 | 0.0026 | 0.0030 | 0.0038 | 0.0047 | 63% |
| Mo–O | 1.997 | 1 | 0.0024 | 0.0025 | 0.0027 | 0.0031 | 0.0039 | 0.0049 | 65% |
| Mo–O | 1.999 | 1 | 0.0024 | 0.0024 | 0.0026 | 0.0030 | 0.0037 | 0.0046 | 64% |
| Mo–O | 2.000 | 1 | 0.0025 | 0.0026 | 0.0028 | 0.0033 | 0.0043 | 0.0054 | 64% |
| Mo–O | 2.003 | 1 | 0.0024 | 0.0025 | 0.0027 | 0.0031 | 0.0039 | 0.0049 | 63% |
| Mo–O | 2.006 | 1 | 0.0025 | 0.0025 | 0.0028 | 0.0033 | 0.0042 | 0.0052 | 62% |
| Mo–O | 2.006 | 1 | 0.0027 | 0.0028 | 0.0032 | 0.0039 | 0.0051 | 0.0065 | 66% |
| Mo–O | 2.012 | 1 | 0.0025 | 0.0025 | 0.0028 | 0.0032 | 0.0041 | 0.0052 | 64% |
| Mo–O | 2.013 | 1 | 0.0027 | 0.0028 | 0.0032 | 0.0039 | 0.0051 | 0.0064 | 50% |
| Mo–O | 2.013 | 1 | 0.0027 | 0.0027 | 0.0031 | 0.0037 | 0.0048 | 0.0061 | 50% |
| Mo–O | 2.132 | 1 | 0.0028 | 0.0029 | 0.0034 | 0.0041 | 0.0055 | 0.0069 | 45% |
| Mo–O | 2.134 | 1 | 0.0028 | 0.0029 | 0.0034 | 0.0041 | 0.0054 | 0.0069 | 44% |
| Mo–O | 2.134 | 1 | 0.0028 | 0.0029 | 0.0034 | 0.0041 | 0.0055 | 0.0069 | 48% |
| Mo–O | 2.139 | 1 | 0.0028 | 0.0030 | 0.0035 | 0.0043 | 0.0057 | 0.0073 | 44% |
| Mo–O | 2.139 | 1 | 0.0029 | 0.0030 | 0.0035 | 0.0043 | 0.0058 | 0.0073 | 42% |
| Mo–O | 2.141 | 1 | 0.0029 | 0.0030 | 0.0036 | 0.0044 | 0.0058 | 0.0074 | 43% |
| Mo–O | 2.145 | 1 | 0.0029 | 0.0031 | 0.0036 | 0.0044 | 0.0059 | 0.0075 | 41% |
| Mo–O | 2.146 | 1 | 0.0028 | 0.0030 | 0.0035 | 0.0042 | 0.0056 | 0.0071 | 43% |
| Mo–O | 2.148 | 1 | 0.0029 | 0.0031 | 0.0036 | 0.0044 | 0.0058 | 0.0074 | 42% |
| Mo–O | 2.149 | 1 | 0.0029 | 0.0031 | 0.0036 | 0.0044 | 0.0058 | 0.0074 | 44% |
| Mo–O | 2.150 | 1 | 0.0029 | 0.0031 | 0.0037 | 0.0045 | 0.0060 | 0.0077 | 41% |
| Mo–O | 2.152 | 1 | 0.0029 | 0.0031 | 0.0036 | 0.0044 | 0.0059 | 0.0075 | 41% |
| Mo–O | 2.155 | 1 | 0.0029 | 0.0031 | 0.0036 | 0.0044 | 0.0059 | 0.0075 | 42% |
| Mo–O | 2.155 | 1 | 0.0029 | 0.0031 | 0.0036 | 0.0045 | 0.0060 | 0.0076 | 44% |
| Mo–O | 2.156 | 1 | 0.0029 | 0.0031 | 0.0037 | 0.0046 | 0.0062 | 0.0079 | 46% |
| Mo–O | 2.157 | 1 | 0.0029 | 0.0031 | 0.0037 | 0.0045 | 0.0060 | 0.0077 | 40% |
| Mo–O | 2.164 | 1 | 0.0031 | 0.0032 | 0.0039 | 0.0048 | 0.0065 | 0.0082 | 42% |
| Mo–O | 2.165 | 1 | 0.0029 | 0.0031 | 0.0036 | 0.0045 | 0.0060 | 0.0076 | 40% |
| Mo–O | 2.174 | 1 | 0.0030 | 0.0031 | 0.0037 | 0.0046 | 0.0062 | 0.0079 | 40% |
| Mo–O | 2.175 | 1 | 0.0031 | 0.0033 | 0.0040 | 0.0050 | 0.0068 | 0.0087 | 36% |
| Mo–O | 2.176 | 1 | 0.0030 | 0.0032 | 0.0040 | 0.0050 | 0.0067 | 0.0086 | 38% |
| Mo–O | 2.197 | 1 | 0.0032 | 0.0034 | 0.0041 | 0.0052 | 0.0070 | 0.0090 | 38% |
| Mo–O | 2.202 | 1 | 0.0032 | 0.0035 | 0.0042 | 0.0053 | 0.0071 | 0.0092 | 37% |
| Mo–O | 2.215 | 1 | 0.0034 | 0.0036 | 0.0045 | 0.0057 | 0.0077 | 0.0100 | 38% |
| Eu–O | 2.514 | 1 | 0.0033 | 0.0040 | 0.0057 | 0.0077 | 0.0108 | 0.0141 | 38% |
| Eu–O | 2.517 | 1 | 0.0039 | 0.0043 | 0.0057 | 0.0076 | 0.0106 | 0.0138 | 47% |
| Eu–O | 2.563 | 1 | 0.0042 | 0.0048 | 0.0066 | 0.0088 | 0.0125 | 0.0163 | 44% |
| Eu–O | 2.573 | 1 | 0.0049 | 0.0058 | 0.0085 | 0.0116 | 0.0167 | 0.0219 | 43% |
| Eu–O | 2.576 | 1 | 0.0046 | 0.0054 | 0.0077 | 0.0105 | 0.0150 | 0.0196 | 40% |
| Eu–O | 2.576 | 1 | 0.0036 | 0.0045 | 0.0066 | 0.0090 | 0.0128 | 0.0167 | 27% |
| Eu–O | 2.600 | 1 | 0.0039 | 0.0052 | 0.0077 | 0.0106 | 0.0152 | 0.0200 | 27% |
| Eu–O | 2.608 | 1 | 0.0047 | 0.0057 | 0.0082 | 0.0113 | 0.0162 | 0.0213 | 32% |
| Eu–O | 2.615 | 1 | 0.0039 | 0.0049 | 0.0072 | 0.0099 | 0.0141 | 0.0185 | 23% |
| Eu–O | 2.628 | 1 | 0.0043 | 0.0052 | 0.0074 | 0.0100 | 0.0143 | 0.0187 | 25% |
| Eu–O | 2.661 | 1 | 0.0051 | 0.0064 | 0.0096 | 0.0134 | 0.0193 | 0.0254 | 24% |
| Eu–O | 2.731 | 1 | 0.0046 | 0.0058 | 0.0085 | 0.0117 | 0.0168 | 0.0221 | 17% |
| Eu–O | 2.758 | 1 | 0.0052 | 0.0068 | 0.0104 | 0.0146 | 0.0211 | 0.0278 | 11% |
| Eu–O | 2.825 | 1 | 0.0054 | 0.0073 | 0.0113 | 0.0159 | 0.0231 | 0.0305 | 4% |
| Eu–O | 2.919 | 1 | 0.0054 | 0.0078 | 0.0126 | 0.0179 | 0.0261 | 0.0344 | −4% |
| Eu–O | 2.960 | 1 | 0.0053 | 0.0076 | 0.0122 | 0.0172 | 0.0251 | 0.0332 | −7% |
| Eu–O | 2.967 | 1 | 0.0054 | 0.0076 | 0.0121 | 0.0171 | 0.0249 | 0.0328 | −6% |
| Eu–O | 2.991 | 1 | 0.0061 | 0.0098 | 0.0165 | 0.0237 | 0.0348 | 0.0461 | −11% |
| Eu–O | 2.997 | 1 | 0.0052 | 0.0075 | 0.0120 | 0.0170 | 0.0248 | 0.0327 | −6% |
| Eu–O | 3.050 | 1 | 0.0052 | 0.0076 | 0.0123 | 0.0174 | 0.0253 | 0.0334 | −7% |
| Eu–O | 3.245 | 1 | 0.0050 | 0.0068 | 0.0105 | 0.0147 | 0.0213 | 0.0281 | 6% |
| Eu–O | 3.281 | 1 | 0.0048 | 0.0062 | 0.0095 | 0.0132 | 0.0190 | 0.0250 | 7% |
| Pb–O | 2.306 | 1 | 0.0035 | 0.0040 | 0.0053 | 0.0070 | 0.0097 | 0.0126 | 53% |
| Pb–O | 2.337 | 1 | 0.0038 | 0.0043 | 0.0058 | 0.0078 | 0.0110 | 0.0143 | 47% |
| Pb–O | 2.341 | 1 | 0.0038 | 0.0043 | 0.0058 | 0.0078 | 0.0109 | 0.0142 | 46% |
| Pb–O | 2.342 | 1 | 0.0038 | 0.0044 | 0.0060 | 0.0080 | 0.0113 | 0.0148 | 45% |
| Pb–O | 2.360 | 1 | 0.0040 | 0.0047 | 0.0065 | 0.0088 | 0.0124 | 0.0162 | 48% |
| Pb–O | 2.387 | 1 | 0.0043 | 0.0052 | 0.0075 | 0.0102 | 0.0146 | 0.0192 | 41% |
| Pb–O | 2.389 | 1 | 0.0042 | 0.0052 | 0.0074 | 0.0102 | 0.0145 | 0.0190 | 37% |
| Pb–O | 2.399 | 1 | 0.0043 | 0.0055 | 0.0080 | 0.0110 | 0.0157 | 0.0206 | 34% |
| Pb–O | 2.401 | 1 | 0.0043 | 0.0055 | 0.0081 | 0.0112 | 0.0161 | 0.0211 | 35% |
| Pb–O | 2.425 | 1 | 0.0045 | 0.0056 | 0.0082 | 0.0113 | 0.0162 | 0.0212 | 36% |
| Pb–O | 2.441 | 1 | 0.0046 | 0.0057 | 0.0083 | 0.0115 | 0.0165 | 0.0216 | 32% |
| Pb–O | 2.443 | 1 | 0.0049 | 0.0064 | 0.0097 | 0.0135 | 0.0195 | 0.0257 | 26% |
| Pb–O | 2.472 | 1 | 0.0050 | 0.0068 | 0.0106 | 0.0148 | 0.0215 | 0.0284 | 24% |
| Pb–O | 2.492 | 1 | 0.0051 | 0.0069 | 0.0108 | 0.0151 | 0.0219 | 0.0289 | 21% |
| Pb–O | 2.526 | 1 | 0.0047 | 0.0061 | 0.0092 | 0.0127 | 0.0184 | 0.0242 | 12% |
| Pb–O | 2.533 | 1 | 0.0051 | 0.0070 | 0.0108 | 0.0152 | 0.0221 | 0.0292 | 3% |
| Pb–O | 2.555 | 1 | 0.0050 | 0.0070 | 0.0108 | 0.0152 | 0.0221 | 0.0291 | 9% |
| Pb–O | 2.573 | 1 | 0.0048 | 0.0065 | 0.0100 | 0.0140 | 0.0203 | 0.0268 | 8% |
| Pb–O | 2.583 | 1 | 0.0041 | 0.0059 | 0.0093 | 0.0130 | 0.0189 | 0.0248 | 15% |
| Pb–O | 2.591 | 1 | 0.0042 | 0.0065 | 0.0104 | 0.0147 | 0.0213 | 0.0281 | 13% |
| Pb–O | 2.605 | 1 | 0.0054 | 0.0074 | 0.0116 | 0.0164 | 0.0239 | 0.0315 | 10% |
| Pb–O | 2.607 | 1 | 0.0051 | 0.0072 | 0.0114 | 0.0161 | 0.0235 | 0.0310 | 4% |
| Pb–O | 2.609 | 1 | 0.0048 | 0.0068 | 0.0107 | 0.0150 | 0.0218 | 0.0288 | 9% |
| Pb–O | 2.639 | 1 | 0.0045 | 0.0073 | 0.0120 | 0.0171 | 0.0250 | 0.0330 | 4% |
| Pb–O | 2.641 | 1 | 0.0042 | 0.0062 | 0.0098 | 0.0138 | 0.0201 | 0.0264 | 11% |
| Pb–O | 2.643 | 1 | 0.0044 | 0.0068 | 0.0111 | 0.0157 | 0.0229 | 0.0302 | 5% |
| Pb–O | 2.664 | 1 | 0.0041 | 0.0061 | 0.0097 | 0.0136 | 0.0198 | 0.0260 | 10% |
| Pb–O | 2.673 | 1 | 0.0041 | 0.0058 | 0.0089 | 0.0125 | 0.0180 | 0.0237 | 10% |
| Pb–O | 2.708 | 1 | 0.0041 | 0.0058 | 0.0090 | 0.0126 | 0.0182 | 0.0240 | 10% |
| Pb–O | 2.710 | 1 | 0.0048 | 0.0064 | 0.0098 | 0.0137 | 0.0198 | 0.0260 | 21% |
| Pb–O | 2.720 | 1 | 0.0047 | 0.0061 | 0.0093 | 0.0129 | 0.0187 | 0.0246 | 23% |
| Pb–O | 2.723 | 1 | 0.0042 | 0.0060 | 0.0094 | 0.0132 | 0.0192 | 0.0252 | 9% |
| Pb–O | 2.730 | 1 | 0.0047 | 0.0061 | 0.0093 | 0.0130 | 0.0188 | 0.0247 | 22% |
| Pb–O | 2.731 | 1 | 0.0044 | 0.0066 | 0.0106 | 0.0150 | 0.0218 | 0.0287 | 4% |
| Pb–O | 2.733 | 1 | 0.0045 | 0.0069 | 0.0111 | 0.0156 | 0.0228 | 0.0300 | 3% |
| Pb–O | 2.734 | 1 | 0.0043 | 0.0065 | 0.0104 | 0.0147 | 0.0213 | 0.0281 | 6% |
| Pb–O | 2.740 | 1 | 0.0041 | 0.0060 | 0.0094 | 0.0132 | 0.0191 | 0.0251 | 6% |
| Pb–O | 2.762 | 1 | 0.0046 | 0.0060 | 0.0090 | 0.0126 | 0.0181 | 0.0238 | 22% |
| Pb–O | 2.762 | 1 | 0.0044 | 0.0067 | 0.0108 | 0.0153 | 0.0223 | 0.0294 | 5% |
| Pb–O | 2.763 | 1 | 0.0055 | 0.0082 | 0.0134 | 0.0190 | 0.0278 | 0.0368 | −1% |
| Pb–O | 2.767 | 1 | 0.0045 | 0.0058 | 0.0086 | 0.0119 | 0.0172 | 0.0226 | 23% |
| Pb–O | 2.768 | 1 | 0.0047 | 0.0062 | 0.0095 | 0.0132 | 0.0191 | 0.0251 | 20% |
| Pb–O | 2.776 | 1 | 0.0046 | 0.0059 | 0.0089 | 0.0124 | 0.0178 | 0.0234 | 23% |
| Pb–O | 2.799 | 1 | 0.0058 | 0.0093 | 0.0156 | 0.0223 | 0.0327 | 0.0433 | −6% |
| Pb–O | 2.835 | 1 | 0.0056 | 0.0089 | 0.0146 | 0.0209 | 0.0307 | 0.0406 | −5% |

Where a shell is narrow, a measurement sees its thermal σ² and the static variance of its lengths added together. By kind, and split at any gap of over 0.2 Å, these are:

| Pair | Contacts in the primitive cell | Mean length (Å) | Static variance (Å²) | Thermal σ² at 20 K (Å²) | At 300 K | Range of lengths (Å) | Range of σ² at 300 K |
| --- | --- | --- | --- | --- | --- | --- | --- |
| Mn–O | 4 | 2.211 | 0.0004 | 0.0051 | 0.0113 | 2.192 to 2.241 | 0.0094 to 0.0124 |
| Sr–O | 22 | 2.780 | 0.0505 | 0.0050 | 0.0126 | 2.544 to 3.243 | 0.0083 to 0.0179 |
| Mo–O | 72 | 2.032 | 0.0086 | 0.0026 | 0.0036 | 1.922 to 2.215 | 0.0028 to 0.0057 |
| Eu–O | 22 | 2.780 | 0.0529 | 0.0047 | 0.0132 | 2.514 to 3.281 | 0.0076 to 0.0237 |
| Pb–O | 45 | 2.594 | 0.0234 | 0.0045 | 0.0134 | 2.306 to 2.835 | 0.0070 to 0.0223 |

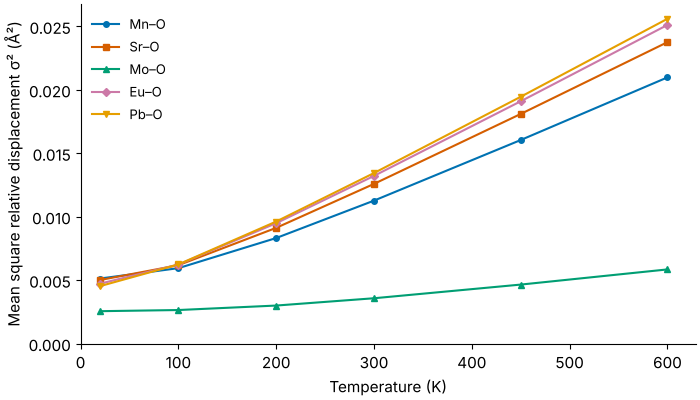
The mean σ² of each kind of near contact in ordering F3-11. A stiff bond has a small value that rises slowly.

#### Pair distribution

Every pair within 13.5 Å adds a Gaussian of variance σ² at its distance. With ρᵢⱼ(r) the pairs of two elements per Å and per atom, each counted from both of its atoms, ρ the atoms per Å³ and w an element's weight, G(r) = Σ wᵢ·wⱼ·ρᵢⱼ(r)/(⟨w⟩²·r) − 4πr·ρ. Here ρ = 1/12.394. For X-rays w is taken as the atomic number, and for neutrons it is the natural element's scattering length in pymatgen's table. That length is negative for Mn, whose pairs with the other elements give negative peaks. At 300 K, in 1/Å²:

| r (Å) | X-rays | neutrons |
| --- | --- | --- |
| 1.20 | −1.22 | −1.22 |
| 1.30 | −1.32 | −1.32 |
| 1.40 | −1.42 | −1.42 |
| 1.50 | −1.52 | −1.52 |
| 1.60 | −1.62 | −1.62 |
| 1.70 | −1.72 | −1.72 |
| 1.80 | −1.77 | −1.71 |
| 1.90 | −0.51 | 0.95 |
| 2.00 | 0.22 | 2.51 |
| 2.10 | −1.07 | −0.14 |
| 2.20 | −1.20 | −0.48 |
| 2.30 | −1.58 | −1.33 |
| 2.40 | −0.51 | −0.63 |
| 2.50 | −0.19 | 0.02 |
| 2.60 | −0.91 | 0.55 |
| 2.70 | −0.89 | 2.32 |
| 2.80 | −1.03 | 4.03 |
| 2.90 | −1.33 | 2.63 |
| 3.00 | −1.57 | 0.29 |
| 3.10 | −1.37 | −0.56 |
| 3.20 | 0.79 | −0.21 |
| 3.30 | 4.17 | 0.44 |
| 3.40 | 5.48 | 0.00 |
| 3.50 | 4.29 | −0.90 |
| 3.60 | 2.23 | −1.81 |
| 3.70 | 1.00 | −2.21 |
| 3.80 | 1.48 | −1.53 |
| 3.90 | −0.35 | −1.66 |
| 4.00 | −2.17 | −1.86 |
| 4.10 | −2.64 | −1.04 |
| 4.20 | −1.87 | −0.51 |
| 4.30 | −0.24 | 0.26 |
| 4.40 | 1.34 | 1.30 |
| 4.50 | 3.51 | 3.06 |
| 4.60 | 2.28 | 3.07 |
| 4.70 | −0.63 | 2.09 |
| 4.80 | −1.68 | 1.60 |
| 4.90 | −1.87 | 0.46 |
| 5.00 | −1.70 | −0.65 |
| 5.10 | −1.46 | −1.08 |
| 5.20 | −1.42 | −1.63 |
| 5.30 | −1.29 | −2.20 |
| 5.40 | −0.97 | −1.98 |
| 5.50 | −0.89 | −0.88 |
| 5.60 | −1.21 | 0.13 |
| 5.70 | 0.31 | 1.57 |
| 5.80 | 0.73 | 1.84 |
| 5.90 | −1.80 | −0.32 |
| 6.00 | −3.12 | −1.69 |
| 6.10 | −2.24 | −1.33 |
| 6.20 | 1.40 | 0.64 |
| 6.30 | 5.26 | 2.66 |
| 6.40 | 4.62 | 2.21 |
| 6.50 | 1.88 | 0.52 |
| 6.60 | 0.50 | −0.89 |
| 6.70 | −0.19 | −2.00 |
| 6.80 | −0.64 | −2.35 |
| 6.90 | 0.41 | −1.14 |
| 7.00 | 1.18 | −0.10 |
| 7.10 | −0.01 | −0.13 |
| 7.20 | −0.28 | 0.87 |
| 7.30 | 2.13 | 3.06 |
| 7.40 | 3.14 | 4.02 |
| 7.50 | 0.74 | 2.04 |
| 7.60 | −0.29 | 0.14 |
| 7.70 | −0.81 | −1.13 |
| 7.80 | −2.17 | −2.67 |
| 7.90 | −2.52 | −3.11 |
| 8.00 | −1.90 | −2.19 |

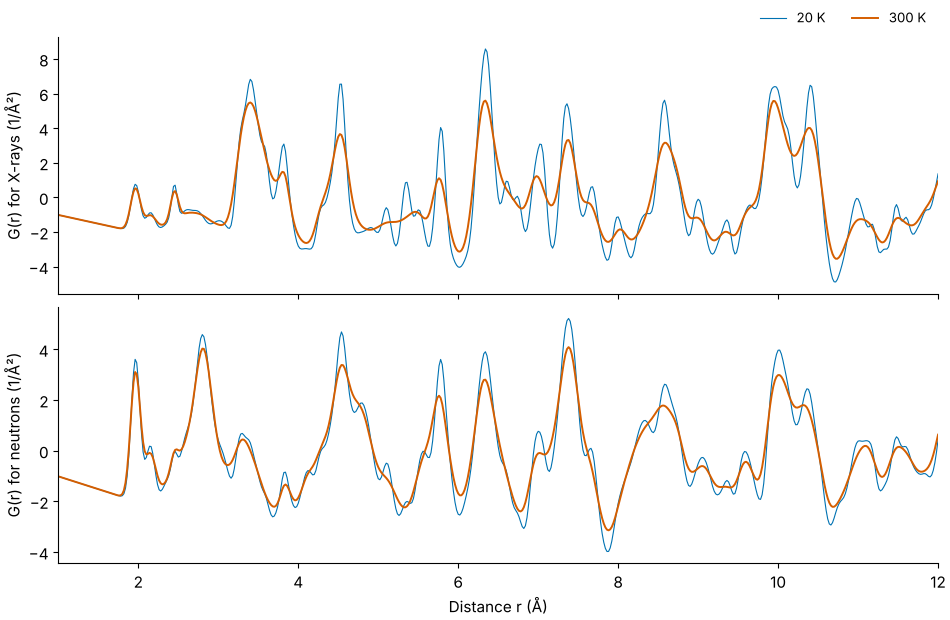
The reduced pair distribution function of ordering F3-11 at 20 and 300 K, weighted for X-rays and for neutrons. The peaks' widths come from harmonic vibration alone, with no instrument's blur.

#### Kinetic energies and isotopes

An atom's kinetic energy K is half of its share of every mode's energy, and its mean force constant is its mass times its mean square angular frequency. K exceeds the classical 3kT/2 by an amount that, when hot, goes as the force constant over the mass, so among one element's sites the stiffest draws the heavy isotopes most. Modes too soft to count elsewhere are given their classical energy here. For a nominal isotope one unit heavier than the element's mean mass m, whether or not it has one, ln β = (K/kT − 3/2)/(m + 1), to first order in the mass. For the first site below at 300 K that is (53.422/25.852 − 1.5)/(16.00 + 1) = 33.32×10⁻³. Between two phases at equilibrium the difference of their 1000 ln β is the vibrational part of the fractionation, per thousand. In the heaviest elements the nucleus's size matters more.

| Element | Atoms | Nearest neighbour (Å) | K at 20 K (meV) | K at 300 K | K at 600 K | Force constant (N/m) | 1000 ln β at 300 K | At 600 K |
| --- | --- | --- | --- | --- | --- | --- | --- | --- |
| O | 1 | 1.967 | 40.746 | 53.422 | 85.468 | 207 | 33.32 | 9.00 |
| O | 1 | 1.975 | 41.244 | 53.764 | 85.667 | 212 | 34.10 | 9.23 |
| O | 1 | 1.997 | 39.905 | 52.864 | 85.141 | 198 | 32.05 | 8.63 |
| O | 1 | 1.974 | 40.734 | 53.447 | 85.484 | 207 | 33.38 | 9.02 |
| O | 1 | 2.155 | 33.323 | 48.576 | 82.699 | 133 | 22.30 | 5.85 |
| O | 1 | 2.134 | 35.233 | 49.627 | 83.275 | 148 | 24.69 | 6.51 |
| O | 1 | 2.148 | 34.302 | 49.031 | 82.940 | 139 | 23.33 | 6.13 |
| O | 1 | 2.141 | 33.025 | 48.449 | 82.633 | 131 | 22.01 | 5.78 |
| O | 1 | 1.926 | 39.718 | 52.804 | 85.123 | 198 | 31.92 | 8.61 |
| O | 1 | 1.949 | 38.120 | 51.793 | 84.542 | 182 | 29.62 | 7.95 |
| O | 1 | 1.935 | 38.581 | 51.888 | 84.574 | 183 | 29.83 | 7.98 |
| O | 1 | 2.013 | 34.395 | 49.552 | 83.274 | 148 | 24.52 | 6.51 |
| O | 1 | 1.978 | 40.911 | 53.541 | 85.537 | 209 | 33.59 | 9.08 |
| O | 1 | 1.953 | 38.984 | 52.560 | 85.005 | 195 | 31.36 | 8.48 |
| O | 1 | 1.973 | 40.236 | 53.170 | 85.329 | 203 | 32.75 | 8.84 |
| O | 1 | 1.987 | 39.942 | 52.945 | 85.197 | 199 | 32.24 | 8.69 |
| O | 1 | 2.132 | 35.384 | 49.742 | 83.341 | 150 | 24.95 | 6.58 |
| O | 1 | 2.199 | 32.366 | 47.931 | 82.336 | 123 | 20.83 | 5.44 |
| O | 1 | 2.145 | 33.734 | 48.794 | 82.817 | 136 | 22.79 | 5.99 |
| O | 1 | 2.139 | 34.331 | 49.095 | 82.981 | 140 | 23.48 | 6.17 |
| O | 1 | 1.952 | 38.456 | 52.096 | 84.727 | 187 | 30.31 | 8.16 |
| O | 1 | 1.922 | 39.798 | 52.816 | 85.128 | 198 | 31.94 | 8.61 |
| O | 1 | 1.964 | 37.344 | 51.278 | 84.240 | 174 | 28.44 | 7.60 |
| O | 1 | 1.929 | 39.215 | 52.550 | 84.987 | 194 | 31.34 | 8.45 |
| O | 1 | 1.937 | 40.201 | 53.420 | 85.514 | 208 | 33.32 | 9.05 |
| O | 1 | 1.989 | 40.213 | 53.107 | 85.288 | 202 | 32.61 | 8.80 |
| O | 1 | 1.984 | 40.548 | 53.312 | 85.402 | 205 | 33.07 | 8.93 |
| O | 1 | 1.985 | 39.302 | 52.495 | 84.926 | 192 | 31.21 | 8.39 |
| O | 1 | 2.164 | 33.034 | 48.365 | 82.574 | 129 | 21.81 | 5.71 |
| O | 1 | 2.155 | 33.729 | 48.831 | 82.842 | 137 | 22.88 | 6.01 |
| O | 1 | 2.134 | 34.489 | 49.300 | 83.099 | 143 | 23.94 | 6.31 |
| O | 1 | 2.149 | 35.229 | 49.562 | 83.231 | 147 | 24.54 | 6.46 |
| O | 1 | 1.944 | 38.611 | 52.236 | 84.813 | 189 | 30.62 | 8.26 |
| O | 1 | 1.942 | 39.797 | 52.825 | 85.131 | 198 | 31.96 | 8.62 |
| O | 1 | 1.927 | 39.662 | 52.741 | 85.086 | 197 | 31.77 | 8.57 |
| O | 1 | 1.963 | 39.320 | 52.552 | 84.977 | 194 | 31.34 | 8.44 |
| Mn | 1 | 2.192 | 13.324 | 40.623 | 78.494 | 82 | 1.28 | 0.32 |
| Sr | 1 | 2.573 | 12.285 | 40.216 | 78.282 | 101 | 0.63 | 0.16 |
| Sr | 1 | 2.544 | 12.291 | 40.237 | 78.293 | 103 | 0.64 | 0.16 |
| Mo | 1 | 1.933 | 24.166 | 44.612 | 80.600 | 470 | 2.33 | 0.61 |
| Mo | 1 | 1.949 | 23.821 | 44.487 | 80.534 | 460 | 2.28 | 0.59 |
| Mo | 1 | 1.948 | 24.200 | 44.632 | 80.612 | 472 | 2.34 | 0.61 |
| Mo | 1 | 1.935 | 23.364 | 44.287 | 80.429 | 444 | 2.20 | 0.57 |
| Mo | 1 | 1.928 | 23.971 | 44.530 | 80.558 | 464 | 2.29 | 0.60 |
| Mo | 1 | 1.922 | 24.317 | 44.667 | 80.629 | 475 | 2.35 | 0.61 |
| Mo | 1 | 1.937 | 23.011 | 44.155 | 80.363 | 434 | 2.15 | 0.56 |
| Mo | 1 | 1.929 | 23.902 | 44.507 | 80.547 | 462 | 2.29 | 0.60 |
| Mo | 1 | 1.942 | 24.237 | 44.710 | 80.658 | 480 | 2.37 | 0.62 |
| Mo | 1 | 1.926 | 24.002 | 44.564 | 80.576 | 467 | 2.31 | 0.60 |
| Mo | 1 | 1.934 | 24.213 | 44.622 | 80.603 | 471 | 2.33 | 0.61 |
| Mo | 1 | 1.927 | 24.361 | 44.711 | 80.654 | 479 | 2.37 | 0.62 |
| Eu | 1 | 2.563 | 9.061 | 39.593 | 77.967 | 99 | 0.21 | 0.05 |
| Eu | 1 | 2.514 | 8.928 | 39.571 | 77.956 | 97 | 0.20 | 0.05 |
| Pb | 1 | 2.341 | 7.953 | 39.469 | 77.906 | 115 | 0.13 | 0.03 |
| Pb | 1 | 2.389 | 7.305 | 39.340 | 77.840 | 94 | 0.10 | 0.03 |
| Pb | 1 | 2.306 | 7.988 | 39.483 | 77.913 | 118 | 0.13 | 0.03 |
| Pb | 1 | 2.387 | 7.417 | 39.371 | 77.856 | 99 | 0.11 | 0.03 |
| Pb | 1 | 2.360 | 7.426 | 39.372 | 77.856 | 99 | 0.11 | 0.03 |
| Pb | 1 | 2.425 | 7.357 | 39.351 | 77.845 | 95 | 0.11 | 0.03 |
| Pb | 1 | 2.472 | 7.008 | 39.298 | 77.818 | 87 | 0.10 | 0.02 |

### Ordering F3-1

The phonons are the learned potential's, from a supercell of 3480 atoms and a mesh of 10×6×4 wave vectors. Distances are those of its static structure, with no thermal expansion.

#### Near contacts

Each row is a set of contacts that symmetry makes equal, in the first shell of its two elements. Two elements are listed if their shortest distance is within 1.25 times the larger of their nearest-neighbour distances. A shell ends at the widest gap in their distances that begins within 1.35 times the shortest. σ² is in Å². The last column is the share of the two atoms' separate motion at 300 K that their moving together removes.

| Pair | Length (Å) | In the primitive cell | σ² at 20 K | σ² at 100 K | σ² at 200 K | σ² at 300 K | σ² at 450 K | σ² at 600 K | Correlation |
| --- | --- | --- | --- | --- | --- | --- | --- | --- | --- |
| Mn–O | 2.132 | 1 | 0.0042 | 0.0045 | 0.0057 | 0.0074 | 0.0103 | 0.0133 | 60% |
| Mn–O | 2.159 | 1 | 0.0045 | 0.0049 | 0.0065 | 0.0085 | 0.0119 | 0.0155 | 59% |
| Mn–O | 2.206 | 1 | 0.0053 | 0.0059 | 0.0082 | 0.0111 | 0.0158 | 0.0206 | 38% |
| Mn–O | 2.221 | 1 | 0.0049 | 0.0055 | 0.0075 | 0.0101 | 0.0143 | 0.0186 | 36% |
| Sr–O | 2.556 | 1 | 0.0043 | 0.0047 | 0.0062 | 0.0082 | 0.0116 | 0.0150 | 44% |
| Sr–O | 2.569 | 1 | 0.0039 | 0.0045 | 0.0063 | 0.0084 | 0.0119 | 0.0155 | 30% |
| Sr–O | 2.574 | 1 | 0.0040 | 0.0047 | 0.0066 | 0.0089 | 0.0126 | 0.0164 | 31% |
| Sr–O | 2.578 | 1 | 0.0044 | 0.0049 | 0.0065 | 0.0087 | 0.0123 | 0.0160 | 41% |
| Sr–O | 2.591 | 1 | 0.0049 | 0.0056 | 0.0078 | 0.0106 | 0.0151 | 0.0198 | 37% |
| Sr–O | 2.591 | 1 | 0.0040 | 0.0048 | 0.0068 | 0.0091 | 0.0129 | 0.0169 | 28% |
| Sr–O | 2.593 | 1 | 0.0049 | 0.0056 | 0.0078 | 0.0106 | 0.0152 | 0.0199 | 36% |
| Sr–O | 2.603 | 1 | 0.0041 | 0.0050 | 0.0072 | 0.0098 | 0.0139 | 0.0181 | 27% |
| Sr–O | 2.620 | 1 | 0.0048 | 0.0054 | 0.0074 | 0.0100 | 0.0141 | 0.0185 | 29% |
| Sr–O | 2.621 | 1 | 0.0050 | 0.0057 | 0.0080 | 0.0109 | 0.0156 | 0.0204 | 33% |
| Sr–O | 2.631 | 1 | 0.0052 | 0.0061 | 0.0087 | 0.0120 | 0.0171 | 0.0225 | 31% |
| Sr–O | 2.644 | 1 | 0.0047 | 0.0054 | 0.0075 | 0.0101 | 0.0144 | 0.0188 | 24% |
| Sr–O | 2.790 | 1 | 0.0058 | 0.0072 | 0.0109 | 0.0153 | 0.0221 | 0.0291 | 8% |
| Sr–O | 2.793 | 1 | 0.0055 | 0.0068 | 0.0102 | 0.0142 | 0.0204 | 0.0269 | 9% |
| Sr–O | 2.829 | 1 | 0.0057 | 0.0073 | 0.0112 | 0.0157 | 0.0228 | 0.0300 | 3% |
| Sr–O | 2.878 | 1 | 0.0057 | 0.0073 | 0.0112 | 0.0157 | 0.0227 | 0.0299 | 3% |
| Sr–O | 2.983 | 1 | 0.0055 | 0.0076 | 0.0120 | 0.0168 | 0.0245 | 0.0323 | −7% |
| Sr–O | 3.034 | 1 | 0.0055 | 0.0073 | 0.0115 | 0.0161 | 0.0234 | 0.0308 | −6% |
| Sr–O | 3.078 | 1 | 0.0054 | 0.0073 | 0.0113 | 0.0158 | 0.0229 | 0.0302 | −6% |
| Sr–O | 3.082 | 1 | 0.0055 | 0.0074 | 0.0115 | 0.0162 | 0.0235 | 0.0309 | −6% |
| Sr–O | 3.231 | 1 | 0.0053 | 0.0066 | 0.0100 | 0.0139 | 0.0200 | 0.0263 | 5% |
| Sr–O | 3.253 | 1 | 0.0052 | 0.0064 | 0.0096 | 0.0133 | 0.0191 | 0.0251 | 8% |
| Mo–O | 1.922 | 1 | 0.0022 | 0.0022 | 0.0024 | 0.0027 | 0.0034 | 0.0042 | 53% |
| Mo–O | 1.923 | 1 | 0.0022 | 0.0023 | 0.0025 | 0.0029 | 0.0036 | 0.0045 | 52% |
| Mo–O | 1.925 | 1 | 0.0022 | 0.0023 | 0.0025 | 0.0028 | 0.0036 | 0.0044 | 52% |
| Mo–O | 1.927 | 1 | 0.0022 | 0.0023 | 0.0025 | 0.0029 | 0.0037 | 0.0046 | 52% |
| Mo–O | 1.928 | 1 | 0.0022 | 0.0023 | 0.0025 | 0.0029 | 0.0036 | 0.0045 | 53% |
| Mo–O | 1.931 | 1 | 0.0023 | 0.0024 | 0.0026 | 0.0031 | 0.0039 | 0.0049 | 50% |
| Mo–O | 1.931 | 1 | 0.0022 | 0.0023 | 0.0025 | 0.0029 | 0.0036 | 0.0045 | 52% |
| Mo–O | 1.931 | 1 | 0.0023 | 0.0024 | 0.0026 | 0.0031 | 0.0039 | 0.0049 | 51% |
| Mo–O | 1.933 | 1 | 0.0022 | 0.0023 | 0.0025 | 0.0029 | 0.0037 | 0.0046 | 53% |
| Mo–O | 1.942 | 1 | 0.0023 | 0.0023 | 0.0026 | 0.0030 | 0.0038 | 0.0047 | 51% |
| Mo–O | 1.944 | 1 | 0.0023 | 0.0023 | 0.0026 | 0.0030 | 0.0037 | 0.0046 | 65% |
| Mo–O | 1.945 | 1 | 0.0024 | 0.0025 | 0.0028 | 0.0033 | 0.0042 | 0.0052 | 51% |
| Mo–O | 1.946 | 1 | 0.0023 | 0.0023 | 0.0026 | 0.0030 | 0.0037 | 0.0046 | 65% |
| Mo–O | 1.946 | 1 | 0.0023 | 0.0024 | 0.0026 | 0.0031 | 0.0039 | 0.0048 | 50% |
| Mo–O | 1.948 | 1 | 0.0023 | 0.0023 | 0.0026 | 0.0030 | 0.0038 | 0.0047 | 50% |
| Mo–O | 1.952 | 1 | 0.0025 | 0.0026 | 0.0030 | 0.0035 | 0.0046 | 0.0058 | 46% |
| Mo–O | 1.959 | 1 | 0.0023 | 0.0023 | 0.0026 | 0.0030 | 0.0038 | 0.0048 | 50% |
| Mo–O | 1.960 | 1 | 0.0022 | 0.0023 | 0.0025 | 0.0029 | 0.0036 | 0.0045 | 52% |
| Mo–O | 1.961 | 1 | 0.0023 | 0.0024 | 0.0027 | 0.0031 | 0.0040 | 0.0050 | 50% |
| Mo–O | 1.962 | 1 | 0.0022 | 0.0023 | 0.0025 | 0.0029 | 0.0037 | 0.0046 | 52% |
| Mo–O | 1.967 | 1 | 0.0023 | 0.0023 | 0.0025 | 0.0028 | 0.0036 | 0.0044 | 65% |
| Mo–O | 1.967 | 1 | 0.0024 | 0.0025 | 0.0028 | 0.0033 | 0.0043 | 0.0053 | 51% |
| Mo–O | 1.969 | 1 | 0.0023 | 0.0024 | 0.0026 | 0.0030 | 0.0039 | 0.0048 | 51% |
| Mo–O | 1.971 | 1 | 0.0023 | 0.0024 | 0.0025 | 0.0029 | 0.0037 | 0.0046 | 65% |
| Mo–O | 1.971 | 1 | 0.0023 | 0.0024 | 0.0026 | 0.0031 | 0.0039 | 0.0049 | 50% |
| Mo–O | 1.974 | 1 | 0.0023 | 0.0023 | 0.0025 | 0.0029 | 0.0036 | 0.0045 | 65% |
| Mo–O | 1.975 | 1 | 0.0023 | 0.0023 | 0.0025 | 0.0028 | 0.0036 | 0.0044 | 67% |
| Mo–O | 1.978 | 1 | 0.0023 | 0.0023 | 0.0025 | 0.0028 | 0.0036 | 0.0044 | 65% |
| Mo–O | 1.980 | 1 | 0.0023 | 0.0023 | 0.0025 | 0.0029 | 0.0036 | 0.0045 | 65% |
| Mo–O | 1.983 | 1 | 0.0023 | 0.0024 | 0.0026 | 0.0029 | 0.0037 | 0.0046 | 64% |
| Mo–O | 1.984 | 1 | 0.0024 | 0.0024 | 0.0026 | 0.0030 | 0.0038 | 0.0048 | 64% |
| Mo–O | 1.985 | 1 | 0.0025 | 0.0026 | 0.0030 | 0.0035 | 0.0046 | 0.0058 | 46% |
| Mo–O | 1.989 | 1 | 0.0025 | 0.0025 | 0.0028 | 0.0033 | 0.0042 | 0.0053 | 66% |
| Mo–O | 1.989 | 1 | 0.0023 | 0.0023 | 0.0025 | 0.0029 | 0.0037 | 0.0045 | 65% |
| Mo–O | 1.992 | 1 | 0.0023 | 0.0024 | 0.0026 | 0.0029 | 0.0037 | 0.0046 | 65% |
| Mo–O | 1.992 | 1 | 0.0024 | 0.0024 | 0.0027 | 0.0031 | 0.0039 | 0.0049 | 64% |
| Mo–O | 1.995 | 1 | 0.0024 | 0.0024 | 0.0026 | 0.0030 | 0.0038 | 0.0047 | 64% |
| Mo–O | 1.996 | 1 | 0.0024 | 0.0024 | 0.0026 | 0.0030 | 0.0039 | 0.0048 | 64% |
| Mo–O | 1.996 | 1 | 0.0024 | 0.0024 | 0.0026 | 0.0030 | 0.0038 | 0.0047 | 64% |
| Mo–O | 1.997 | 1 | 0.0024 | 0.0025 | 0.0027 | 0.0031 | 0.0040 | 0.0049 | 63% |
| Mo–O | 1.998 | 1 | 0.0025 | 0.0026 | 0.0029 | 0.0034 | 0.0044 | 0.0055 | 63% |
| Mo–O | 1.998 | 1 | 0.0024 | 0.0024 | 0.0026 | 0.0030 | 0.0038 | 0.0047 | 64% |
| Mo–O | 1.998 | 1 | 0.0024 | 0.0024 | 0.0026 | 0.0030 | 0.0039 | 0.0048 | 64% |
| Mo–O | 1.999 | 1 | 0.0024 | 0.0024 | 0.0026 | 0.0030 | 0.0038 | 0.0048 | 64% |
| Mo–O | 2.008 | 1 | 0.0027 | 0.0027 | 0.0031 | 0.0036 | 0.0047 | 0.0060 | 52% |
| Mo–O | 2.011 | 1 | 0.0027 | 0.0028 | 0.0031 | 0.0038 | 0.0049 | 0.0062 | 51% |
| Mo–O | 2.015 | 1 | 0.0025 | 0.0026 | 0.0028 | 0.0033 | 0.0043 | 0.0054 | 60% |
| Mo–O | 2.024 | 1 | 0.0025 | 0.0026 | 0.0029 | 0.0033 | 0.0043 | 0.0054 | 62% |
| Mo–O | 2.135 | 1 | 0.0028 | 0.0029 | 0.0034 | 0.0041 | 0.0055 | 0.0069 | 44% |
| Mo–O | 2.140 | 1 | 0.0028 | 0.0030 | 0.0035 | 0.0043 | 0.0057 | 0.0072 | 43% |
| Mo–O | 2.140 | 1 | 0.0028 | 0.0030 | 0.0034 | 0.0042 | 0.0056 | 0.0071 | 43% |
| Mo–O | 2.141 | 1 | 0.0028 | 0.0030 | 0.0035 | 0.0043 | 0.0057 | 0.0072 | 43% |
| Mo–O | 2.146 | 1 | 0.0029 | 0.0030 | 0.0035 | 0.0043 | 0.0058 | 0.0074 | 42% |
| Mo–O | 2.147 | 1 | 0.0029 | 0.0030 | 0.0036 | 0.0044 | 0.0058 | 0.0074 | 42% |
| Mo–O | 2.151 | 1 | 0.0029 | 0.0031 | 0.0036 | 0.0045 | 0.0060 | 0.0076 | 42% |
| Mo–O | 2.152 | 1 | 0.0029 | 0.0030 | 0.0035 | 0.0043 | 0.0057 | 0.0073 | 45% |
| Mo–O | 2.155 | 1 | 0.0029 | 0.0031 | 0.0037 | 0.0045 | 0.0060 | 0.0077 | 42% |
| Mo–O | 2.155 | 1 | 0.0029 | 0.0031 | 0.0037 | 0.0046 | 0.0062 | 0.0079 | 42% |
| Mo–O | 2.157 | 1 | 0.0029 | 0.0031 | 0.0036 | 0.0044 | 0.0059 | 0.0074 | 41% |
| Mo–O | 2.158 | 1 | 0.0029 | 0.0031 | 0.0036 | 0.0045 | 0.0060 | 0.0076 | 41% |
| Mo–O | 2.159 | 1 | 0.0029 | 0.0031 | 0.0036 | 0.0044 | 0.0059 | 0.0075 | 45% |
| Mo–O | 2.159 | 1 | 0.0030 | 0.0031 | 0.0037 | 0.0046 | 0.0062 | 0.0079 | 39% |
| Mo–O | 2.160 | 1 | 0.0030 | 0.0031 | 0.0037 | 0.0046 | 0.0062 | 0.0078 | 40% |
| Mo–O | 2.160 | 1 | 0.0030 | 0.0031 | 0.0037 | 0.0045 | 0.0061 | 0.0077 | 40% |
| Mo–O | 2.162 | 1 | 0.0029 | 0.0031 | 0.0036 | 0.0045 | 0.0060 | 0.0076 | 41% |
| Mo–O | 2.169 | 1 | 0.0031 | 0.0034 | 0.0041 | 0.0051 | 0.0069 | 0.0089 | 38% |
| Mo–O | 2.172 | 1 | 0.0030 | 0.0032 | 0.0037 | 0.0046 | 0.0062 | 0.0079 | 39% |
| Mo–O | 2.174 | 1 | 0.0031 | 0.0033 | 0.0040 | 0.0049 | 0.0067 | 0.0085 | 41% |
| Mo–O | 2.176 | 1 | 0.0032 | 0.0033 | 0.0040 | 0.0050 | 0.0067 | 0.0086 | 40% |
| Mo–O | 2.176 | 1 | 0.0031 | 0.0033 | 0.0039 | 0.0049 | 0.0066 | 0.0085 | 38% |
| Mo–O | 2.176 | 1 | 0.0031 | 0.0033 | 0.0040 | 0.0049 | 0.0067 | 0.0086 | 36% |
| Mo–O | 2.188 | 1 | 0.0031 | 0.0033 | 0.0041 | 0.0051 | 0.0069 | 0.0089 | 36% |
| Eu–O | 2.506 | 1 | 0.0038 | 0.0042 | 0.0055 | 0.0072 | 0.0101 | 0.0132 | 47% |
| Eu–O | 2.531 | 1 | 0.0034 | 0.0042 | 0.0059 | 0.0080 | 0.0113 | 0.0148 | 35% |
| Eu–O | 2.534 | 1 | 0.0034 | 0.0041 | 0.0058 | 0.0079 | 0.0111 | 0.0145 | 34% |
| Eu–O | 2.559 | 1 | 0.0041 | 0.0046 | 0.0063 | 0.0084 | 0.0119 | 0.0155 | 43% |
| Eu–O | 2.562 | 1 | 0.0038 | 0.0048 | 0.0070 | 0.0095 | 0.0136 | 0.0177 | 29% |
| Eu–O | 2.598 | 1 | 0.0047 | 0.0056 | 0.0081 | 0.0111 | 0.0159 | 0.0208 | 34% |
| Eu–O | 2.603 | 1 | 0.0048 | 0.0058 | 0.0083 | 0.0114 | 0.0164 | 0.0215 | 34% |
| Eu–O | 2.613 | 1 | 0.0050 | 0.0060 | 0.0087 | 0.0120 | 0.0173 | 0.0227 | 33% |
| Eu–O | 2.629 | 1 | 0.0042 | 0.0050 | 0.0070 | 0.0095 | 0.0135 | 0.0177 | 27% |
| Eu–O | 2.630 | 1 | 0.0039 | 0.0051 | 0.0075 | 0.0103 | 0.0148 | 0.0193 | 22% |
| Eu–O | 2.661 | 1 | 0.0051 | 0.0063 | 0.0094 | 0.0130 | 0.0188 | 0.0247 | 25% |
| Eu–O | 2.702 | 1 | 0.0046 | 0.0057 | 0.0083 | 0.0114 | 0.0163 | 0.0214 | 19% |
| Eu–O | 2.764 | 1 | 0.0052 | 0.0070 | 0.0108 | 0.0151 | 0.0220 | 0.0289 | 7% |
| Eu–O | 2.832 | 1 | 0.0054 | 0.0072 | 0.0112 | 0.0157 | 0.0229 | 0.0301 | 3% |
| Eu–O | 2.892 | 1 | 0.0056 | 0.0079 | 0.0126 | 0.0179 | 0.0261 | 0.0344 | −3% |
| Eu–O | 2.918 | 1 | 0.0055 | 0.0077 | 0.0123 | 0.0174 | 0.0253 | 0.0334 | −5% |
| Eu–O | 2.929 | 1 | 0.0053 | 0.0077 | 0.0123 | 0.0175 | 0.0255 | 0.0336 | −6% |
| Eu–O | 2.985 | 1 | 0.0054 | 0.0078 | 0.0124 | 0.0176 | 0.0257 | 0.0339 | −7% |
| Eu–O | 3.005 | 1 | 0.0052 | 0.0076 | 0.0121 | 0.0172 | 0.0250 | 0.0330 | −7% |
| Eu–O | 3.093 | 1 | 0.0053 | 0.0076 | 0.0122 | 0.0172 | 0.0251 | 0.0331 | −7% |
| Eu–O | 3.246 | 1 | 0.0048 | 0.0062 | 0.0095 | 0.0132 | 0.0191 | 0.0251 | 9% |
| Eu–O | 3.293 | 1 | 0.0047 | 0.0061 | 0.0092 | 0.0128 | 0.0185 | 0.0243 | 6% |
| Pb–O | 2.298 | 1 | 0.0035 | 0.0039 | 0.0052 | 0.0068 | 0.0095 | 0.0123 | 54% |
| Pb–O | 2.338 | 1 | 0.0038 | 0.0044 | 0.0060 | 0.0080 | 0.0112 | 0.0147 | 45% |
| Pb–O | 2.344 | 1 | 0.0038 | 0.0045 | 0.0061 | 0.0082 | 0.0115 | 0.0150 | 43% |
| Pb–O | 2.362 | 1 | 0.0040 | 0.0047 | 0.0064 | 0.0086 | 0.0122 | 0.0160 | 43% |
| Pb–O | 2.363 | 1 | 0.0040 | 0.0047 | 0.0064 | 0.0086 | 0.0122 | 0.0160 | 43% |
| Pb–O | 2.385 | 1 | 0.0042 | 0.0052 | 0.0074 | 0.0100 | 0.0143 | 0.0188 | 37% |
| Pb–O | 2.397 | 1 | 0.0044 | 0.0052 | 0.0075 | 0.0102 | 0.0146 | 0.0191 | 42% |
| Pb–O | 2.420 | 1 | 0.0047 | 0.0061 | 0.0092 | 0.0128 | 0.0185 | 0.0244 | 33% |
| Pb–O | 2.426 | 1 | 0.0045 | 0.0057 | 0.0083 | 0.0114 | 0.0164 | 0.0215 | 33% |
| Pb–O | 2.429 | 1 | 0.0047 | 0.0060 | 0.0089 | 0.0123 | 0.0177 | 0.0233 | 33% |
| Pb–O | 2.437 | 1 | 0.0047 | 0.0059 | 0.0088 | 0.0121 | 0.0175 | 0.0229 | 31% |
| Pb–O | 2.452 | 1 | 0.0048 | 0.0065 | 0.0099 | 0.0139 | 0.0201 | 0.0265 | 26% |
| Pb–O | 2.467 | 1 | 0.0049 | 0.0068 | 0.0106 | 0.0149 | 0.0216 | 0.0285 | 23% |
| Pb–O | 2.468 | 1 | 0.0046 | 0.0057 | 0.0084 | 0.0116 | 0.0167 | 0.0219 | 19% |
| Pb–O | 2.518 | 1 | 0.0049 | 0.0066 | 0.0101 | 0.0141 | 0.0204 | 0.0268 | 7% |
| Pb–O | 2.521 | 1 | 0.0041 | 0.0062 | 0.0098 | 0.0138 | 0.0200 | 0.0264 | 16% |
| Pb–O | 2.531 | 1 | 0.0057 | 0.0089 | 0.0147 | 0.0211 | 0.0309 | 0.0408 | 7% |
| Pb–O | 2.556 | 1 | 0.0047 | 0.0062 | 0.0094 | 0.0131 | 0.0189 | 0.0249 | 9% |
| Pb–O | 2.566 | 1 | 0.0041 | 0.0061 | 0.0098 | 0.0137 | 0.0199 | 0.0262 | 15% |
| Pb–O | 2.573 | 1 | 0.0041 | 0.0063 | 0.0100 | 0.0141 | 0.0205 | 0.0270 | 14% |
| Pb–O | 2.590 | 1 | 0.0042 | 0.0063 | 0.0101 | 0.0142 | 0.0206 | 0.0271 | 14% |
| Pb–O | 2.624 | 1 | 0.0050 | 0.0074 | 0.0118 | 0.0167 | 0.0244 | 0.0322 | 2% |
| Pb–O | 2.630 | 1 | 0.0047 | 0.0066 | 0.0102 | 0.0143 | 0.0207 | 0.0273 | 9% |
| Pb–O | 2.634 | 1 | 0.0049 | 0.0071 | 0.0111 | 0.0157 | 0.0228 | 0.0301 | 7% |
| Pb–O | 2.641 | 1 | 0.0047 | 0.0065 | 0.0100 | 0.0140 | 0.0203 | 0.0268 | 10% |
| Pb–O | 2.675 | 1 | 0.0042 | 0.0059 | 0.0092 | 0.0129 | 0.0187 | 0.0246 | 8% |
| Pb–O | 2.686 | 1 | 0.0040 | 0.0058 | 0.0091 | 0.0127 | 0.0184 | 0.0242 | 10% |
| Pb–O | 2.710 | 1 | 0.0047 | 0.0076 | 0.0124 | 0.0177 | 0.0259 | 0.0342 | −2% |
| Pb–O | 2.721 | 1 | 0.0059 | 0.0104 | 0.0177 | 0.0255 | 0.0375 | 0.0497 | −13% |
| Pb–O | 2.723 | 1 | 0.0047 | 0.0062 | 0.0094 | 0.0131 | 0.0189 | 0.0249 | 21% |
| Pb–O | 2.729 | 1 | 0.0041 | 0.0060 | 0.0094 | 0.0131 | 0.0190 | 0.0250 | 9% |
| Pb–O | 2.733 | 1 | 0.0047 | 0.0061 | 0.0092 | 0.0128 | 0.0186 | 0.0244 | 23% |
| Pb–O | 2.734 | 1 | 0.0041 | 0.0058 | 0.0091 | 0.0126 | 0.0183 | 0.0240 | 7% |
| Pb–O | 2.736 | 1 | 0.0047 | 0.0062 | 0.0094 | 0.0132 | 0.0190 | 0.0250 | 21% |
| Pb–O | 2.739 | 1 | 0.0047 | 0.0062 | 0.0095 | 0.0133 | 0.0192 | 0.0252 | 22% |
| Pb–O | 2.746 | 1 | 0.0041 | 0.0058 | 0.0091 | 0.0127 | 0.0184 | 0.0242 | 10% |
| Pb–O | 2.749 | 1 | 0.0046 | 0.0076 | 0.0125 | 0.0179 | 0.0261 | 0.0345 | 1% |
| Pb–O | 2.751 | 1 | 0.0041 | 0.0057 | 0.0089 | 0.0124 | 0.0178 | 0.0235 | 9% |
| Pb–O | 2.759 | 1 | 0.0055 | 0.0085 | 0.0139 | 0.0198 | 0.0289 | 0.0382 | −2% |
| Pb–O | 2.761 | 1 | 0.0047 | 0.0061 | 0.0092 | 0.0129 | 0.0186 | 0.0244 | 21% |
| Pb–O | 2.763 | 1 | 0.0045 | 0.0058 | 0.0087 | 0.0121 | 0.0174 | 0.0229 | 23% |
| Pb–O | 2.764 | 1 | 0.0045 | 0.0071 | 0.0116 | 0.0164 | 0.0239 | 0.0316 | 0% |
| Pb–O | 2.772 | 1 | 0.0046 | 0.0059 | 0.0089 | 0.0123 | 0.0178 | 0.0233 | 22% |
| Pb–O | 2.783 | 1 | 0.0058 | 0.0091 | 0.0152 | 0.0217 | 0.0318 | 0.0421 | −6% |
| Pb–O | 2.788 | 1 | 0.0060 | 0.0100 | 0.0168 | 0.0241 | 0.0354 | 0.0469 | −9% |
| Pb–O | 2.808 | 1 | 0.0047 | 0.0079 | 0.0131 | 0.0186 | 0.0273 | 0.0360 | −1% |

Where a shell is narrow, a measurement sees its thermal σ² and the static variance of its lengths added together. By kind, and split at any gap of over 0.2 Å, these are:

| Pair | Contacts in the primitive cell | Mean length (Å) | Static variance (Å²) | Thermal σ² at 20 K (Å²) | At 300 K | Range of lengths (Å) | Range of σ² at 300 K |
| --- | --- | --- | --- | --- | --- | --- | --- |
| Mn–O | 4 | 2.179 | 0.0013 | 0.0047 | 0.0093 | 2.132 to 2.221 | 0.0074 to 0.0111 |
| Sr–O | 22 | 2.778 | 0.0515 | 0.0050 | 0.0123 | 2.556 to 3.253 | 0.0082 to 0.0168 |
| Mo–O | 72 | 2.032 | 0.0086 | 0.0026 | 0.0036 | 1.922 to 2.188 | 0.0027 to 0.0051 |
| Eu–O | 22 | 2.777 | 0.0536 | 0.0047 | 0.0128 | 2.506 to 3.293 | 0.0072 to 0.0179 |
| Pb–O | 46 | 2.600 | 0.0236 | 0.0046 | 0.0140 | 2.298 to 2.808 | 0.0068 to 0.0255 |

#### Pair distribution

Every pair within 13.5 Å adds a Gaussian of variance σ² at its distance. With ρᵢⱼ(r) the pairs of two elements per Å and per atom, each counted from both of its atoms, ρ the atoms per Å³ and w an element's weight, G(r) = Σ wᵢ·wⱼ·ρᵢⱼ(r)/(⟨w⟩²·r) − 4πr·ρ. Here ρ = 1/12.392. For X-rays w is taken as the atomic number, and for neutrons it is the natural element's scattering length in pymatgen's table. That length is negative for Mn, whose pairs with the other elements give negative peaks. At 300 K, in 1/Å²:

| r (Å) | X-rays | neutrons |
| --- | --- | --- |
| 1.20 | −1.22 | −1.22 |
| 1.30 | −1.32 | −1.32 |
| 1.40 | −1.42 | −1.42 |
| 1.50 | −1.52 | −1.52 |
| 1.60 | −1.62 | −1.62 |
| 1.70 | −1.72 | −1.72 |
| 1.80 | −1.76 | −1.70 |
| 1.90 | −0.52 | 0.94 |
| 2.00 | 0.22 | 2.49 |
| 2.10 | −1.07 | −0.19 |
| 2.20 | −1.17 | −0.42 |
| 2.30 | −1.62 | −1.34 |
| 2.40 | −0.52 | −0.59 |
| 2.50 | −0.16 | 0.10 |
| 2.60 | −0.93 | 0.56 |
| 2.70 | −0.89 | 2.29 |
| 2.80 | −1.00 | 4.01 |
| 2.90 | −1.36 | 2.58 |
| 3.00 | −1.58 | 0.19 |
| 3.10 | −1.27 | −0.55 |
| 3.20 | 0.95 | −0.11 |
| 3.30 | 3.93 | 0.46 |
| 3.40 | 5.07 | −0.05 |
| 3.50 | 4.47 | −0.90 |
| 3.60 | 2.71 | −1.76 |
| 3.70 | 1.23 | −2.18 |
| 3.80 | 1.21 | −1.61 |
| 3.90 | −0.45 | −1.67 |
| 4.00 | −2.03 | −1.75 |
| 4.10 | −2.47 | −0.93 |
| 4.20 | −1.78 | −0.51 |
| 4.30 | −0.12 | 0.27 |
| 4.40 | 1.19 | 1.19 |
| 4.50 | 3.31 | 2.97 |
| 4.60 | 2.42 | 3.18 |
| 4.70 | −0.37 | 2.18 |
| 4.80 | −1.61 | 1.56 |
| 4.90 | −2.03 | 0.40 |
| 5.00 | −1.98 | −0.69 |
| 5.10 | −1.59 | −1.08 |
| 5.20 | −1.32 | −1.59 |
| 5.30 | −1.28 | −2.20 |
| 5.40 | −1.08 | −2.04 |
| 5.50 | −1.04 | −0.97 |
| 5.60 | −1.14 | 0.16 |
| 5.70 | 0.47 | 1.67 |
| 5.80 | 0.63 | 1.74 |
| 5.90 | −1.91 | −0.37 |
| 6.00 | −3.12 | −1.65 |
| 6.10 | −2.03 | −1.25 |
| 6.20 | 1.71 | 0.74 |
| 6.30 | 5.25 | 2.65 |
| 6.40 | 4.26 | 2.07 |
| 6.50 | 1.68 | 0.40 |
| 6.60 | 0.57 | −0.89 |
| 6.70 | −0.02 | −1.88 |
| 6.80 | −0.52 | −2.20 |
| 6.90 | 0.42 | −1.08 |
| 7.00 | 0.96 | −0.21 |
| 7.10 | 0.01 | −0.12 |
| 7.20 | −0.11 | 0.92 |
| 7.30 | 1.95 | 2.98 |
| 7.40 | 2.86 | 3.93 |
| 7.50 | 0.66 | 2.01 |
| 7.60 | −0.27 | 0.14 |
| 7.70 | −0.94 | −1.16 |
| 7.80 | −2.23 | −2.63 |
| 7.90 | −2.31 | −3.05 |
| 8.00 | −1.70 | −2.21 |

#### Kinetic energies and isotopes

An atom's kinetic energy K is half of its share of every mode's energy, and its mean force constant is its mass times its mean square angular frequency. K exceeds the classical 3kT/2 by an amount that, when hot, goes as the force constant over the mass, so among one element's sites the stiffest draws the heavy isotopes most. Modes too soft to count elsewhere are given their classical energy here. For a nominal isotope one unit heavier than the element's mean mass m, whether or not it has one, ln β = (K/kT − 3/2)/(m + 1), to first order in the mass. For the first site below at 300 K that is (53.033/25.852 − 1.5)/(16.00 + 1) = 32.44×10⁻³. Between two phases at equilibrium the difference of their 1000 ln β is the vibrational part of the fractionation, per thousand. In the heaviest elements the nucleus's size matters more.

| Element | Atoms | Nearest neighbour (Å) | K at 20 K (meV) | K at 300 K | K at 600 K | Force constant (N/m) | 1000 ln β at 300 K | At 600 K |
| --- | --- | --- | --- | --- | --- | --- | --- | --- |
| O | 1 | 1.980 | 40.084 | 53.033 | 85.243 | 201 | 32.44 | 8.75 |
| O | 1 | 1.944 | 39.844 | 53.156 | 85.357 | 204 | 32.72 | 8.88 |
| O | 1 | 1.984 | 40.591 | 53.353 | 85.434 | 206 | 33.17 | 8.96 |
| O | 1 | 1.971 | 41.066 | 53.656 | 85.609 | 211 | 33.85 | 9.16 |
| O | 1 | 2.155 | 33.599 | 48.762 | 82.805 | 136 | 22.72 | 5.97 |
| O | 1 | 2.159 | 33.659 | 48.670 | 82.739 | 134 | 22.51 | 5.90 |
| O | 1 | 2.147 | 33.266 | 48.538 | 82.677 | 132 | 22.21 | 5.83 |
| O | 1 | 2.141 | 33.985 | 48.900 | 82.873 | 137 | 23.03 | 6.05 |
| O | 1 | 1.969 | 38.491 | 52.033 | 84.681 | 186 | 30.16 | 8.11 |
| O | 1 | 1.931 | 38.810 | 52.267 | 84.821 | 190 | 30.69 | 8.27 |
| O | 1 | 1.945 | 37.577 | 51.351 | 84.278 | 175 | 28.61 | 7.65 |
| O | 1 | 1.959 | 39.383 | 52.591 | 84.999 | 194 | 31.43 | 8.47 |
| O | 1 | 1.946 | 40.362 | 53.454 | 85.524 | 209 | 33.39 | 9.07 |
| O | 1 | 1.974 | 41.264 | 53.774 | 85.671 | 212 | 34.12 | 9.23 |
| O | 1 | 1.967 | 40.880 | 53.512 | 85.519 | 208 | 33.53 | 9.06 |
| O | 1 | 1.997 | 39.131 | 52.368 | 84.856 | 190 | 30.92 | 8.31 |
| O | 1 | 2.132 | 34.206 | 48.941 | 82.885 | 137 | 23.13 | 6.06 |
| O | 1 | 2.140 | 35.047 | 49.511 | 83.209 | 146 | 24.42 | 6.43 |
| O | 1 | 2.152 | 35.369 | 49.663 | 83.289 | 148 | 24.77 | 6.52 |
| O | 1 | 2.159 | 33.768 | 48.848 | 82.849 | 137 | 22.91 | 6.02 |
| O | 1 | 1.922 | 40.042 | 53.003 | 85.240 | 201 | 32.37 | 8.74 |
| O | 1 | 1.960 | 40.212 | 53.062 | 85.263 | 201 | 32.50 | 8.77 |
| O | 1 | 1.925 | 39.580 | 52.766 | 85.111 | 197 | 31.83 | 8.60 |
| O | 1 | 1.931 | 39.458 | 52.606 | 85.006 | 194 | 31.47 | 8.48 |
| O | 1 | 1.983 | 40.921 | 53.553 | 85.543 | 209 | 33.62 | 9.09 |
| O | 1 | 1.975 | 40.583 | 53.341 | 85.419 | 205 | 33.14 | 8.95 |
| O | 1 | 1.992 | 38.844 | 52.177 | 84.743 | 187 | 30.49 | 8.18 |
| O | 1 | 1.978 | 40.454 | 53.258 | 85.372 | 204 | 32.95 | 8.89 |
| O | 1 | 2.135 | 34.733 | 49.359 | 83.129 | 144 | 24.08 | 6.34 |
| O | 1 | 2.146 | 33.259 | 48.600 | 82.718 | 133 | 22.35 | 5.87 |
| O | 1 | 2.159 | 32.860 | 48.341 | 82.572 | 129 | 21.76 | 5.71 |
| O | 1 | 2.160 | 33.902 | 48.805 | 82.816 | 136 | 22.82 | 5.98 |
| O | 1 | 1.927 | 39.165 | 52.443 | 84.916 | 192 | 31.09 | 8.37 |
| O | 1 | 1.923 | 39.491 | 52.683 | 85.059 | 196 | 31.64 | 8.54 |
| O | 1 | 1.967 | 37.627 | 51.415 | 84.316 | 176 | 28.76 | 7.69 |
| O | 1 | 2.008 | 35.020 | 49.795 | 83.397 | 151 | 25.07 | 6.65 |
| Mn | 1 | 2.132 | 14.128 | 40.840 | 78.606 | 92 | 1.43 | 0.36 |
| Sr | 1 | 2.556 | 12.590 | 40.303 | 78.327 | 107 | 0.67 | 0.17 |
| Sr | 1 | 2.578 | 12.214 | 40.204 | 78.276 | 100 | 0.62 | 0.16 |
| Mo | 1 | 1.931 | 23.891 | 44.519 | 80.553 | 463 | 2.29 | 0.60 |
| Mo | 1 | 1.933 | 24.273 | 44.660 | 80.626 | 474 | 2.35 | 0.61 |
| Mo | 1 | 1.945 | 23.274 | 44.248 | 80.409 | 441 | 2.18 | 0.57 |
| Mo | 1 | 1.952 | 24.014 | 44.576 | 80.584 | 468 | 2.31 | 0.60 |
| Mo | 1 | 1.922 | 24.248 | 44.674 | 80.636 | 476 | 2.35 | 0.61 |
| Mo | 1 | 1.927 | 24.234 | 44.704 | 80.654 | 479 | 2.36 | 0.62 |
| Mo | 1 | 1.925 | 24.310 | 44.672 | 80.633 | 476 | 2.35 | 0.61 |
| Mo | 1 | 1.931 | 24.256 | 44.645 | 80.616 | 473 | 2.34 | 0.61 |
| Mo | 1 | 1.928 | 24.231 | 44.630 | 80.608 | 471 | 2.33 | 0.61 |
| Mo | 1 | 1.923 | 23.785 | 44.451 | 80.517 | 458 | 2.26 | 0.59 |
| Mo | 1 | 1.931 | 24.045 | 44.585 | 80.589 | 469 | 2.32 | 0.60 |
| Mo | 1 | 1.944 | 23.057 | 44.155 | 80.362 | 434 | 2.15 | 0.56 |
| Eu | 1 | 2.559 | 9.109 | 39.599 | 77.970 | 100 | 0.21 | 0.05 |
| Eu | 1 | 2.506 | 9.019 | 39.586 | 77.964 | 98 | 0.20 | 0.05 |
| Pb | 1 | 2.429 | 7.047 | 39.305 | 77.822 | 88 | 0.10 | 0.02 |
| Pb | 1 | 2.420 | 7.262 | 39.336 | 77.838 | 93 | 0.10 | 0.03 |
| Pb | 1 | 2.397 | 7.072 | 39.318 | 77.829 | 90 | 0.10 | 0.03 |
| Pb | 1 | 2.338 | 7.905 | 39.452 | 77.897 | 113 | 0.13 | 0.03 |
| Pb | 1 | 2.344 | 7.863 | 39.444 | 77.893 | 111 | 0.12 | 0.03 |
| Pb | 1 | 2.437 | 7.175 | 39.321 | 77.830 | 90 | 0.10 | 0.03 |
| Pb | 1 | 2.298 | 8.006 | 39.482 | 77.912 | 118 | 0.13 | 0.03 |

### Ordering F3-115

The phonons are the learned potential's, from a supercell of 3480 atoms and a mesh of 10×6×4 wave vectors. Distances are those of its static structure, with no thermal expansion.

#### Near contacts

Each row is a set of contacts that symmetry makes equal, in the first shell of its two elements. Two elements are listed if their shortest distance is within 1.25 times the larger of their nearest-neighbour distances. A shell ends at the widest gap in their distances that begins within 1.35 times the shortest. σ² is in Å². The last column is the share of the two atoms' separate motion at 300 K that their moving together removes.

| Pair | Length (Å) | In the primitive cell | σ² at 20 K | σ² at 100 K | σ² at 200 K | σ² at 300 K | σ² at 450 K | σ² at 600 K | Correlation |
| --- | --- | --- | --- | --- | --- | --- | --- | --- | --- |
| Mn–O | 2.215 | 1 | 0.0051 | 0.0057 | 0.0078 | 0.0105 | 0.0149 | 0.0195 | 60% |
| Mn–O | 2.238 | 1 | 0.0059 | 0.0072 | 0.0106 | 0.0146 | 0.0211 | 0.0277 | 35% |
| Mn–O | 2.290 | 1 | 0.0059 | 0.0078 | 0.0119 | 0.0166 | 0.0241 | 0.0317 | 22% |
| Mn–O | 2.302 | 1 | 0.0082 | 0.0120 | 0.0199 | 0.0285 | 0.0419 | 0.0555 | −5% |
| Mn–O | 2.439 | 1 | 0.0081 | 0.0120 | 0.0200 | 0.0288 | 0.0423 | 0.0559 | −10% |
| Mn–O | 2.526 | 1 | 0.0086 | 0.0165 | 0.0294 | 0.0429 | 0.0635 | 0.0842 | −36% |
| Sr–O | 2.545 | 1 | 0.0037 | 0.0043 | 0.0059 | 0.0078 | 0.0109 | 0.0142 | 31% |
| Sr–O | 2.548 | 1 | 0.0038 | 0.0045 | 0.0062 | 0.0083 | 0.0117 | 0.0152 | 31% |
| Sr–O | 2.557 | 1 | 0.0042 | 0.0047 | 0.0062 | 0.0082 | 0.0115 | 0.0149 | 43% |
| Sr–O | 2.558 | 1 | 0.0043 | 0.0047 | 0.0063 | 0.0083 | 0.0117 | 0.0152 | 44% |
| Sr–O | 2.563 | 1 | 0.0038 | 0.0045 | 0.0063 | 0.0084 | 0.0118 | 0.0154 | 31% |
| Sr–O | 2.567 | 1 | 0.0048 | 0.0054 | 0.0074 | 0.0100 | 0.0142 | 0.0186 | 40% |
| Sr–O | 2.591 | 1 | 0.0042 | 0.0047 | 0.0063 | 0.0083 | 0.0117 | 0.0152 | 31% |
| Sr–O | 2.602 | 1 | 0.0050 | 0.0057 | 0.0080 | 0.0108 | 0.0154 | 0.0202 | 35% |
| Sr–O | 2.612 | 1 | 0.0049 | 0.0055 | 0.0077 | 0.0105 | 0.0149 | 0.0195 | 32% |
| Sr–O | 2.617 | 1 | 0.0042 | 0.0052 | 0.0076 | 0.0104 | 0.0149 | 0.0195 | 26% |
| Sr–O | 2.628 | 1 | 0.0045 | 0.0051 | 0.0069 | 0.0093 | 0.0131 | 0.0171 | 27% |
| Sr–O | 2.665 | 1 | 0.0053 | 0.0063 | 0.0092 | 0.0126 | 0.0181 | 0.0238 | 26% |
| Sr–O | 2.736 | 1 | 0.0053 | 0.0063 | 0.0092 | 0.0126 | 0.0182 | 0.0238 | 14% |
| Sr–O | 2.792 | 1 | 0.0055 | 0.0068 | 0.0103 | 0.0143 | 0.0206 | 0.0271 | 9% |
| Sr–O | 2.806 | 1 | 0.0059 | 0.0073 | 0.0111 | 0.0155 | 0.0225 | 0.0297 | 4% |
| Sr–O | 2.907 | 1 | 0.0061 | 0.0082 | 0.0130 | 0.0184 | 0.0268 | 0.0353 | −3% |
| Sr–O | 3.026 | 1 | 0.0058 | 0.0082 | 0.0130 | 0.0184 | 0.0269 | 0.0354 | −8% |
| Sr–O | 3.064 | 1 | 0.0056 | 0.0076 | 0.0119 | 0.0167 | 0.0243 | 0.0321 | −6% |
| Sr–O | 3.090 | 1 | 0.0054 | 0.0072 | 0.0111 | 0.0156 | 0.0226 | 0.0298 | −7% |
| Sr–O | 3.244 | 1 | 0.0051 | 0.0064 | 0.0095 | 0.0132 | 0.0190 | 0.0249 | 7% |
| Sr–O | 3.256 | 1 | 0.0052 | 0.0065 | 0.0098 | 0.0136 | 0.0197 | 0.0258 | 7% |
| Sr–O | 3.287 | 1 | 0.0062 | 0.0086 | 0.0138 | 0.0195 | 0.0285 | 0.0376 | −8% |
| Mo–O | 1.916 | 1 | 0.0022 | 0.0023 | 0.0025 | 0.0029 | 0.0037 | 0.0046 | 51% |
| Mo–O | 1.917 | 1 | 0.0022 | 0.0022 | 0.0024 | 0.0028 | 0.0035 | 0.0043 | 54% |
| Mo–O | 1.926 | 1 | 0.0022 | 0.0023 | 0.0025 | 0.0028 | 0.0036 | 0.0044 | 53% |
| Mo–O | 1.929 | 1 | 0.0022 | 0.0023 | 0.0025 | 0.0029 | 0.0036 | 0.0045 | 53% |
| Mo–O | 1.932 | 1 | 0.0022 | 0.0023 | 0.0025 | 0.0029 | 0.0036 | 0.0045 | 52% |
| Mo–O | 1.934 | 1 | 0.0023 | 0.0023 | 0.0026 | 0.0030 | 0.0039 | 0.0048 | 51% |
| Mo–O | 1.937 | 1 | 0.0023 | 0.0024 | 0.0026 | 0.0031 | 0.0039 | 0.0048 | 51% |
| Mo–O | 1.938 | 1 | 0.0022 | 0.0023 | 0.0025 | 0.0029 | 0.0037 | 0.0046 | 50% |
| Mo–O | 1.938 | 1 | 0.0022 | 0.0023 | 0.0025 | 0.0029 | 0.0036 | 0.0044 | 52% |
| Mo–O | 1.939 | 1 | 0.0023 | 0.0024 | 0.0026 | 0.0031 | 0.0039 | 0.0049 | 50% |
| Mo–O | 1.945 | 1 | 0.0024 | 0.0025 | 0.0027 | 0.0032 | 0.0041 | 0.0051 | 49% |
| Mo–O | 1.945 | 1 | 0.0024 | 0.0024 | 0.0027 | 0.0032 | 0.0041 | 0.0051 | 51% |
| Mo–O | 1.947 | 1 | 0.0023 | 0.0024 | 0.0026 | 0.0030 | 0.0038 | 0.0047 | 65% |
| Mo–O | 1.948 | 1 | 0.0023 | 0.0023 | 0.0026 | 0.0030 | 0.0038 | 0.0047 | 51% |
| Mo–O | 1.949 | 1 | 0.0023 | 0.0023 | 0.0026 | 0.0030 | 0.0039 | 0.0048 | 50% |
| Mo–O | 1.952 | 1 | 0.0023 | 0.0023 | 0.0026 | 0.0030 | 0.0038 | 0.0047 | 50% |
| Mo–O | 1.963 | 1 | 0.0023 | 0.0024 | 0.0027 | 0.0031 | 0.0040 | 0.0050 | 50% |
| Mo–O | 1.964 | 1 | 0.0023 | 0.0024 | 0.0027 | 0.0031 | 0.0040 | 0.0050 | 49% |
| Mo–O | 1.965 | 1 | 0.0023 | 0.0023 | 0.0025 | 0.0029 | 0.0036 | 0.0044 | 66% |
| Mo–O | 1.965 | 1 | 0.0023 | 0.0024 | 0.0027 | 0.0031 | 0.0040 | 0.0050 | 49% |
| Mo–O | 1.966 | 1 | 0.0024 | 0.0025 | 0.0028 | 0.0033 | 0.0043 | 0.0053 | 50% |
| Mo–O | 1.966 | 1 | 0.0023 | 0.0024 | 0.0027 | 0.0032 | 0.0041 | 0.0051 | 48% |
| Mo–O | 1.967 | 1 | 0.0024 | 0.0025 | 0.0027 | 0.0031 | 0.0040 | 0.0050 | 64% |
| Mo–O | 1.972 | 1 | 0.0023 | 0.0023 | 0.0025 | 0.0029 | 0.0036 | 0.0044 | 68% |
| Mo–O | 1.973 | 1 | 0.0023 | 0.0023 | 0.0025 | 0.0029 | 0.0036 | 0.0045 | 65% |
| Mo–O | 1.976 | 1 | 0.0024 | 0.0024 | 0.0027 | 0.0032 | 0.0041 | 0.0051 | 47% |
| Mo–O | 1.979 | 1 | 0.0024 | 0.0024 | 0.0026 | 0.0030 | 0.0038 | 0.0047 | 65% |
| Mo–O | 1.979 | 1 | 0.0024 | 0.0024 | 0.0026 | 0.0030 | 0.0037 | 0.0046 | 64% |
| Mo–O | 1.981 | 1 | 0.0025 | 0.0026 | 0.0029 | 0.0035 | 0.0046 | 0.0057 | 45% |
| Mo–O | 1.982 | 1 | 0.0023 | 0.0024 | 0.0026 | 0.0029 | 0.0037 | 0.0046 | 64% |
| Mo–O | 1.982 | 1 | 0.0024 | 0.0024 | 0.0026 | 0.0030 | 0.0037 | 0.0046 | 63% |
| Mo–O | 1.983 | 1 | 0.0024 | 0.0024 | 0.0026 | 0.0030 | 0.0037 | 0.0046 | 65% |
| Mo–O | 1.985 | 1 | 0.0024 | 0.0024 | 0.0026 | 0.0030 | 0.0038 | 0.0047 | 63% |
| Mo–O | 1.987 | 1 | 0.0023 | 0.0023 | 0.0025 | 0.0029 | 0.0036 | 0.0045 | 64% |
| Mo–O | 1.990 | 1 | 0.0024 | 0.0024 | 0.0026 | 0.0030 | 0.0038 | 0.0047 | 66% |
| Mo–O | 1.993 | 1 | 0.0025 | 0.0025 | 0.0028 | 0.0033 | 0.0042 | 0.0052 | 62% |
| Mo–O | 1.993 | 1 | 0.0023 | 0.0024 | 0.0026 | 0.0030 | 0.0037 | 0.0046 | 64% |
| Mo–O | 1.997 | 1 | 0.0025 | 0.0025 | 0.0027 | 0.0032 | 0.0041 | 0.0051 | 65% |
| Mo–O | 1.997 | 1 | 0.0024 | 0.0025 | 0.0027 | 0.0031 | 0.0039 | 0.0049 | 65% |
| Mo–O | 1.998 | 1 | 0.0024 | 0.0024 | 0.0026 | 0.0030 | 0.0038 | 0.0047 | 64% |
| Mo–O | 1.998 | 1 | 0.0024 | 0.0025 | 0.0027 | 0.0032 | 0.0041 | 0.0051 | 63% |
| Mo–O | 1.999 | 1 | 0.0024 | 0.0024 | 0.0026 | 0.0030 | 0.0038 | 0.0047 | 63% |
| Mo–O | 1.999 | 1 | 0.0024 | 0.0024 | 0.0026 | 0.0030 | 0.0037 | 0.0046 | 64% |
| Mo–O | 2.001 | 1 | 0.0025 | 0.0025 | 0.0027 | 0.0032 | 0.0041 | 0.0051 | 63% |
| Mo–O | 2.001 | 1 | 0.0027 | 0.0029 | 0.0033 | 0.0041 | 0.0054 | 0.0068 | 47% |
| Mo–O | 2.004 | 1 | 0.0024 | 0.0024 | 0.0026 | 0.0031 | 0.0039 | 0.0048 | 64% |
| Mo–O | 2.008 | 1 | 0.0029 | 0.0031 | 0.0037 | 0.0045 | 0.0061 | 0.0078 | 46% |
| Mo–O | 2.033 | 1 | 0.0028 | 0.0029 | 0.0034 | 0.0042 | 0.0055 | 0.0070 | 65% |
| Mo–O | 2.126 | 1 | 0.0028 | 0.0029 | 0.0033 | 0.0040 | 0.0053 | 0.0067 | 45% |
| Mo–O | 2.127 | 1 | 0.0028 | 0.0029 | 0.0034 | 0.0041 | 0.0054 | 0.0069 | 45% |
| Mo–O | 2.130 | 1 | 0.0028 | 0.0030 | 0.0035 | 0.0043 | 0.0057 | 0.0072 | 49% |
| Mo–O | 2.131 | 1 | 0.0028 | 0.0029 | 0.0034 | 0.0042 | 0.0056 | 0.0071 | 45% |
| Mo–O | 2.133 | 1 | 0.0028 | 0.0029 | 0.0034 | 0.0041 | 0.0055 | 0.0070 | 43% |
| Mo–O | 2.144 | 1 | 0.0028 | 0.0030 | 0.0035 | 0.0042 | 0.0056 | 0.0071 | 46% |
| Mo–O | 2.146 | 1 | 0.0028 | 0.0030 | 0.0035 | 0.0042 | 0.0056 | 0.0071 | 43% |
| Mo–O | 2.146 | 1 | 0.0029 | 0.0030 | 0.0036 | 0.0044 | 0.0059 | 0.0075 | 44% |
| Mo–O | 2.149 | 1 | 0.0029 | 0.0031 | 0.0036 | 0.0044 | 0.0059 | 0.0075 | 43% |
| Mo–O | 2.151 | 1 | 0.0029 | 0.0031 | 0.0036 | 0.0044 | 0.0058 | 0.0074 | 41% |
| Mo–O | 2.153 | 1 | 0.0030 | 0.0032 | 0.0038 | 0.0047 | 0.0063 | 0.0080 | 41% |
| Mo–O | 2.155 | 1 | 0.0029 | 0.0030 | 0.0035 | 0.0043 | 0.0057 | 0.0073 | 42% |
| Mo–O | 2.155 | 1 | 0.0029 | 0.0031 | 0.0036 | 0.0044 | 0.0059 | 0.0076 | 41% |
| Mo–O | 2.162 | 1 | 0.0030 | 0.0032 | 0.0038 | 0.0047 | 0.0064 | 0.0081 | 39% |
| Mo–O | 2.164 | 1 | 0.0030 | 0.0032 | 0.0038 | 0.0048 | 0.0064 | 0.0082 | 39% |
| Mo–O | 2.165 | 1 | 0.0030 | 0.0032 | 0.0038 | 0.0047 | 0.0063 | 0.0081 | 39% |
| Mo–O | 2.167 | 1 | 0.0030 | 0.0032 | 0.0038 | 0.0046 | 0.0062 | 0.0079 | 40% |
| Mo–O | 2.169 | 1 | 0.0030 | 0.0032 | 0.0039 | 0.0048 | 0.0064 | 0.0082 | 38% |
| Mo–O | 2.170 | 1 | 0.0030 | 0.0031 | 0.0037 | 0.0045 | 0.0061 | 0.0077 | 40% |
| Mo–O | 2.170 | 1 | 0.0030 | 0.0031 | 0.0037 | 0.0045 | 0.0061 | 0.0077 | 39% |
| Mo–O | 2.174 | 1 | 0.0030 | 0.0032 | 0.0038 | 0.0048 | 0.0064 | 0.0082 | 41% |
| Mo–O | 2.182 | 1 | 0.0032 | 0.0034 | 0.0040 | 0.0050 | 0.0068 | 0.0087 | 38% |
| Mo–O | 2.186 | 1 | 0.0031 | 0.0033 | 0.0040 | 0.0049 | 0.0066 | 0.0085 | 39% |
| Mo–O | 2.202 | 1 | 0.0033 | 0.0036 | 0.0043 | 0.0055 | 0.0075 | 0.0096 | 38% |
| Eu–O | 2.559 | 1 | 0.0045 | 0.0052 | 0.0072 | 0.0098 | 0.0139 | 0.0182 | 40% |
| Eu–O | 2.561 | 1 | 0.0042 | 0.0047 | 0.0065 | 0.0087 | 0.0124 | 0.0162 | 44% |
| Eu–O | 2.564 | 1 | 0.0042 | 0.0047 | 0.0064 | 0.0086 | 0.0122 | 0.0160 | 43% |
| Eu–O | 2.582 | 1 | 0.0037 | 0.0046 | 0.0067 | 0.0091 | 0.0129 | 0.0169 | 28% |
| Eu–O | 2.588 | 1 | 0.0037 | 0.0047 | 0.0067 | 0.0092 | 0.0131 | 0.0171 | 27% |
| Eu–O | 2.590 | 1 | 0.0038 | 0.0048 | 0.0070 | 0.0096 | 0.0137 | 0.0179 | 28% |
| Eu–O | 2.596 | 1 | 0.0042 | 0.0050 | 0.0069 | 0.0094 | 0.0133 | 0.0174 | 29% |
| Eu–O | 2.613 | 1 | 0.0040 | 0.0052 | 0.0078 | 0.0107 | 0.0153 | 0.0201 | 25% |
| Eu–O | 2.620 | 1 | 0.0043 | 0.0051 | 0.0071 | 0.0097 | 0.0137 | 0.0180 | 27% |
| Eu–O | 2.621 | 1 | 0.0048 | 0.0058 | 0.0084 | 0.0115 | 0.0166 | 0.0217 | 30% |
| Eu–O | 2.632 | 1 | 0.0055 | 0.0069 | 0.0105 | 0.0147 | 0.0214 | 0.0281 | 33% |
| Eu–O | 2.658 | 1 | 0.0051 | 0.0063 | 0.0095 | 0.0131 | 0.0190 | 0.0249 | 25% |
| Eu–O | 2.752 | 1 | 0.0051 | 0.0066 | 0.0100 | 0.0140 | 0.0203 | 0.0267 | 10% |
| Eu–O | 2.777 | 1 | 0.0054 | 0.0071 | 0.0110 | 0.0154 | 0.0224 | 0.0296 | 8% |
| Eu–O | 2.829 | 1 | 0.0061 | 0.0084 | 0.0135 | 0.0192 | 0.0281 | 0.0371 | −2% |
| Eu–O | 2.879 | 1 | 0.0060 | 0.0093 | 0.0154 | 0.0220 | 0.0323 | 0.0428 | −5% |
| Eu–O | 3.009 | 1 | 0.0051 | 0.0074 | 0.0118 | 0.0166 | 0.0242 | 0.0319 | −7% |
| Eu–O | 3.023 | 1 | 0.0052 | 0.0075 | 0.0120 | 0.0169 | 0.0247 | 0.0325 | −7% |
| Eu–O | 3.088 | 1 | 0.0052 | 0.0076 | 0.0122 | 0.0173 | 0.0252 | 0.0333 | −7% |
| Eu–O | 3.094 | 1 | 0.0049 | 0.0069 | 0.0109 | 0.0153 | 0.0222 | 0.0293 | −5% |
| Eu–O | 3.243 | 1 | 0.0049 | 0.0065 | 0.0101 | 0.0141 | 0.0204 | 0.0268 | 5% |
| Eu–O | 3.244 | 1 | 0.0050 | 0.0067 | 0.0103 | 0.0144 | 0.0209 | 0.0275 | 6% |
| Pb–O | 2.316 | 1 | 0.0036 | 0.0041 | 0.0054 | 0.0071 | 0.0099 | 0.0129 | 51% |
| Pb–O | 2.326 | 1 | 0.0036 | 0.0041 | 0.0054 | 0.0071 | 0.0100 | 0.0129 | 48% |
| Pb–O | 2.331 | 1 | 0.0037 | 0.0042 | 0.0057 | 0.0076 | 0.0107 | 0.0140 | 50% |
| Pb–O | 2.346 | 1 | 0.0038 | 0.0045 | 0.0061 | 0.0082 | 0.0116 | 0.0151 | 45% |
| Pb–O | 2.347 | 1 | 0.0038 | 0.0045 | 0.0062 | 0.0083 | 0.0117 | 0.0152 | 46% |
| Pb–O | 2.348 | 1 | 0.0038 | 0.0045 | 0.0062 | 0.0083 | 0.0117 | 0.0153 | 44% |
| Pb–O | 2.348 | 1 | 0.0039 | 0.0046 | 0.0063 | 0.0085 | 0.0120 | 0.0157 | 45% |
| Pb–O | 2.360 | 1 | 0.0040 | 0.0048 | 0.0066 | 0.0089 | 0.0127 | 0.0166 | 42% |
| Pb–O | 2.407 | 1 | 0.0042 | 0.0052 | 0.0074 | 0.0101 | 0.0145 | 0.0190 | 40% |
| Pb–O | 2.428 | 1 | 0.0045 | 0.0055 | 0.0080 | 0.0110 | 0.0158 | 0.0207 | 35% |
| Pb–O | 2.446 | 1 | 0.0048 | 0.0065 | 0.0099 | 0.0138 | 0.0200 | 0.0264 | 24% |
| Pb–O | 2.477 | 1 | 0.0050 | 0.0067 | 0.0104 | 0.0146 | 0.0211 | 0.0278 | 22% |
| Pb–O | 2.482 | 1 | 0.0037 | 0.0051 | 0.0079 | 0.0109 | 0.0157 | 0.0206 | 28% |
| Pb–O | 2.495 | 1 | 0.0053 | 0.0073 | 0.0115 | 0.0162 | 0.0236 | 0.0311 | 17% |
| Pb–O | 2.529 | 1 | 0.0047 | 0.0061 | 0.0092 | 0.0127 | 0.0184 | 0.0241 | 11% |
| Pb–O | 2.539 | 1 | 0.0051 | 0.0069 | 0.0107 | 0.0150 | 0.0217 | 0.0286 | 4% |
| Pb–O | 2.558 | 1 | 0.0040 | 0.0057 | 0.0088 | 0.0123 | 0.0178 | 0.0234 | 17% |
| Pb–O | 2.560 | 1 | 0.0061 | 0.0093 | 0.0155 | 0.0221 | 0.0325 | 0.0430 | 4% |
| Pb–O | 2.563 | 1 | 0.0051 | 0.0069 | 0.0106 | 0.0149 | 0.0216 | 0.0285 | 5% |
| Pb–O | 2.569 | 1 | 0.0049 | 0.0069 | 0.0107 | 0.0151 | 0.0219 | 0.0289 | 9% |
| Pb–O | 2.578 | 1 | 0.0051 | 0.0069 | 0.0108 | 0.0152 | 0.0221 | 0.0291 | 4% |
| Pb–O | 2.587 | 1 | 0.0041 | 0.0062 | 0.0098 | 0.0138 | 0.0200 | 0.0263 | 15% |
| Pb–O | 2.614 | 1 | 0.0043 | 0.0069 | 0.0112 | 0.0159 | 0.0231 | 0.0305 | 9% |
| Pb–O | 2.621 | 1 | 0.0053 | 0.0074 | 0.0116 | 0.0164 | 0.0239 | 0.0315 | 7% |
| Pb–O | 2.645 | 1 | 0.0040 | 0.0057 | 0.0088 | 0.0123 | 0.0177 | 0.0233 | 12% |
| Pb–O | 2.664 | 1 | 0.0047 | 0.0061 | 0.0093 | 0.0130 | 0.0188 | 0.0247 | 20% |
| Pb–O | 2.710 | 1 | 0.0046 | 0.0060 | 0.0091 | 0.0126 | 0.0182 | 0.0240 | 25% |
| Pb–O | 2.718 | 1 | 0.0041 | 0.0060 | 0.0095 | 0.0133 | 0.0193 | 0.0254 | 8% |
| Pb–O | 2.724 | 1 | 0.0042 | 0.0063 | 0.0101 | 0.0142 | 0.0206 | 0.0272 | 5% |
| Pb–O | 2.725 | 1 | 0.0041 | 0.0061 | 0.0096 | 0.0134 | 0.0195 | 0.0256 | 8% |
| Pb–O | 2.725 | 1 | 0.0041 | 0.0059 | 0.0093 | 0.0130 | 0.0188 | 0.0248 | 8% |
| Pb–O | 2.731 | 1 | 0.0041 | 0.0059 | 0.0092 | 0.0128 | 0.0186 | 0.0244 | 8% |
| Pb–O | 2.732 | 1 | 0.0041 | 0.0058 | 0.0091 | 0.0127 | 0.0183 | 0.0240 | 9% |
| Pb–O | 2.734 | 1 | 0.0046 | 0.0059 | 0.0090 | 0.0124 | 0.0179 | 0.0236 | 23% |
| Pb–O | 2.740 | 1 | 0.0048 | 0.0064 | 0.0100 | 0.0139 | 0.0202 | 0.0266 | 20% |
| Pb–O | 2.745 | 1 | 0.0054 | 0.0080 | 0.0129 | 0.0184 | 0.0268 | 0.0354 | 1% |
| Pb–O | 2.747 | 1 | 0.0041 | 0.0060 | 0.0094 | 0.0132 | 0.0190 | 0.0251 | 8% |
| Pb–O | 2.757 | 1 | 0.0056 | 0.0089 | 0.0146 | 0.0209 | 0.0307 | 0.0406 | −4% |
| Pb–O | 2.759 | 1 | 0.0045 | 0.0058 | 0.0086 | 0.0119 | 0.0171 | 0.0225 | 23% |
| Pb–O | 2.759 | 1 | 0.0046 | 0.0059 | 0.0088 | 0.0122 | 0.0176 | 0.0232 | 22% |
| Pb–O | 2.767 | 1 | 0.0046 | 0.0059 | 0.0089 | 0.0124 | 0.0179 | 0.0235 | 21% |
| Pb–O | 2.782 | 1 | 0.0046 | 0.0074 | 0.0121 | 0.0171 | 0.0250 | 0.0330 | 0% |
| Pb–O | 2.798 | 1 | 0.0045 | 0.0070 | 0.0112 | 0.0159 | 0.0232 | 0.0306 | 1% |
| Pb–O | 2.808 | 1 | 0.0049 | 0.0072 | 0.0115 | 0.0163 | 0.0237 | 0.0312 | 7% |

Where a shell is narrow, a measurement sees its thermal σ² and the static variance of its lengths added together. By kind, and split at any gap of over 0.2 Å, these are:

| Pair | Contacts in the primitive cell | Mean length (Å) | Static variance (Å²) | Thermal σ² at 20 K (Å²) | At 300 K | Range of lengths (Å) | Range of σ² at 300 K |
| --- | --- | --- | --- | --- | --- | --- | --- |
| Mn–O | 6 | 2.335 | 0.0124 | 0.0070 | 0.0237 | 2.215 to 2.526 | 0.0105 to 0.0429 |
| Sr–O | 22 | 2.785 | 0.0643 | 0.0049 | 0.0123 | 2.545 to 3.287 | 0.0078 to 0.0195 |
| Mo–O | 72 | 2.032 | 0.0084 | 0.0026 | 0.0036 | 1.916 to 2.202 | 0.0028 to 0.0055 |
| Eu–O | 22 | 2.778 | 0.0524 | 0.0048 | 0.0132 | 2.559 to 3.244 | 0.0086 to 0.0220 |
| Pb–O | 44 | 2.590 | 0.0249 | 0.0045 | 0.0131 | 2.316 to 2.808 | 0.0071 to 0.0221 |

#### Pair distribution

Every pair within 13.5 Å adds a Gaussian of variance σ² at its distance. With ρᵢⱼ(r) the pairs of two elements per Å and per atom, each counted from both of its atoms, ρ the atoms per Å³ and w an element's weight, G(r) = Σ wᵢ·wⱼ·ρᵢⱼ(r)/(⟨w⟩²·r) − 4πr·ρ. Here ρ = 1/12.382. For X-rays w is taken as the atomic number, and for neutrons it is the natural element's scattering length in pymatgen's table. That length is negative for Mn, whose pairs with the other elements give negative peaks. At 300 K, in 1/Å²:

| r (Å) | X-rays | neutrons |
| --- | --- | --- |
| 1.20 | −1.22 | −1.22 |
| 1.30 | −1.32 | −1.32 |
| 1.40 | −1.42 | −1.42 |
| 1.50 | −1.52 | −1.52 |
| 1.60 | −1.62 | −1.62 |
| 1.70 | −1.73 | −1.73 |
| 1.80 | −1.77 | −1.71 |
| 1.90 | −0.53 | 0.91 |
| 2.00 | 0.23 | 2.53 |
| 2.10 | −1.07 | −0.09 |
| 2.20 | −1.19 | −0.43 |
| 2.30 | −1.54 | −1.31 |
| 2.40 | −0.54 | −0.70 |
| 2.50 | −0.20 | −0.01 |
| 2.60 | −0.91 | 0.56 |
| 2.70 | −0.92 | 2.25 |
| 2.80 | −1.05 | 4.03 |
| 2.90 | −1.35 | 2.65 |
| 3.00 | −1.59 | 0.30 |
| 3.10 | −1.45 | −0.55 |
| 3.20 | 0.66 | −0.25 |
| 3.30 | 4.26 | 0.44 |
| 3.40 | 5.51 | −0.02 |
| 3.50 | 4.17 | −0.91 |
| 3.60 | 2.33 | −1.71 |
| 3.70 | 1.22 | −2.09 |
| 3.80 | 1.33 | −1.55 |
| 3.90 | −0.62 | −1.79 |
| 4.00 | −2.19 | −1.96 |
| 4.10 | −2.51 | −1.14 |
| 4.20 | −1.67 | −0.44 |
| 4.30 | −0.14 | 0.44 |
| 4.40 | 1.31 | 1.32 |
| 4.50 | 3.41 | 2.95 |
| 4.60 | 2.29 | 3.09 |
| 4.70 | −0.63 | 2.08 |
| 4.80 | −1.70 | 1.42 |
| 4.90 | −1.85 | 0.37 |
| 5.00 | −1.62 | −0.48 |
| 5.10 | −1.49 | −0.97 |
| 5.20 | −1.53 | −1.62 |
| 5.30 | −1.43 | −2.21 |
| 5.40 | −1.05 | −2.05 |
| 5.50 | −0.71 | −0.93 |
| 5.60 | −0.99 | 0.22 |
| 5.70 | 0.40 | 1.77 |
| 5.80 | 0.81 | 1.92 |
| 5.90 | −1.80 | −0.39 |
| 6.00 | −3.07 | −1.71 |
| 6.10 | −2.16 | −1.27 |
| 6.20 | 1.46 | 0.65 |
| 6.30 | 5.00 | 2.42 |
| 6.40 | 4.40 | 2.04 |
| 6.50 | 1.76 | 0.44 |
| 6.60 | 0.54 | −0.82 |
| 6.70 | −0.06 | −1.80 |
| 6.80 | −0.58 | −2.27 |
| 6.90 | 0.40 | −1.21 |
| 7.00 | 1.13 | −0.13 |
| 7.10 | 0.14 | 0.08 |
| 7.20 | −0.02 | 1.06 |
| 7.30 | 1.81 | 2.74 |
| 7.40 | 2.44 | 3.45 |
| 7.50 | 0.56 | 1.99 |
| 7.60 | −0.20 | 0.39 |
| 7.70 | −0.58 | −0.91 |
| 7.80 | −2.05 | −2.58 |
| 7.90 | −2.47 | −3.05 |
| 8.00 | −1.84 | −2.11 |

#### Kinetic energies and isotopes

An atom's kinetic energy K is half of its share of every mode's energy, and its mean force constant is its mass times its mean square angular frequency. K exceeds the classical 3kT/2 by an amount that, when hot, goes as the force constant over the mass, so among one element's sites the stiffest draws the heavy isotopes most. Modes too soft to count elsewhere are given their classical energy here. For a nominal isotope one unit heavier than the element's mean mass m, whether or not it has one, ln β = (K/kT − 3/2)/(m + 1), to first order in the mass. For the first site below at 300 K that is (53.084/25.852 − 1.5)/(16.00 + 1) = 32.55×10⁻³. Between two phases at equilibrium the difference of their 1000 ln β is the vibrational part of the fractionation, per thousand. In the heaviest elements the nucleus's size matters more.

| Element | Atoms | Nearest neighbour (Å) | K at 20 K (meV) | K at 300 K | K at 600 K | Force constant (N/m) | 1000 ln β at 300 K | At 600 K |
| --- | --- | --- | --- | --- | --- | --- | --- | --- |
| O | 1 | 1.993 | 40.297 | 53.084 | 85.266 | 201 | 32.55 | 8.77 |
| O | 1 | 1.979 | 40.701 | 53.373 | 85.432 | 206 | 33.21 | 8.96 |
| O | 1 | 1.965 | 41.046 | 53.609 | 85.574 | 210 | 33.75 | 9.12 |
| O | 1 | 1.982 | 40.319 | 53.169 | 85.322 | 203 | 32.75 | 8.84 |
| O | 1 | 2.133 | 34.876 | 49.460 | 83.186 | 146 | 24.31 | 6.41 |
| O | 1 | 2.126 | 35.399 | 49.687 | 83.305 | 149 | 24.82 | 6.54 |
| O | 1 | 2.155 | 34.426 | 49.062 | 82.954 | 139 | 23.40 | 6.14 |
| O | 1 | 2.165 | 31.805 | 47.846 | 82.306 | 123 | 20.63 | 5.40 |
| O | 1 | 1.945 | 38.282 | 51.693 | 84.462 | 180 | 29.39 | 7.86 |
| O | 1 | 1.964 | 38.652 | 52.101 | 84.716 | 187 | 30.32 | 8.15 |
| O | 1 | 1.929 | 39.530 | 52.592 | 84.990 | 194 | 31.43 | 8.46 |
| O | 1 | 1.934 | 39.363 | 52.634 | 85.032 | 195 | 31.53 | 8.51 |
| O | 1 | 1.982 | 41.052 | 53.622 | 85.584 | 210 | 33.78 | 9.13 |
| O | 1 | 1.983 | 39.738 | 52.820 | 85.126 | 198 | 31.95 | 8.61 |
| O | 1 | 1.947 | 39.655 | 53.006 | 85.259 | 201 | 32.38 | 8.76 |
| O | 1 | 1.967 | 37.454 | 51.498 | 84.377 | 178 | 28.94 | 7.76 |
| O | 1 | 2.130 | 34.989 | 49.491 | 83.199 | 146 | 24.38 | 6.42 |
| O | 1 | 2.153 | 33.704 | 48.744 | 82.782 | 135 | 22.68 | 5.95 |
| O | 1 | 2.164 | 32.254 | 48.030 | 82.403 | 125 | 21.05 | 5.52 |
| O | 1 | 2.151 | 34.922 | 49.326 | 83.097 | 143 | 24.00 | 6.30 |
| O | 1 | 1.916 | 39.596 | 52.739 | 85.090 | 197 | 31.77 | 8.57 |
| O | 1 | 1.926 | 40.475 | 53.198 | 85.340 | 203 | 32.81 | 8.86 |
| O | 1 | 1.952 | 38.375 | 52.121 | 84.750 | 188 | 30.36 | 8.19 |
| O | 1 | 1.917 | 39.836 | 52.923 | 85.201 | 200 | 32.19 | 8.70 |
| O | 1 | 1.972 | 40.278 | 53.193 | 85.343 | 203 | 32.80 | 8.86 |
| O | 1 | 1.979 | 40.661 | 53.401 | 85.459 | 206 | 33.28 | 8.99 |
| O | 1 | 1.985 | 40.413 | 53.196 | 85.334 | 203 | 32.81 | 8.85 |
| O | 1 | 1.973 | 41.163 | 53.692 | 85.622 | 211 | 33.94 | 9.18 |
| O | 1 | 2.182 | 32.300 | 47.987 | 82.374 | 124 | 20.96 | 5.48 |
| O | 1 | 2.127 | 35.095 | 49.585 | 83.257 | 147 | 24.59 | 6.49 |
| O | 1 | 2.149 | 35.211 | 49.552 | 83.227 | 147 | 24.52 | 6.45 |
| O | 1 | 2.144 | 34.587 | 49.395 | 83.151 | 145 | 24.16 | 6.37 |
| O | 1 | 1.966 | 37.485 | 51.335 | 84.268 | 175 | 28.57 | 7.64 |
| O | 1 | 2.001 | 32.965 | 48.940 | 82.949 | 140 | 23.13 | 6.14 |
| O | 1 | 1.939 | 38.299 | 52.006 | 84.679 | 186 | 30.10 | 8.10 |
| O | 1 | 1.963 | 38.307 | 51.912 | 84.608 | 184 | 29.89 | 8.02 |
| Mn | 1 | 2.215 | 12.230 | 40.333 | 78.346 | 69 | 1.08 | 0.27 |
| Sr | 1 | 2.545 | 12.963 | 40.377 | 78.364 | 113 | 0.70 | 0.18 |
| Sr | 1 | 2.548 | 12.264 | 40.234 | 78.292 | 103 | 0.64 | 0.16 |
| Mo | 1 | 1.945 | 24.098 | 44.560 | 80.573 | 466 | 2.31 | 0.60 |
| Mo | 1 | 1.916 | 24.162 | 44.626 | 80.610 | 472 | 2.33 | 0.61 |
| Mo | 1 | 1.937 | 24.206 | 44.616 | 80.602 | 471 | 2.33 | 0.61 |
| Mo | 1 | 1.929 | 23.920 | 44.509 | 80.545 | 462 | 2.29 | 0.60 |
| Mo | 1 | 1.938 | 24.214 | 44.626 | 80.606 | 471 | 2.33 | 0.61 |
| Mo | 1 | 1.926 | 24.096 | 44.571 | 80.579 | 467 | 2.31 | 0.60 |
| Mo | 1 | 1.934 | 24.297 | 44.739 | 80.673 | 482 | 2.38 | 0.62 |
| Mo | 1 | 1.917 | 24.290 | 44.666 | 80.631 | 475 | 2.35 | 0.61 |
| Mo | 1 | 1.947 | 23.096 | 44.153 | 80.357 | 433 | 2.14 | 0.56 |
| Mo | 1 | 1.945 | 23.352 | 44.256 | 80.410 | 441 | 2.19 | 0.57 |
| Mo | 1 | 1.932 | 23.997 | 44.546 | 80.567 | 465 | 2.30 | 0.60 |
| Mo | 1 | 1.939 | 23.819 | 44.474 | 80.525 | 459 | 2.27 | 0.59 |
| Eu | 1 | 2.561 | 9.077 | 39.593 | 77.967 | 99 | 0.21 | 0.05 |
| Eu | 1 | 2.559 | 9.254 | 39.622 | 77.981 | 103 | 0.21 | 0.05 |
| Pb | 1 | 2.348 | 7.738 | 39.428 | 77.885 | 108 | 0.12 | 0.03 |
| Pb | 1 | 2.407 | 7.452 | 39.368 | 77.854 | 98 | 0.11 | 0.03 |
| Pb | 1 | 2.477 | 6.579 | 39.231 | 77.785 | 76 | 0.08 | 0.02 |
| Pb | 1 | 2.331 | 7.760 | 39.441 | 77.892 | 111 | 0.12 | 0.03 |
| Pb | 1 | 2.346 | 7.891 | 39.453 | 77.898 | 113 | 0.13 | 0.03 |
| Pb | 1 | 2.316 | 8.037 | 39.482 | 77.913 | 118 | 0.13 | 0.03 |
| Pb | 1 | 2.446 | 6.983 | 39.292 | 77.816 | 86 | 0.10 | 0.02 |

### Limits

As a test, six supercells were drawn from the harmonic phonons' own distribution of displacements, with zero-point motion. This is the rms force that the harmonic constants miss in them, as a share of the whole, at the first of 100, 300 and 600 K where it passes 40%. The test's supercell is smaller than the phonons', and has harmonic constants of its own. A large share need not shift an element's mean frequency much.

| T (K) | All atoms of ordering F3-11 | O | Mn | Sr | Mo | Eu | Pb |
| --- | --- | --- | --- | --- | --- | --- | --- |
| 300 | 24% | 23% | 43% | 25% | 21% | 27% | 41% |

| T (K) | All atoms of ordering F3-1 | O | Mn | Sr | Mo | Eu | Pb |
| --- | --- | --- | --- | --- | --- | --- | --- |
| 600 | 32% | 31% | 57% | 41% | 27% | 33% | 48% |

| T (K) | All atoms of ordering F3-115 | O | Mn | Sr | Mo | Eu | Pb |
| --- | --- | --- | --- | --- | --- | --- | --- |
| 100 | 18% | 17% | 44% | 20% | 19% | 23% | 27% |

The motion is harmonic, so the peaks are symmetric. These values have no error bar of their own. The potential has no spins, so magnetic order, its heat capacity and its coupling to the lattice are left out. For Mn in ordering F3-11 43% of the rms force isn't harmonic at 300 K, so that element's motion is rough from there. For Mn in ordering F3-1 57% of the rms force isn't harmonic at 600 K, so that element's motion is rough from there. For Mn in ordering F3-115 44% of the rms force isn't harmonic at 100 K, so that element's motion is rough from there. No separate long-range electric term is added to the phonons, so the splitting of longitudinal from transverse optical modes is missing at Γ and rough near it. The Pb–O shell has no clear end, as the next distance after 2.835 Å is 2.904 Å. Neutrons are strongly absorbed by natural Eu, and that absorption is left out.

## Molecular dynamics of Sr2Eu2MnMo12Pb7O36, polymorph F3

Classical molecular dynamics in a learned interatomic potential, by velocity Verlet with stochastic rescaling of the velocities and of the cell, which sample the constant-temperature, constant-pressure ensemble. It asks whether the structure survives heat, where it melts, and how its atoms move. The nuclei are classical, which overstates the heat capacity and the expansion of light or stiffly bound atoms near room temperature, and understates their motion. The potential has no explicit electrons or spins. The runs last tens of picoseconds in small boxes, so surviving them shows that nothing happens quickly, and says nothing of slow decomposition.

Polymorph F3 has several orderings. Those run were F3-11 (58%) and F3-1 (23%), with the shares that they stand for at 300 K, by which the averages are weighted. No run is long enough for the orderings to come to equilibrium, so each keeps the one that it began with unless atoms are seen to move.

### Ordering F3-11

#### The box

Relaxed again in the learned potential, the cell has 60 atoms, with a = 5.799, b = 11.187 and c = 13.071 Å, α = 64.8°, β = 77.2° and γ = 90.0°. Its volume is 12.394 Å³ per atom, 0.6% less than in r²SCAN+rVV10. This is the smallest cell with its shortest edges, and all directions below refer to it.

| Atom | Element | x | y | z |
| --- | --- | --- | --- | --- |
| 1 | O | 0.0044 | 0.7384 | 0.5265 |
| 2 | O | 0.1989 | 0.9227 | 0.1428 |
| 3 | O | 0.1625 | 0.4280 | 0.1413 |
| 4 | O | 0.3085 | 0.5673 | 0.8572 |
| 5 | O | 0.8642 | 0.3484 | 0.8126 |
| 6 | O | 0.3039 | 0.8176 | 0.8527 |
| 7 | O | 0.3437 | 0.3194 | 0.8552 |
| 8 | O | 0.5148 | 0.5091 | 0.4790 |
| 9 | O | 0.9676 | 0.1267 | 0.0009 |
| 10 | O | 0.2231 | 0.2893 | 0.6662 |
| 11 | O | 0.2086 | 0.0438 | 0.6630 |
| 12 | O | 0.2152 | 0.2020 | 0.3323 |
| 13 | O | 0.3403 | 0.0657 | 0.8561 |
| 14 | O | 0.5301 | 0.2626 | 0.4621 |
| 15 | O | 0.4962 | 0.7587 | 0.4817 |
| 16 | O | 0.6480 | 0.9129 | 0.1850 |
| 17 | O | 0.1617 | 0.6731 | 0.1450 |
| 18 | O | 0.6840 | 0.1623 | 0.2035 |
| 19 | O | 0.6421 | 0.6628 | 0.1865 |
| 20 | O | 0.8250 | 0.8509 | 0.8121 |
| 21 | O | 0.2704 | 0.4643 | 0.3333 |
| 22 | O | 0.5407 | 0.6262 | 0.9999 |
| 23 | O | 0.5668 | 0.3721 | 0.0036 |
| 24 | O | 0.6289 | 0.5416 | 0.6684 |
| 25 | O | 0.6620 | 0.4042 | 0.1989 |
| 26 | O | 0.8633 | 0.6009 | 0.8113 |
| 27 | O | 0.8308 | 0.0973 | 0.8146 |
| 28 | O | 0.9722 | 0.2440 | 0.5204 |
| 29 | O | 0.5195 | 0.0182 | 0.4695 |
| 30 | O | 0.9949 | 0.4873 | 0.5247 |
| 31 | O | 0.9768 | 0.9920 | 0.5223 |
| 32 | O | 0.2072 | 0.1729 | 0.1418 |
| 33 | O | 0.6058 | 0.7934 | 0.6664 |
| 34 | O | 0.8911 | 0.9559 | 0.3346 |
| 35 | O | 0.8776 | 0.7087 | 0.3337 |
| 36 | O | 0.9451 | 0.8744 | 0.9993 |
| 37 | Mn | 0.8385 | 0.1482 | 0.3470 |
| 38 | Sr | 0.5022 | 0.8614 | 0.9993 |
| 39 | Sr | 0.0074 | 0.3590 | 0.0047 |
| 40 | Mo | 0.0942 | 0.1925 | 0.8345 |
| 41 | Mo | 0.2563 | 0.3594 | 0.4986 |
| 42 | Mo | 0.0815 | 0.9744 | 0.8309 |
| 43 | Mo | 0.2496 | 0.1427 | 0.4963 |
| 44 | Mo | 0.4120 | 0.5290 | 0.1659 |
| 45 | Mo | 0.5787 | 0.6944 | 0.8344 |
| 46 | Mo | 0.4229 | 0.3088 | 0.1710 |
| 47 | Mo | 0.5922 | 0.4753 | 0.8342 |
| 48 | Mo | 0.7521 | 0.8577 | 0.5009 |
| 49 | Mo | 0.9326 | 0.0274 | 0.1664 |
| 50 | Mo | 0.7541 | 0.6384 | 0.5007 |
| 51 | Mo | 0.9155 | 0.8065 | 0.1678 |
| 52 | Eu | 0.1641 | 0.8075 | 0.6678 |
| 53 | Eu | 0.8373 | 0.4667 | 0.3312 |
| 54 | Pb | 0.0156 | 0.6514 | 0.9997 |
| 55 | Pb | 0.3525 | 0.6874 | 0.3356 |
| 56 | Pb | 0.4925 | 0.1521 | 0.9980 |
| 57 | Pb | 0.1631 | 0.5182 | 0.6639 |
| 58 | Pb | 0.6839 | 0.0253 | 0.6621 |
| 59 | Pb | 0.3620 | 0.9847 | 0.3255 |
| 60 | Pb | 0.6855 | 0.3087 | 0.6718 |

It was repeated 3×2×1 times, which gives 360 atoms and a box 11.5 Å wide at its narrowest. The time step was 2 fs, set by the lightest atom.

#### Heating until it flows

Three independent runs began at 100 K and were heated at 20 K/ps at zero pressure, with the cell free to change size and shape. The first run's table has every element. Each row is a mean over 2 ps. An element's order is the projection of its 20 strongest Bragg amplitudes on those of the crystal at rest, Re Σ F(hkl) F₀(hkl)* / Σ |F₀(hkl)|². Vibration lowers it gently, and melting takes it to 0. Its move is the mean squared shift, in Å², of its atoms' mean positions since two rows before. The order counts as lost from where its mean over the atoms stays under 0.25, which sliding layers or turning groups can bring about too. The box flows from where every element's move stays over 1.5 Å².

| T (K) | Enthalpy (meV/atom) | V (Å³/atom) | O order | Mn order | Sr order | Mo order | Eu order | Pb order | Mean order | O move | Mn move | Sr move | Mo move | Eu move | Pb move |
| --- | --- | --- | --- | --- | --- | --- | --- | --- | --- | --- | --- | --- | --- | --- | --- |
| 120 | 0.0 | 12.443 | 0.99 | 1.00 | 1.00 | 1.00 | 1.00 | 0.99 | 0.99 | 0.00 | 0.00 | 0.00 | 0.00 | 0.00 | 0.00 |
| 160 | 10.0 | 12.434 | 0.99 | 1.00 | 1.00 | 1.00 | 1.00 | 0.99 | 0.99 | 0.00 | 0.00 | 0.00 | 0.00 | 0.00 | 0.00 |
| 200 | 21.5 | 12.471 | 0.99 | 0.99 | 0.99 | 0.99 | 0.99 | 0.99 | 0.99 | 0.00 | 0.00 | 0.00 | 0.00 | 0.00 | 0.00 |
| 240 | 32.1 | 12.479 | 0.98 | 0.99 | 0.99 | 0.99 | 0.99 | 0.98 | 0.99 | 0.00 | 0.00 | 0.00 | 0.00 | 0.00 | 0.00 |
| 280 | 41.6 | 12.473 | 0.98 | 0.99 | 0.99 | 0.99 | 0.99 | 0.98 | 0.98 | 0.00 | 0.00 | 0.00 | 0.00 | 0.00 | 0.00 |
| 320 | 52.7 | 12.522 | 0.98 | 0.98 | 0.99 | 0.99 | 0.99 | 0.97 | 0.98 | 0.00 | 0.00 | 0.00 | 0.00 | 0.00 | 0.00 |
| 360 | 63.7 | 12.530 | 0.97 | 0.99 | 0.99 | 0.99 | 0.99 | 0.97 | 0.98 | 0.00 | 0.00 | 0.00 | 0.00 | 0.00 | 0.00 |
| 400 | 73.7 | 12.533 | 0.97 | 0.97 | 0.99 | 0.99 | 0.98 | 0.96 | 0.98 | 0.00 | 0.02 | 0.00 | 0.00 | 0.00 | 0.00 |
| 440 | 88.0 | 12.553 | 0.97 | 0.97 | 0.99 | 0.99 | 0.98 | 0.96 | 0.97 | 0.00 | 0.03 | 0.00 | 0.00 | 0.00 | 0.00 |
| 480 | 97.3 | 12.587 | 0.97 | 0.96 | 0.99 | 0.98 | 0.98 | 0.95 | 0.97 | 0.00 | 0.05 | 0.00 | 0.00 | 0.00 | 0.00 |
| 520 | 106.0 | 12.588 | 0.96 | 0.96 | 0.99 | 0.98 | 0.98 | 0.96 | 0.97 | 0.00 | 0.03 | 0.00 | 0.00 | 0.00 | 0.00 |
| 560 | 117.7 | 12.592 | 0.96 | 0.96 | 0.98 | 0.98 | 0.98 | 0.95 | 0.97 | 0.00 | 0.08 | 0.00 | 0.00 | 0.00 | 0.00 |
| 600 | 126.3 | 12.648 | 0.96 | 0.97 | 0.98 | 0.98 | 0.98 | 0.94 | 0.96 | 0.00 | 0.03 | 0.00 | 0.00 | 0.00 | 0.00 |
| 640 | 140.3 | 12.670 | 0.95 | 0.96 | 0.99 | 0.98 | 0.98 | 0.95 | 0.96 | 0.00 | 0.05 | 0.00 | 0.00 | 0.00 | 0.00 |
| 680 | 144.6 | 12.615 | 0.95 | 0.97 | 0.98 | 0.98 | 0.97 | 0.94 | 0.96 | 0.00 | 0.02 | 0.00 | 0.00 | 0.00 | 0.00 |
| 720 | 156.1 | 12.625 | 0.95 | 0.96 | 0.98 | 0.98 | 0.98 | 0.94 | 0.95 | 0.00 | 0.02 | 0.00 | 0.00 | 0.00 | 0.00 |
| 760 | 170.1 | 12.689 | 0.95 | 0.95 | 0.98 | 0.97 | 0.97 | 0.93 | 0.95 | 0.00 | 0.04 | 0.00 | 0.00 | 0.00 | 0.00 |
| 800 | 181.5 | 12.712 | 0.94 | 0.96 | 0.98 | 0.97 | 0.97 | 0.93 | 0.95 | 0.00 | 0.02 | 0.00 | 0.00 | 0.00 | 0.00 |
| 840 | 193.5 | 12.770 | 0.94 | 0.95 | 0.98 | 0.97 | 0.97 | 0.91 | 0.95 | 0.00 | 0.10 | 0.00 | 0.00 | 0.00 | 0.01 |
| 880 | 208.1 | 12.737 | 0.94 | 0.94 | 0.98 | 0.97 | 0.97 | 0.92 | 0.94 | 0.00 | 0.02 | 0.00 | 0.00 | 0.00 | 0.00 |
| 920 | 217.6 | 12.796 | 0.93 | 0.92 | 0.98 | 0.97 | 0.97 | 0.91 | 0.94 | 0.00 | 0.06 | 0.00 | 0.00 | 0.00 | 0.00 |
| 960 | 226.2 | 12.792 | 0.93 | 0.93 | 0.98 | 0.97 | 0.97 | 0.90 | 0.94 | 0.00 | 0.09 | 0.00 | 0.00 | 0.00 | 0.01 |
| 1000 | 237.5 | 12.856 | 0.93 | 0.92 | 0.97 | 0.97 | 0.96 | 0.89 | 0.94 | 0.00 | 0.08 | 0.00 | 0.00 | 0.00 | 0.01 |
| 1040 | 248.8 | 12.815 | 0.92 | 0.90 | 0.97 | 0.96 | 0.96 | 0.90 | 0.93 | 0.00 | 0.15 | 0.00 | 0.00 | 0.00 | 0.01 |
| 1080 | 256.1 | 12.850 | 0.92 | 0.91 | 0.97 | 0.96 | 0.95 | 0.89 | 0.92 | 0.00 | 0.10 | 0.01 | 0.00 | 0.00 | 0.01 |
| 1120 | 275.8 | 12.913 | 0.91 | 0.92 | 0.97 | 0.96 | 0.95 | 0.89 | 0.92 | 0.00 | 0.07 | 0.00 | 0.00 | 0.00 | 0.01 |
| 1160 | 281.3 | 12.855 | 0.90 | 0.93 | 0.97 | 0.96 | 0.95 | 0.88 | 0.91 | 0.00 | 0.07 | 0.00 | 0.00 | 0.00 | 0.01 |
| 1200 | 292.3 | 12.889 | 0.90 | 0.90 | 0.96 | 0.96 | 0.95 | 0.87 | 0.92 | 0.00 | 0.05 | 0.00 | 0.00 | 0.00 | 0.01 |
| 1240 | 305.0 | 12.962 | 0.89 | 0.91 | 0.96 | 0.95 | 0.96 | 0.87 | 0.90 | 0.01 | 0.12 | 0.00 | 0.00 | 0.00 | 0.01 |
| 1280 | 314.2 | 12.978 | 0.89 | 0.91 | 0.97 | 0.95 | 0.94 | 0.87 | 0.90 | 0.01 | 0.09 | 0.00 | 0.00 | 0.00 | 0.01 |
| 1320 | 322.8 | 12.936 | 0.89 | 0.89 | 0.96 | 0.95 | 0.96 | 0.87 | 0.90 | 0.00 | 0.10 | 0.01 | 0.00 | 0.00 | 0.01 |
| 1360 | 333.2 | 13.026 | 0.81 | 0.88 | 0.96 | 0.95 | 0.94 | 0.85 | 0.85 | 0.05 | 0.12 | 0.00 | 0.00 | 0.00 | 0.01 |
| 1400 | 350.1 | 13.033 | 0.80 | 0.89 | 0.96 | 0.95 | 0.95 | 0.86 | 0.85 | 0.08 | 0.11 | 0.01 | 0.00 | 0.01 | 0.01 |
| 1440 | 375.1 | 13.102 | 0.84 | 0.91 | 0.97 | 0.94 | 0.94 | 0.86 | 0.87 | 0.03 | 0.08 | 0.00 | 0.00 | 0.00 | 0.01 |
| 1480 | 373.0 | 13.118 | 0.84 | 0.91 | 0.96 | 0.94 | 0.95 | 0.86 | 0.87 | 0.04 | 0.23 | 0.01 | 0.00 | 0.01 | 0.01 |
| 1520 | 385.5 | 13.155 | 0.80 | 0.89 | 0.96 | 0.94 | 0.94 | 0.84 | 0.85 | 0.02 | 0.13 | 0.01 | 0.00 | 0.01 | 0.01 |
| 1560 | 399.1 | 13.159 | 0.83 | 0.90 | 0.95 | 0.93 | 0.94 | 0.84 | 0.86 | 0.00 | 0.18 | 0.00 | 0.00 | 0.00 | 0.01 |
| 1600 | 400.9 | 13.171 | 0.83 | 0.88 | 0.95 | 0.93 | 0.93 | 0.83 | 0.86 | 0.01 | 0.08 | 0.01 | 0.00 | 0.01 | 0.01 |
| 1640 | 411.2 | 13.205 | 0.85 | 0.87 | 0.96 | 0.94 | 0.93 | 0.83 | 0.87 | 0.01 | 0.08 | 0.00 | 0.00 | 0.01 | 0.01 |
| 1680 | 439.7 | 13.269 | 0.78 | 0.87 | 0.95 | 0.92 | 0.93 | 0.82 | 0.83 | 0.01 | 0.06 | 0.01 | 0.00 | 0.01 | 0.01 |
| 1720 | 441.2 | 13.291 | 0.80 | 0.88 | 0.94 | 0.92 | 0.92 | 0.82 | 0.84 | 0.01 | 0.14 | 0.01 | 0.00 | 0.01 | 0.01 |
| 1760 | 442.5 | 13.158 | 0.80 | 0.89 | 0.95 | 0.93 | 0.94 | 0.83 | 0.84 | 0.01 | 0.11 | 0.01 | 0.00 | 0.01 | 0.01 |
| 1800 | 473.7 | 13.307 | 0.78 | 0.89 | 0.95 | 0.91 | 0.93 | 0.81 | 0.82 | 0.01 | 0.13 | 0.01 | 0.01 | 0.01 | 0.02 |
| 1840 | 488.5 | 13.376 | 0.78 | 0.88 | 0.95 | 0.92 | 0.92 | 0.80 | 0.82 | 0.01 | 0.12 | 0.01 | 0.00 | 0.01 | 0.01 |
| 1880 | 492.0 | 13.316 | 0.78 | 0.87 | 0.94 | 0.92 | 0.93 | 0.80 | 0.82 | 0.01 | 0.06 | 0.01 | 0.01 | 0.01 | 0.01 |
| 1920 | 485.8 | 13.293 | 0.79 | 0.88 | 0.95 | 0.91 | 0.91 | 0.81 | 0.83 | 0.01 | 0.15 | 0.01 | 0.00 | 0.01 | 0.01 |
| 1960 | 504.9 | 13.383 | 0.76 | 0.89 | 0.94 | 0.91 | 0.91 | 0.79 | 0.81 | 0.01 | 0.10 | 0.01 | 0.00 | 0.01 | 0.01 |
| 2000 | 522.8 | 13.334 | 0.76 | 0.89 | 0.94 | 0.91 | 0.91 | 0.83 | 0.81 | 0.01 | 0.17 | 0.01 | 0.00 | 0.01 | 0.01 |
| 2040 | 540.3 | 13.335 | 0.78 | 0.89 | 0.93 | 0.91 | 0.93 | 0.82 | 0.83 | 0.01 | 0.09 | 0.01 | 0.00 | 0.01 | 0.01 |
| 2080 | 567.1 | 13.589 | 0.75 | 0.88 | 0.93 | 0.90 | 0.89 | 0.78 | 0.80 | 0.01 | 0.09 | 0.01 | 0.01 | 0.01 | 0.02 |
| 2120 | 567.0 | 13.513 | 0.73 | 0.89 | 0.93 | 0.89 | 0.91 | 0.78 | 0.78 | 0.01 | 0.13 | 0.01 | 0.00 | 0.01 | 0.02 |
| 2160 | 578.1 | 13.591 | 0.73 | 0.87 | 0.92 | 0.88 | 0.89 | 0.76 | 0.78 | 0.01 | 0.09 | 0.01 | 0.01 | 0.02 | 0.02 |
| 2200 | 609.6 | 13.656 | 0.71 | 0.89 | 0.93 | 0.87 | 0.90 | 0.77 | 0.76 | 0.01 | 0.16 | 0.01 | 0.01 | 0.01 | 0.02 |
| 2240 | 592.5 | 13.496 | 0.73 | 0.90 | 0.92 | 0.88 | 0.88 | 0.77 | 0.78 | 0.01 | 0.12 | 0.01 | 0.01 | 0.01 | 0.02 |
| 2280 | 627.8 | 13.659 | 0.71 | 0.86 | 0.92 | 0.87 | 0.90 | 0.78 | 0.77 | 0.01 | 0.10 | 0.01 | 0.01 | 0.01 | 0.02 |
| 2320 | 659.6 | 13.856 | 0.69 | 0.85 | 0.92 | 0.85 | 0.89 | 0.75 | 0.74 | 0.02 | 0.28 | 0.01 | 0.01 | 0.02 | 0.02 |
| 2360 | 689.1 | 13.892 | 0.67 | 0.85 | 0.91 | 0.84 | 0.89 | 0.73 | 0.73 | 0.02 | 0.06 | 0.01 | 0.01 | 0.02 | 0.02 |
| 2400 | 672.3 | 13.808 | 0.67 | 0.86 | 0.92 | 0.86 | 0.90 | 0.76 | 0.74 | 0.02 | 0.30 | 0.02 | 0.01 | 0.02 | 0.03 |
| 2440 | 691.8 | 13.944 | 0.66 | 0.84 | 0.92 | 0.83 | 0.88 | 0.72 | 0.72 | 0.03 | 0.14 | 0.01 | 0.02 | 0.02 | 0.02 |
| 2480 | 782.6 | 14.655 | 0.47 | 0.75 | 0.87 | 0.66 | 0.77 | 0.61 | 0.55 | 0.50 | 0.28 | 0.07 | 0.20 | 0.14 | 0.13 |
| 2520 | 886.3 | 17.344 | 0.05 | 0.38 | 0.50 | 0.15 | 0.42 | 0.18 | 0.12 | 5.89 | 4.69 | 1.80 | 2.90 | 2.33 | 3.14 |
| 2560 | 906.8 | 18.887 | 0.00 | 0.22 | 0.19 | 0.00 | 0.09 | -0.01 | 0.02 | 14.37 | 9.19 | 8.19 | 7.58 | 6.37 | 11.57 |
| 2600 | 955.6 | 20.282 | 0.00 | 0.25 | 0.12 | 0.03 | 0.02 | 0.00 | 0.02 | 23.14 | 16.28 | 10.81 | 15.75 | 16.89 | 15.69 |
| 2640 | 968.8 | 21.575 | 0.01 | 0.19 | 0.01 | 0.00 | 0.00 | -0.01 | 0.01 | 28.58 | 28.22 | 14.64 | 21.11 | 20.95 | 35.17 |
| 2680 | 1022.7 | 21.805 | 0.01 | 0.12 | 0.05 | 0.00 | 0.07 | 0.00 | 0.01 | 27.19 | 46.96 | 24.33 | 19.16 | 16.28 | 35.84 |
| 2720 | 1010.4 | 22.132 | 0.00 | -0.05 | 0.00 | 0.02 | 0.06 | -0.01 | 0.00 | 28.31 | 29.26 | 21.55 | 20.59 | 26.16 | 37.14 |

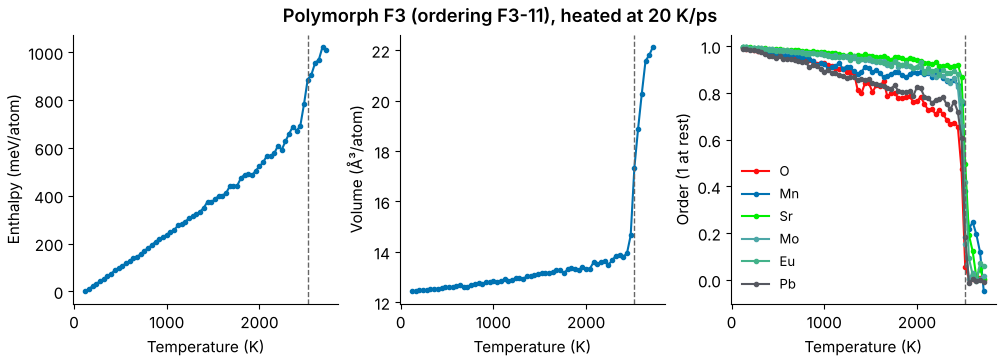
The enthalpy (from the first point), volume and each element's order as polymorph F3 (ordering F3-11) is heated at 20 K/ps in the learned potential. The dashed line, at 2520 K, is where the order's mean over the atoms falls under 0.25 for good.

Heated at 20 K/ps, the crystal lost its order at about 2520 K and flowed from there. A perfect crystal with no surface superheats at this rate, so it would melt below where it flowed.

Another run, with the order's mean over the atoms, and the least move among the elements:

| T (K) | Enthalpy (meV/atom) | V (Å³/atom) | Mean order | Move |
| --- | --- | --- | --- | --- |
| 120 | 0.0 | 12.432 | 0.99 | 0.00 |
| 160 | 9.2 | 12.449 | 0.99 | 0.00 |
| 200 | 19.6 | 12.456 | 0.99 | 0.00 |
| 240 | 31.0 | 12.464 | 0.99 | 0.00 |
| 280 | 40.8 | 12.502 | 0.98 | 0.00 |
| 320 | 49.6 | 12.491 | 0.98 | 0.00 |
| 360 | 60.6 | 12.507 | 0.98 | 0.00 |
| 400 | 74.7 | 12.533 | 0.98 | 0.00 |
| 440 | 84.5 | 12.585 | 0.97 | 0.00 |
| 480 | 98.3 | 12.613 | 0.97 | 0.00 |
| 520 | 105.7 | 12.598 | 0.97 | 0.00 |
| 560 | 115.2 | 12.592 | 0.96 | 0.00 |
| 600 | 128.0 | 12.657 | 0.96 | 0.00 |
| 640 | 135.0 | 12.634 | 0.96 | 0.00 |
| 680 | 151.7 | 12.674 | 0.95 | 0.00 |
| 720 | 160.4 | 12.657 | 0.95 | 0.00 |
| 760 | 169.0 | 12.724 | 0.95 | 0.00 |
| 800 | 181.2 | 12.733 | 0.95 | 0.00 |
| 840 | 189.6 | 12.748 | 0.95 | 0.00 |
| 880 | 202.0 | 12.772 | 0.94 | 0.00 |
| 920 | 217.2 | 12.784 | 0.94 | 0.00 |
| 960 | 228.3 | 12.791 | 0.93 | 0.00 |
| 1000 | 234.0 | 12.853 | 0.93 | 0.00 |
| 1040 | 248.2 | 12.789 | 0.93 | 0.00 |
| 1080 | 263.1 | 12.838 | 0.92 | 0.00 |
| 1120 | 273.0 | 12.898 | 0.92 | 0.00 |
| 1160 | 287.5 | 12.900 | 0.87 | 0.00 |
| 1200 | 292.3 | 12.926 | 0.84 | 0.00 |
| 1240 | 306.7 | 12.976 | 0.85 | 0.00 |
| 1280 | 311.8 | 12.996 | 0.84 | 0.00 |
| 1320 | 327.2 | 13.030 | 0.88 | 0.00 |
| 1360 | 335.9 | 12.991 | 0.87 | 0.00 |
| 1400 | 339.4 | 13.076 | 0.85 | 0.00 |
| 1440 | 364.5 | 13.066 | 0.87 | 0.00 |
| 1480 | 390.5 | 13.174 | 0.86 | 0.00 |
| 1520 | 405.2 | 13.135 | 0.87 | 0.00 |
| 1560 | 398.6 | 13.107 | 0.87 | 0.00 |
| 1600 | 415.2 | 13.180 | 0.85 | 0.00 |
| 1640 | 428.1 | 13.189 | 0.84 | 0.00 |
| 1680 | 429.0 | 13.226 | 0.83 | 0.00 |
| 1720 | 441.9 | 13.163 | 0.84 | 0.00 |
| 1760 | 448.4 | 13.259 | 0.84 | 0.00 |
| 1800 | 460.4 | 13.340 | 0.84 | 0.00 |
| 1840 | 482.4 | 13.315 | 0.83 | 0.00 |
| 1880 | 485.8 | 13.319 | 0.83 | 0.00 |
| 1920 | 495.6 | 13.354 | 0.82 | 0.00 |
| 1960 | 520.5 | 13.394 | 0.81 | 0.00 |
| 2000 | 554.0 | 13.553 | 0.79 | 0.00 |
| 2040 | 572.4 | 13.526 | 0.79 | 0.01 |
| 2080 | 569.8 | 13.490 | 0.80 | 0.01 |
| 2120 | 567.1 | 13.566 | 0.79 | 0.01 |
| 2160 | 577.8 | 13.650 | 0.78 | 0.01 |
| 2200 | 590.6 | 13.612 | 0.79 | 0.01 |
| 2240 | 621.4 | 13.746 | 0.76 | 0.01 |
| 2280 | 618.0 | 13.608 | 0.77 | 0.01 |
| 2320 | 654.2 | 13.806 | 0.74 | 0.01 |
| 2360 | 647.8 | 13.584 | 0.76 | 0.01 |
| 2400 | 693.5 | 13.995 | 0.70 | 0.02 |
| 2440 | 762.1 | 14.509 | 0.59 | 0.08 |
| 2480 | 842.1 | 16.654 | 0.19 | 0.45 |
| 2520 | 931.6 | 19.239 | 0.02 | 5.97 |
| 2560 | 954.7 | 20.179 | 0.01 | 13.42 |
| 2600 | 955.9 | 20.973 | 0.00 | 14.65 |
| 2640 | 953.8 | 21.241 | 0.00 | 14.73 |
| 2680 | 980.0 | 21.047 | 0.00 | 16.66 |

Another run, with the order's mean over the atoms, and the least move among the elements:

| T (K) | Enthalpy (meV/atom) | V (Å³/atom) | Mean order | Move |
| --- | --- | --- | --- | --- |
| 120 | 0.0 | 12.421 | 0.99 | 0.00 |
| 160 | 12.0 | 12.444 | 0.99 | 0.00 |
| 200 | 21.7 | 12.452 | 0.99 | 0.00 |
| 240 | 30.9 | 12.479 | 0.99 | 0.00 |
| 280 | 43.5 | 12.502 | 0.98 | 0.00 |
| 320 | 54.1 | 12.511 | 0.98 | 0.00 |
| 360 | 65.3 | 12.550 | 0.98 | 0.00 |
| 400 | 71.6 | 12.535 | 0.98 | 0.00 |
| 440 | 83.7 | 12.531 | 0.97 | 0.00 |
| 480 | 102.1 | 12.575 | 0.97 | 0.00 |
| 520 | 107.4 | 12.596 | 0.97 | 0.00 |
| 560 | 119.8 | 12.620 | 0.96 | 0.00 |
| 600 | 128.1 | 12.625 | 0.96 | 0.00 |
| 640 | 136.6 | 12.667 | 0.96 | 0.00 |
| 680 | 152.3 | 12.710 | 0.96 | 0.00 |
| 720 | 163.1 | 12.696 | 0.96 | 0.00 |
| 760 | 169.3 | 12.706 | 0.95 | 0.00 |
| 800 | 180.9 | 12.674 | 0.95 | 0.00 |
| 840 | 191.3 | 12.731 | 0.95 | 0.00 |
| 880 | 200.4 | 12.746 | 0.94 | 0.00 |
| 920 | 215.8 | 12.725 | 0.94 | 0.00 |
| 960 | 230.1 | 12.816 | 0.93 | 0.00 |
| 1000 | 244.8 | 12.823 | 0.93 | 0.00 |
| 1040 | 251.4 | 12.828 | 0.92 | 0.00 |
| 1080 | 261.1 | 12.867 | 0.93 | 0.00 |
| 1120 | 282.1 | 12.935 | 0.91 | 0.00 |
| 1160 | 287.8 | 12.932 | 0.91 | 0.00 |
| 1200 | 290.1 | 12.938 | 0.91 | 0.00 |
| 1240 | 302.9 | 12.954 | 0.91 | 0.00 |
| 1280 | 325.9 | 13.015 | 0.89 | 0.00 |
| 1320 | 329.5 | 13.014 | 0.86 | 0.00 |
| 1360 | 345.4 | 13.060 | 0.89 | 0.00 |
| 1400 | 345.6 | 13.037 | 0.86 | 0.00 |
| 1440 | 372.7 | 13.108 | 0.84 | 0.00 |
| 1480 | 374.7 | 13.115 | 0.87 | 0.00 |
| 1520 | 394.6 | 13.091 | 0.86 | 0.00 |
| 1560 | 400.1 | 13.128 | 0.85 | 0.00 |
| 1600 | 402.0 | 13.091 | 0.86 | 0.00 |
| 1640 | 425.0 | 13.246 | 0.83 | 0.00 |
| 1680 | 430.5 | 13.205 | 0.83 | 0.00 |
| 1720 | 457.4 | 13.292 | 0.84 | 0.00 |
| 1760 | 459.3 | 13.279 | 0.85 | 0.00 |
| 1800 | 476.1 | 13.314 | 0.85 | 0.00 |
| 1840 | 499.3 | 13.370 | 0.82 | 0.00 |
| 1880 | 499.6 | 13.358 | 0.82 | 0.00 |
| 1920 | 492.7 | 13.358 | 0.82 | 0.01 |
| 1960 | 512.9 | 13.443 | 0.81 | 0.00 |
| 2000 | 516.1 | 13.414 | 0.81 | 0.00 |
| 2040 | 543.0 | 13.579 | 0.80 | 0.01 |
| 2080 | 564.7 | 13.571 | 0.78 | 0.01 |
| 2120 | 566.2 | 13.553 | 0.78 | 0.01 |
| 2160 | 597.7 | 13.645 | 0.77 | 0.01 |
| 2200 | 589.6 | 13.589 | 0.79 | 0.01 |
| 2240 | 599.1 | 13.573 | 0.79 | 0.01 |
| 2280 | 629.4 | 13.692 | 0.75 | 0.01 |
| 2320 | 640.8 | 13.689 | 0.74 | 0.01 |
| 2360 | 673.7 | 13.925 | 0.72 | 0.02 |
| 2400 | 693.8 | 13.927 | 0.71 | 0.01 |
| 2440 | 691.1 | 14.028 | 0.70 | 0.02 |
| 2480 | 669.6 | 13.823 | 0.74 | 0.01 |
| 2520 | 726.9 | 14.096 | 0.70 | 0.03 |
| 2560 | 781.7 | 14.668 | 0.54 | 0.12 |
| 2600 | 905.1 | 17.430 | 0.12 | 1.90 |
| 2640 | 949.5 | 19.478 | 0.01 | 6.58 |
| 2680 | 967.7 | 20.178 | 0.01 | 10.16 |
| 2720 | 1020.2 | 20.854 | 0.00 | 14.51 |
| 2760 | 1026.0 | 21.519 | 0.00 | 18.60 |
| 2800 | 1024.6 | 21.862 | 0.00 | 18.21 |
| 2840 | 1018.3 | 21.736 | 0.01 | 13.47 |

Read in the same way, the runs give:

| Run | Order lost (K) | Flows (K) |
| --- | --- | --- |
| 1 | 2520 | 2520 |
| 2 | 2480 | 2520 |
| 3 | 2600 | 2600 |

Over 3 independent heating runs the order was lost at 2533 ± 35 K. That error is the runs' scatter, and leaves out the potential's own. It is the standard error of the mean, or half the step between rows if that is larger.

#### The crystal beside its own melt

A second copy of the box was melted, and cooled to 1800 K. That melt and the crystal were each followed there for 8 ps at zero pressure. The enthalpy is from the crystal at rest. Errors are from five blocks, and are doubled, since blocks so short are correlated.

|  | Enthalpy (meV/atom) | V (Å³/atom) |
| --- | --- | --- |
| Crystal | 504.5 ± 7.8 | 13.300 ± 0.043 |
| Melt | 720.0 ± 14.9 | 19.424 ± 0.160 |

So the heat of melting at that temperature is 720.0 − 504.5 = 215 ± 17 meV per atom, and the volume changes by 19.424/13.300 − 1 = 46%. A melt that is thick at that temperature may not have had time to settle, which those errors leave out.

A surface takes away the barrier to melting, so such a melt was stacked on a slab of the crystal 23.4 Å thick, cut across the c axis where that leaves the least dipole. That gave 1080 atoms, 41.9 Å long, with two interfaces of 409 Å². Copies settled for 4 ps at each temperature and then ran for 40 ps at zero pressure. Melting takes up heat and freezing gives it out, so the enthalpy shows which side grows. The table has it in meV per atom, from the mean of each run's first three values.

| Time (ps) | 1430 K | 1610 K | 1790 K | 1970 K | 2150 K | 2330 K |
| --- | --- | --- | --- | --- | --- | --- |
| 1 | 7.2 | -3.2 | 2.8 | -7.0 | -16.8 | -2.4 |
| 3 | -0.6 | 0.5 | -2.4 | 7.9 | -1.8 | 0.8 |
| 5 | -6.6 | 2.7 | -0.4 | -0.9 | 18.6 | 1.6 |
| 7 | -11.0 | -0.5 | -11.7 | 14.9 | 34.7 | 4.0 |
| 9 | -12.8 | 2.7 | -2.1 | 37.6 | 38.7 | 3.1 |
| 11 | -8.8 | -4.9 | -0.3 | 52.0 | 57.6 | 0.5 |
| 13 | -4.0 | -3.8 | 15.9 | 68.1 | 56.6 | -11.1 |
| 15 | -7.3 | -5.6 | 14.0 | 72.8 | 69.5 | -15.1 |
| 17 | -12.6 | -7.6 | -8.6 | 64.6 | 56.1 | -7.9 |
| 19 | -19.6 | -3.5 | -4.0 | 59.7 | 59.2 | -16.5 |
| 21 | -16.2 | -18.4 | -0.9 | 67.2 | 49.7 | -12.2 |
| 23 | -9.0 | -13.7 | 1.5 | 59.1 | 57.9 | -20.0 |
| 25 | -19.6 | -14.7 | 2.2 | 63.2 | 40.6 | -20.1 |
| 27 | -28.0 | -6.8 | 3.3 | 65.9 | 28.3 | -19.7 |
| 29 | -16.6 | -4.5 | 0.1 | 69.2 | 27.5 | -20.8 |
| 31 | -19.8 | -16.4 | 6.7 | 61.3 | 41.1 | -10.9 |
| 33 | -18.1 | -15.4 | 11.6 | 47.8 | 31.1 | -23.9 |
| 35 | -22.8 | -16.1 | 23.3 | 50.6 | 39.6 | -28.3 |
| 37 | -22.2 | -20.7 | 33.3 | 53.0 | 33.0 | -10.1 |
| 39 | -18.8 | -19.5 | 43.6 | 49.8 | 32.0 | -14.7 |

The mean of the last three values, over the heat of melting of 215 meV per atom, is the run's rise, which is about the share of the box that melted between those times. It misses what melted sooner, so it can be small in a hot run whose slab has gone. Its error is from the scatter between successive values, taken 1.6 times since they are correlated. The table also gives the share of each element's atoms in the slab that ended within 1.5 Å of where they began, and the share of the melt's atoms within 0.7 Å of the crystal's lattice, carried on beyond its faces, at the start and at the end. A run melts if its rise is over 6% and over twice its error. If instead no element kept 30% of its places, its slab counts as gone, by melting while it settled, provided that a colder run melted. Otherwise it has only left its places, as sliding would do too. It grows if half the melt ends on the lattice, or if the enthalpy fell by 6% and the share on the lattice rose by 10 points, since a cold melt also gives out heat by relaxing.

| T (K) | Rise (%) | O kept (%) | Mn kept (%) | Sr kept (%) | Mo kept (%) | Eu kept (%) | Pb kept (%) | Melt on the lattice (%) | Verdict |
| --- | --- | --- | --- | --- | --- | --- | --- | --- | --- |
| 1430 | -10 ± 2 | 91 | 58 | 79 | 94 | 92 | 82 | 8 to 10 | steady |
| 1610 | -9 ± 2 | 79 | 42 | 58 | 86 | 79 | 70 | 9 to 9 | steady |
| 1790 | 15 ± 4 | 51 | 17 | 54 | 54 | 50 | 40 | 7 to 3 | melts |
| 1970 | 24 ± 4 | 0 | 0 | 0 | 0 | 4 | 1 | 5 to 6 | melts |
| 2150 | 16 ± 5 | 1 | 0 | 0 | 1 | 0 | 0 | 4 to 3 | melts |
| 2330 | -8 ± 3 | 0 | 0 | 0 | 0 | 0 | 0 | 3 to 4 | slab gone |

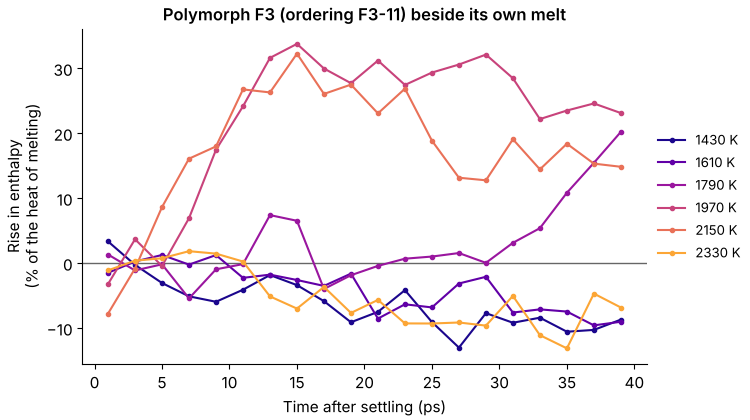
The enthalpy of a box of polymorph F3 (ordering F3-11) and its melt against time, at 6 temperatures, from each run's start and as a share of the heat of melting. A rising line is melting, and a falling one is growth or a relaxing melt. A level line is a slab that neither melts nor grows, or one that has already gone. At 2330 K the slab had gone, but any rise from the run's start to its end is too small or too uncertain to show by itself that it melted.

Beside its own melt it melted from 1790 K, and at 1610 K did not clearly melt in 40 ps. It was never seen to grow, so the melting point may be well below 1790 K, and below runs in which the slab stood. A complex crystal grows far more slowly than it melts, and a slab this thin can melt a little below the bulk. This is melting to a liquid of the same composition, and a real sample may first split into other compounds, which takes longer than any of these runs.

#### Runs at fixed temperatures

Independent runs began from the crystal at rest. Each settled for 10 ps and was measured for 20 ps at zero pressure, and then ran for 20 ps in its mean cell with a weak thermostat, so that the vibrations are undisturbed. The temperatures were chosen from the runs above. The enthalpy is measured from the crystal at rest, and errors are from five blocks.

| T set (K) | T found (K) | Enthalpy (meV/atom) | V (Å³/atom) | a (Å) | b (Å) | c (Å) | α (°) | β (°) | γ (°) |
| --- | --- | --- | --- | --- | --- | --- | --- | --- | --- |
| 300 | 301 | 78.8 ± 0.6 | 12.506 ± 0.003 | 5.813 ± 0.002 | 11.223 ± 0.002 | 13.105 ± 0.006 | 64.83 ± 0.07 | 77.21 ± 0.06 | 89.92 ± 0.08 |
| 650 | 645 | 171.8 ± 2.0 | 12.661 ± 0.005 | 5.840 ± 0.002 | 11.271 ± 0.003 | 13.161 ± 0.008 | 64.76 ± 0.08 | 77.20 ± 0.07 | 90.05 ± 0.08 |
| 975 | 954 | 257.2 ± 1.5 | 12.803 ± 0.007 | 5.861 ± 0.005 | 11.317 ± 0.006 | 13.198 ± 0.011 | 64.77 ± 0.07 | 77.40 ± 0.06 | 90.17 ± 0.16 |
| 1300 | 1286 | 352.3 ± 2.9 | 12.995 ± 0.006 | 5.879 ± 0.007 | 11.389 ± 0.008 | 13.290 ± 0.020 | 64.69 ± 0.11 | 77.19 ± 0.12 | 89.98 ± 0.33 |
| 1650 | 1642 | 455.4 ± 2.2 | 13.211 ± 0.013 | 5.910 ± 0.007 | 11.454 ± 0.016 | 13.357 ± 0.010 | 64.75 ± 0.11 | 77.33 ± 0.16 | 90.32 ± 0.16 |

A run that is still changing shows a drift. These are successive tenths of each measured stretch, as the enthalpy in meV per atom and V in Å³ per atom.

| Tenth | 300 K | 650 K | 975 K | 1300 K | 1650 K |
| --- | --- | --- | --- | --- | --- |
| 1 | 79.9, 12.508 | 177.0, 12.643 | 263.6, 12.816 | 348.2, 12.956 | 467.6, 13.267 |
| 2 | 77.8, 12.493 | 170.4, 12.650 | 258.1, 12.828 | 352.4, 12.991 | 457.5, 13.200 |
| 3 | 75.1, 12.524 | 177.8, 12.666 | 259.8, 12.804 | 348.0, 13.012 | 439.4, 13.101 |
| 4 | 78.6, 12.504 | 179.4, 12.673 | 259.1, 12.827 | 362.6, 12.988 | 460.8, 13.246 |
| 5 | 81.0, 12.513 | 167.6, 12.630 | 253.2, 12.794 | 348.0, 12.985 | 459.3, 13.248 |
| 6 | 78.9, 12.512 | 169.6, 12.674 | 252.1, 12.810 | 335.8, 12.999 | 456.9, 13.183 |
| 7 | 78.5, 12.498 | 170.5, 12.668 | 255.3, 12.786 | 347.4, 13.011 | 452.2, 13.264 |
| 8 | 78.3, 12.501 | 170.8, 12.667 | 254.3, 12.786 | 369.1, 12.986 | 451.5, 13.218 |
| 9 | 79.1, 12.513 | 164.4, 12.677 | 259.2, 12.809 | 359.9, 13.067 | 453.5, 13.169 |
| 10 | 80.9, 12.500 | 170.3, 12.665 | 257.7, 12.771 | 351.8, 12.960 | 455.1, 13.215 |

Straight lines were put through the runs at 300, 650, 975, 1300 and 1650 K. They take the two coldest runs, and further ones for as long as the framework stands, no element diffuses and the relaxed frame stays within 3 meV per atom of the coldest's (below). A line's slope is Σ (T − T̄) y / Σ (T − T̄)², where T is the temperature found and Σ (T − T̄)² = 1104785 K². With y = ln V, the volume's expansion is 45.144/1104785 = 41 ± 2 × 10⁻⁶/K. The same for a, b and c gives 12 ± 1, 15 ± 1 and 14 ± 1 × 10⁻⁶/K. With y the enthalpy in meV, the heat capacity is 310467/1104785 = 0.2810 meV/K per atom, or 3.26 ± 0.03 k. The errors are from the blocks' errors, or from the points' scatter about the line where that is larger. These are means over that range with classical nuclei, and a classical harmonic crystal has exactly 3 k.

#### Whether it survives

The last frame of each run was relaxed at 0 K, cell and all. A crystal that only vibrated returns to its starting energy, one that gathered defects ends above it, and an end below it is a lower structure or distortion that this box can hold. The framework counts as standing if the order's mean over the atoms is over 0.2 and some element's is over 0.3.

| T (K) | O order | Mn order | Sr order | Mo order | Eu order | Pb order | Mean order | Relaxed energy (meV/atom) | Relaxed V (Å³/atom) | Atoms off their sites |
| --- | --- | --- | --- | --- | --- | --- | --- | --- | --- | --- |
| 300 | 0.98 | 0.99 | 0.99 | 0.99 | 0.99 | 0.97 | 0.98 | -0.2 | 12.392 | 0 |
| 650 | 0.96 | 0.95 | 0.98 | 0.98 | 0.97 | 0.94 | 0.96 | 0.2 | 12.389 | 0 |
| 975 | 0.92 | 0.94 | 0.97 | 0.97 | 0.97 | 0.91 | 0.93 | -0.2 | 12.393 | 0 |
| 1300 | 0.88 | 0.90 | 0.96 | 0.95 | 0.95 | 0.87 | 0.90 | -0.2 | 12.393 | 0 |
| 1650 | 0.80 | 0.90 | 0.95 | 0.93 | 0.93 | 0.83 | 0.84 | 0.3 | 12.399 | 36 O, 1 Mn |

The framework stood for 50 ps at 300, 650, 975, 1300 and 1650 K. Relaxed at 0 K, the last frame from 300, 650, 975 and 1300 K returned to the starting structure. That from 1650 K ended level with the starting structure, with 37 atoms more than 0.7 Å from any starting site of their element. No element's own diffusion was resolved while the framework stood.

#### Thermal motion

The atoms' paths were followed over the last 40 ps of each run.

The mean squared displacement of O, in Å²:

| Time (ps) | 300 K | 650 K | 975 K | 1300 K | 1650 K |
| --- | --- | --- | --- | --- | --- |
| 0.05 | 0.039 | 0.086 | 0.133 | 0.185 | 0.245 |
| 0.10 | 0.035 | 0.083 | 0.134 | 0.200 | 0.273 |
| 0.15 | 0.037 | 0.089 | 0.143 | 0.218 | 0.294 |
| 0.25 | 0.037 | 0.086 | 0.138 | 0.210 | 0.290 |
| 0.45 | 0.038 | 0.089 | 0.146 | 0.223 | 0.304 |
| 0.75 | 0.035 | 0.086 | 0.141 | 0.223 | 0.300 |
| 1.35 | 0.036 | 0.086 | 0.137 | 0.223 | 0.291 |
| 2.30 | 0.036 | 0.086 | 0.138 | 0.231 | 0.299 |
| 4.00 | 0.035 | 0.084 | 0.136 | 0.230 | 0.297 |
| 6.00 | 0.035 | 0.085 | 0.142 | 0.247 | 0.305 |
| 8.00 | 0.036 | 0.084 | 0.137 | 0.249 | 0.289 |
| 10.00 | 0.036 | 0.084 | 0.133 | 0.245 | 0.305 |
| 12.00 | 0.035 | 0.086 | 0.140 | 0.243 | 0.292 |
| 14.00 | 0.036 | 0.087 | 0.133 | 0.233 | 0.305 |
| 16.00 | 0.036 | 0.083 | 0.140 | 0.248 | 0.291 |

The mean squared displacement of Mn, in Å²:

| Time (ps) | 300 K | 650 K | 975 K | 1300 K | 1650 K |
| --- | --- | --- | --- | --- | --- |
| 0.05 | 0.028 | 0.063 | 0.094 | 0.126 | 0.160 |
| 0.10 | 0.076 | 0.178 | 0.265 | 0.359 | 0.457 |
| 0.15 | 0.106 | 0.268 | 0.401 | 0.553 | 0.700 |
| 0.25 | 0.119 | 0.363 | 0.541 | 0.768 | 0.933 |
| 0.45 | 0.120 | 0.439 | 0.654 | 0.937 | 1.056 |
| 0.75 | 0.109 | 0.442 | 0.643 | 0.915 | 1.074 |
| 1.35 | 0.107 | 0.403 | 0.602 | 0.840 | 0.988 |
| 2.30 | 0.113 | 0.409 | 0.630 | 0.892 | 1.002 |
| 4.00 | 0.112 | 0.432 | 0.581 | 0.861 | 1.032 |
| 6.00 | 0.118 | 0.401 | 0.595 | 0.989 | 0.974 |
| 8.00 | 0.112 | 0.387 | 0.566 | 0.872 | 0.972 |
| 10.00 | 0.135 | 0.411 | 0.609 | 0.840 | 1.087 |
| 12.00 | 0.128 | 0.416 | 0.551 | 0.847 | 0.954 |
| 14.00 | 0.109 | 0.429 | 0.605 | 0.920 | 1.020 |
| 16.00 | 0.093 | 0.393 | 0.513 | 0.889 | 1.039 |

The mean squared displacement of Sr, in Å²:

| Time (ps) | 300 K | 650 K | 975 K | 1300 K | 1650 K |
| --- | --- | --- | --- | --- | --- |
| 0.05 | 0.018 | 0.041 | 0.060 | 0.083 | 0.105 |
| 0.10 | 0.049 | 0.112 | 0.166 | 0.234 | 0.296 |
| 0.15 | 0.061 | 0.145 | 0.215 | 0.310 | 0.401 |
| 0.25 | 0.042 | 0.105 | 0.157 | 0.230 | 0.315 |
| 0.45 | 0.047 | 0.111 | 0.168 | 0.238 | 0.312 |
| 0.75 | 0.045 | 0.105 | 0.155 | 0.225 | 0.293 |
| 1.35 | 0.041 | 0.101 | 0.147 | 0.217 | 0.290 |
| 2.30 | 0.042 | 0.101 | 0.153 | 0.222 | 0.289 |
| 4.00 | 0.040 | 0.102 | 0.149 | 0.215 | 0.289 |
| 6.00 | 0.040 | 0.104 | 0.162 | 0.228 | 0.300 |
| 8.00 | 0.043 | 0.106 | 0.142 | 0.216 | 0.296 |
| 10.00 | 0.040 | 0.105 | 0.160 | 0.208 | 0.306 |
| 12.00 | 0.042 | 0.110 | 0.167 | 0.218 | 0.289 |
| 14.00 | 0.039 | 0.114 | 0.151 | 0.187 | 0.323 |
| 16.00 | 0.042 | 0.098 | 0.162 | 0.219 | 0.285 |

The mean squared displacement of Mo, in Å²:

| Time (ps) | 300 K | 650 K | 975 K | 1300 K | 1650 K |
| --- | --- | --- | --- | --- | --- |
| 0.05 | 0.012 | 0.026 | 0.040 | 0.055 | 0.071 |
| 0.10 | 0.018 | 0.042 | 0.065 | 0.095 | 0.129 |
| 0.15 | 0.019 | 0.045 | 0.069 | 0.103 | 0.142 |
| 0.25 | 0.018 | 0.043 | 0.066 | 0.098 | 0.139 |
| 0.45 | 0.018 | 0.043 | 0.068 | 0.099 | 0.138 |
| 0.75 | 0.016 | 0.040 | 0.065 | 0.096 | 0.135 |
| 1.35 | 0.017 | 0.040 | 0.061 | 0.092 | 0.129 |
| 2.30 | 0.017 | 0.040 | 0.063 | 0.095 | 0.132 |
| 4.00 | 0.016 | 0.039 | 0.061 | 0.089 | 0.130 |
| 6.00 | 0.016 | 0.040 | 0.064 | 0.094 | 0.133 |
| 8.00 | 0.017 | 0.041 | 0.064 | 0.092 | 0.128 |
| 10.00 | 0.017 | 0.039 | 0.062 | 0.094 | 0.133 |
| 12.00 | 0.017 | 0.039 | 0.068 | 0.086 | 0.132 |
| 14.00 | 0.017 | 0.039 | 0.061 | 0.092 | 0.133 |
| 16.00 | 0.017 | 0.039 | 0.066 | 0.092 | 0.127 |

The mean squared displacement of Eu, in Å²:

| Time (ps) | 300 K | 650 K | 975 K | 1300 K | 1650 K |
| --- | --- | --- | --- | --- | --- |
| 0.05 | 0.011 | 0.025 | 0.037 | 0.050 | 0.063 |
| 0.10 | 0.037 | 0.082 | 0.120 | 0.163 | 0.209 |
| 0.15 | 0.061 | 0.137 | 0.200 | 0.277 | 0.358 |
| 0.25 | 0.067 | 0.158 | 0.238 | 0.344 | 0.461 |
| 0.45 | 0.039 | 0.091 | 0.138 | 0.201 | 0.261 |
| 0.75 | 0.040 | 0.101 | 0.162 | 0.239 | 0.331 |
| 1.35 | 0.047 | 0.110 | 0.157 | 0.222 | 0.296 |
| 2.30 | 0.044 | 0.108 | 0.162 | 0.229 | 0.315 |
| 4.00 | 0.046 | 0.102 | 0.163 | 0.232 | 0.299 |
| 6.00 | 0.045 | 0.105 | 0.161 | 0.247 | 0.320 |
| 8.00 | 0.044 | 0.109 | 0.169 | 0.237 | 0.288 |
| 10.00 | 0.042 | 0.105 | 0.164 | 0.237 | 0.282 |
| 12.00 | 0.048 | 0.113 | 0.157 | 0.260 | 0.323 |
| 14.00 | 0.050 | 0.111 | 0.145 | 0.239 | 0.304 |
| 16.00 | 0.048 | 0.102 | 0.165 | 0.229 | 0.281 |

The mean squared displacement of Pb, in Å²:

| Time (ps) | 300 K | 650 K | 975 K | 1300 K | 1650 K |
| --- | --- | --- | --- | --- | --- |
| 0.05 | 0.009 | 0.019 | 0.027 | 0.037 | 0.049 |
| 0.10 | 0.030 | 0.065 | 0.093 | 0.130 | 0.170 |
| 0.15 | 0.055 | 0.121 | 0.173 | 0.243 | 0.318 |
| 0.25 | 0.087 | 0.196 | 0.286 | 0.412 | 0.543 |
| 0.45 | 0.061 | 0.150 | 0.237 | 0.352 | 0.469 |
| 0.75 | 0.049 | 0.126 | 0.192 | 0.273 | 0.354 |
| 1.35 | 0.053 | 0.138 | 0.202 | 0.295 | 0.389 |
| 2.30 | 0.056 | 0.135 | 0.201 | 0.301 | 0.390 |
| 4.00 | 0.056 | 0.130 | 0.193 | 0.282 | 0.389 |
| 6.00 | 0.054 | 0.128 | 0.202 | 0.297 | 0.400 |
| 8.00 | 0.052 | 0.136 | 0.197 | 0.288 | 0.384 |
| 10.00 | 0.056 | 0.133 | 0.200 | 0.296 | 0.379 |
| 12.00 | 0.053 | 0.141 | 0.212 | 0.281 | 0.377 |
| 14.00 | 0.060 | 0.131 | 0.196 | 0.292 | 0.402 |
| 16.00 | 0.050 | 0.133 | 0.197 | 0.298 | 0.408 |

U is the variance of an atom's position along one direction, for the atoms that kept to one site, with their mean position over each picosecond within 1 Å of it, and B = 8π²U is the thermal factor that diffraction would measure. Their errors are from the scatter among copies of one site, and from how far the run was off its temperature, and are doubled, since the copies don't move independently. The counts and the furthest move compare an atom's mean position in the last picosecond with that in the first, so they leave out vibration and fast turning. D is a sixth of the slope of the mean squared displacement, between a tenth and four tenths of the run. It is resolved if it's over three times its error, from resampling the atoms, and ten atoms went beyond 2 Å, or if it's over twice its error and five went beyond 6 Å. The element then diffuses if two went beyond 6 Å, and otherwise D is an upper limit. Short of that, it changes place if any atom went beyond 2 Å, and strays if over a quarter of its atoms didn't keep to one site. Otherwise it vibrates, off its site if half its atoms ended over 0.5 Å from any.

| T (K) | Element | Atoms | Kept one site | Median from a site (Å) | U (Å²) | B (Å²) | Over 2 Å | Over 6 Å | Furthest (Å) | D (cm²/s) | Verdict |
| --- | --- | --- | --- | --- | --- | --- | --- | --- | --- | --- | --- |
| 300 | O | 216 | 216 | 0.03 | 0.0060 ± 0.0001 | 0.47 ± 0.01 | 0 | 0 | 0.1 | not resolved | vibrates |
| 300 | Mn | 6 | 6 | 0.04 | 0.0187 ± 0.0034 | 1.48 ± 0.27 | 0 | 0 | 0.1 | not resolved | vibrates |
| 300 | Sr | 12 | 12 | 0.02 | 0.0069 ± 0.0003 | 0.54 ± 0.03 | 0 | 0 | 0.1 | not resolved | vibrates |
| 300 | Mo | 72 | 72 | 0.01 | 0.0028 ± 0.0001 | 0.22 ± 0.01 | 0 | 0 | 0.0 | not resolved | vibrates |
| 300 | Eu | 12 | 12 | 0.02 | 0.0075 ± 0.0003 | 0.59 ± 0.02 | 0 | 0 | 0.1 | not resolved | vibrates |
| 300 | Pb | 42 | 42 | 0.03 | 0.0092 ± 0.0003 | 0.73 ± 0.02 | 0 | 0 | 0.1 | not resolved | vibrates |
| 650 | O | 216 | 216 | 0.06 | 0.0143 ± 0.0003 | 1.13 ± 0.02 | 0 | 0 | 0.2 | not resolved | vibrates |
| 650 | Mn | 6 | 6 | 0.21 | 0.0691 ± 0.0074 | 5.45 ± 0.58 | 0 | 0 | 0.4 | not resolved | vibrates |
| 650 | Sr | 12 | 12 | 0.05 | 0.0169 ± 0.0005 | 1.34 ± 0.04 | 0 | 0 | 0.1 | not resolved | vibrates |
| 650 | Mo | 72 | 72 | 0.02 | 0.0067 ± 0.0001 | 0.53 ± 0.01 | 0 | 0 | 0.1 | not resolved | vibrates |
| 650 | Eu | 12 | 12 | 0.04 | 0.0178 ± 0.0007 | 1.40 ± 0.05 | 0 | 0 | 0.1 | not resolved | vibrates |
| 650 | Pb | 42 | 42 | 0.05 | 0.0221 ± 0.0007 | 1.74 ± 0.05 | 0 | 0 | 0.2 | not resolved | vibrates |
| 975 | O | 216 | 216 | 0.10 | 0.0233 ± 0.0010 | 1.84 ± 0.08 | 0 | 0 | 0.2 | not resolved | vibrates |
| 975 | Mn | 6 | 6 | 0.22 | 0.1042 ± 0.0102 | 8.23 ± 0.81 | 0 | 0 | 0.9 | not resolved | vibrates |
| 975 | Sr | 12 | 12 | 0.05 | 0.0258 ± 0.0015 | 2.03 ± 0.12 | 0 | 0 | 0.2 | not resolved | vibrates |
| 975 | Mo | 72 | 72 | 0.04 | 0.0105 ± 0.0005 | 0.83 ± 0.04 | 0 | 0 | 0.1 | not resolved | vibrates |
| 975 | Eu | 12 | 12 | 0.06 | 0.0270 ± 0.0014 | 2.13 ± 0.11 | 0 | 0 | 0.2 | not resolved | vibrates |
| 975 | Pb | 42 | 42 | 0.08 | 0.0335 ± 0.0016 | 2.65 ± 0.13 | 0 | 0 | 0.3 | not resolved | vibrates |
| 1300 | O | 216 | 210 | 0.14 | 0.0389 ± 0.0009 | 3.07 ± 0.07 | 0 | 0 | 0.8 | not resolved | vibrates |
| 1300 | Mn | 6 | 6 | 0.26 | 0.1426 ± 0.0078 | 11.26 ± 0.62 | 0 | 0 | 0.6 | not resolved | vibrates |
| 1300 | Sr | 12 | 12 | 0.05 | 0.0369 ± 0.0013 | 2.91 ± 0.10 | 0 | 0 | 0.2 | not resolved | vibrates |
| 1300 | Mo | 72 | 72 | 0.04 | 0.0155 ± 0.0004 | 1.23 ± 0.03 | 0 | 0 | 0.1 | not resolved | vibrates |
| 1300 | Eu | 12 | 12 | 0.06 | 0.0387 ± 0.0014 | 3.06 ± 0.11 | 0 | 0 | 0.2 | not resolved | vibrates |
| 1300 | Pb | 42 | 42 | 0.11 | 0.0486 ± 0.0015 | 3.84 ± 0.12 | 0 | 0 | 0.2 | not resolved | vibrates |
| 1650 | O | 216 | 210 | 0.27 | 0.0482 ± 0.0005 | 3.81 ± 0.04 | 0 | 0 | 0.3 | not resolved | vibrates |
| 1650 | Mn | 6 | 6 | 0.33 | 0.1703 ± 0.0077 | 13.45 ± 0.60 | 0 | 0 | 0.7 | not resolved | vibrates |
| 1650 | Sr | 12 | 12 | 0.11 | 0.0488 ± 0.0013 | 3.85 ± 0.10 | 0 | 0 | 0.2 | not resolved | vibrates |
| 1650 | Mo | 72 | 72 | 0.06 | 0.0219 ± 0.0003 | 1.73 ± 0.02 | 0 | 0 | 0.2 | not resolved | vibrates |
| 1650 | Eu | 12 | 12 | 0.09 | 0.0517 ± 0.0026 | 4.08 ± 0.21 | 0 | 0 | 0.2 | not resolved | vibrates |
| 1650 | Pb | 42 | 42 | 0.13 | 0.0644 ± 0.0016 | 5.08 ± 0.12 | 0 | 0 | 0.4 | not resolved | vibrates |

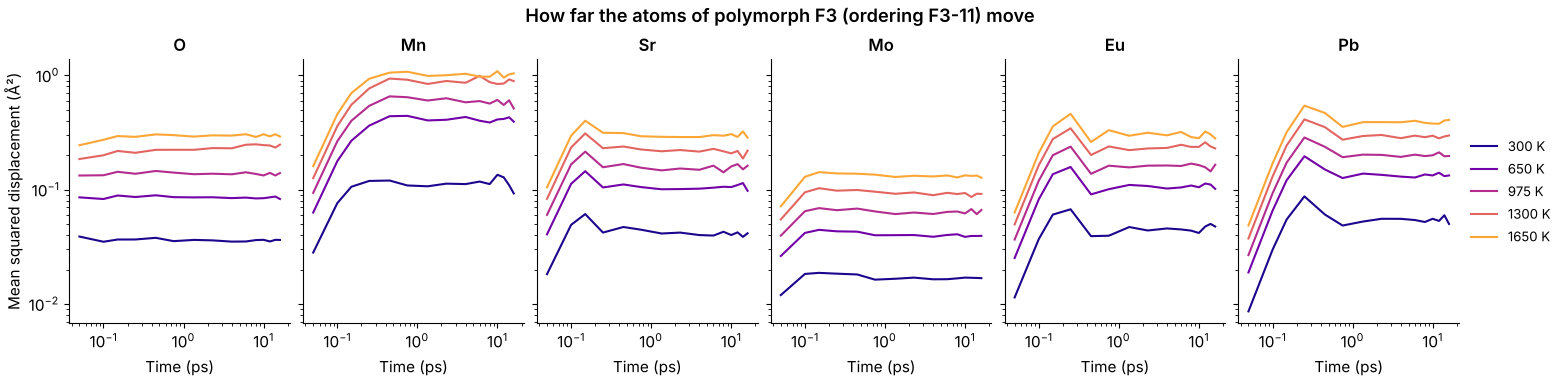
Each element's mean squared displacement against time in polymorph F3 (ordering F3-11), with no defects put in. A level line is bounded motion, such as vibration or a group's turning, and one that keeps rising is hopping, diffusion or the sliding of layers or chains.

#### Radial distributions

g(r) is the density of one element's atoms at a distance r from another's, over their mean density. It was gathered in the mean cell in steps of 0.05 Å, and is printed in steps of 0.1 Å from the first that isn't empty.

At 300 K:

| r (Å) | O–O | O–Mn | O–Sr | O–Mo | O–Eu | O–Pb | Mn–Mn | Mn–Sr | Mn–Mo | Mn–Eu | Mn–Pb | Sr–Sr | Sr–Mo | Sr–Eu | Sr–Pb | Mo–Mo | Mo–Eu | Mo–Pb | Eu–Eu | Eu–Pb | Pb–Pb |
| --- | --- | --- | --- | --- | --- | --- | --- | --- | --- | --- | --- | --- | --- | --- | --- | --- | --- | --- | --- | --- | --- |
| 1.85 | 0 | 0 | 0 | 1.56 | 0 | 0 | 0 | 0 | 0 | 0 | 0 | 0 | 0 | 0 | 0 | 0 | 0 | 0 | 0 | 0 | 0 |
| 1.95 | 0 | 0.07 | 0 | 10.33 | 0 | 0 | 0 | 0 | 0 | 0 | 0 | 0 | 0 | 0 | 0 | 0 | 0 | 0 | 0 | 0 | 0 |
| 2.05 | 0 | 1.38 | 0 | 6.19 | 0 | 0 | 0 | 0 | 0 | 0 | 0 | 0 | 0 | 0 | 0 | 0 | 0 | 0 | 0 | 0 | 0 |
| 2.15 | 0 | 4.50 | 0 | 4.18 | 0 | 0.08 | 0 | 0 | 0 | 0 | 0 | 0 | 0 | 0 | 0 | 0 | 0 | 0 | 0 | 0 | 0 |
| 2.25 | 0 | 4.38 | 0.01 | 1.71 | 0.01 | 0.85 | 0 | 0 | 0 | 0 | 0 | 0 | 0 | 0 | 0 | 0 | 0 | 0 | 0 | 0 | 0 |
| 2.35 | 0 | 2.65 | 0.14 | 0.16 | 0.21 | 2.04 | 0 | 0 | 0 | 0 | 0 | 0 | 0 | 0 | 0 | 0.73 | 0 | 0 | 0 | 0 | 0 |
| 2.45 | 0.01 | 1.78 | 1.76 | 0.01 | 2.12 | 2.57 | 0 | 0 | 0 | 0 | 0 | 0 | 0 | 0 | 0 | 6.07 | 0 | 0 | 0 | 0 | 0 |
| 2.55 | 0.16 | 1.20 | 4.94 | 0 | 5.08 | 2.69 | 0 | 0 | 0 | 0 | 0 | 0 | 0 | 0 | 0 | 1.41 | 0 | 0 | 0 | 0 | 0 |
| 2.65 | 1.39 | 1.03 | 5.75 | 0 | 4.96 | 2.90 | 0 | 0 | 0 | 0 | 0 | 0 | 0 | 0 | 0 | 0.02 | 0 | 0 | 0 | 0 | 0 |
| 2.75 | 4.59 | 1.05 | 3.47 | 0 | 3.44 | 2.99 | 0 | 0 | 0.04 | 0 | 0 | 0 | 0 | 0 | 0 | 0 | 0 | 0 | 0 | 0 | 0 |
| 2.85 | 5.85 | 1.08 | 2.15 | 0 | 2.39 | 2.65 | 0 | 0 | 1.01 | 0 | 0 | 0 | 0 | 0 | 0 | 0 | 0 | 0 | 0 | 0 | 0 |
| 2.95 | 3.29 | 1.39 | 1.79 | 0 | 2.08 | 2.26 | 0 | 0 | 2.67 | 0 | 0 | 0 | 0 | 0 | 0 | 0 | 0 | 0 | 0 | 0 | 0.01 |
| 3.05 | 1.22 | 1.30 | 1.45 | 0.03 | 1.40 | 2.19 | 0 | 0 | 2.94 | 0 | 0 | 0 | 0 | 0 | 0.15 | 0 | 0 | 0.03 | 0 | 0.02 | 0.14 |
| 3.15 | 0.66 | 1.13 | 1.16 | 0.42 | 0.97 | 1.60 | 0 | 0 | 2.34 | 0.20 | 0.11 | 0 | 0.05 | 0 | 1.85 | 0 | 0.02 | 0.59 | 0 | 0.63 | 0.88 |
| 3.25 | 0.31 | 0.94 | 0.78 | 1.32 | 0.74 | 0.82 | 0 | 0.09 | 2.27 | 1.12 | 0.48 | 0 | 0.99 | 0 | 4.00 | 0 | 0.90 | 3.22 | 0 | 1.79 | 2.09 |
| 3.35 | 0.30 | 0.63 | 0.43 | 1.01 | 0.41 | 0.30 | 0 | 0 | 2.92 | 4.25 | 2.04 | 0 | 4.85 | 0 | 1.78 | 0 | 5.11 | 6.39 | 0 | 1.35 | 1.15 |
| 3.45 | 0.26 | 0.58 | 0.10 | 0.27 | 0.18 | 0.07 | 0 | 0 | 3.26 | 8.18 | 4.93 | 0 | 9.39 | 0 | 0.50 | 0 | 9.26 | 6.45 | 0 | 0.23 | 0.49 |
| 3.55 | 0.19 | 0.43 | 0 | 0.03 | 0.13 | 0.02 | 0 | 0.16 | 3.24 | 7.76 | 5.43 | 0 | 6.95 | 0 | 1.25 | 0 | 7.39 | 4.84 | 0 | 0.51 | 1.11 |
| 3.65 | 0.20 | 0.38 | 0.01 | 0.01 | 0.18 | 0 | 0 | 0.96 | 2.97 | 2.33 | 3.78 | 0 | 2.19 | 0 | 3.72 | 0.20 | 1.89 | 2.63 | 0 | 2.99 | 2.01 |
| 3.75 | 0.28 | 0.28 | 0.02 | 0.04 | 0.15 | 0.01 | 0 | 2.40 | 1.78 | 0.79 | 2.15 | 0 | 0.31 | 0 | 5.54 | 1.72 | 0.18 | 0.87 | 0 | 6.14 | 2.60 |
| 3.85 | 0.66 | 0.13 | 0.11 | 0.14 | 0.17 | 0.07 | 0 | 2.34 | 0.71 | 0 | 0.87 | 0 | 0.02 | 0 | 4.84 | 3.86 | 0.02 | 0.11 | 0 | 6.91 | 1.80 |
| 3.95 | 0.62 | 0.06 | 0.27 | 0.43 | 0.16 | 0.21 | 0 | 5.08 | 0.21 | 0 | 0.26 | 0 | 0 | 0 | 3.27 | 0.98 | 0 | 0.01 | 0 | 4.25 | 0.80 |
| 4.05 | 0.73 | 0.18 | 0.39 | 1.00 | 0.20 | 0.34 | 0 | 4.37 | 0.05 | 0 | 0.04 | 0 | 0 | 0 | 1.39 | 0.06 | 0.01 | 0 | 0 | 1.73 | 0.17 |
| 4.15 | 1.08 | 0.70 | 0.40 | 1.54 | 0.19 | 0.33 | 0 | 2.32 | 0.09 | 0 | 0.05 | 0 | 0.03 | 0 | 0.32 | 0.66 | 0.27 | 0.05 | 0 | 0.51 | 0.02 |
| 4.25 | 0.83 | 1.41 | 0.44 | 1.97 | 0.15 | 0.36 | 0 | 0.83 | 0.09 | 0 | 0.02 | 0 | 0.66 | 0 | 0.06 | 2.36 | 1.14 | 0.33 | 0 | 0.13 | 0 |
| 4.35 | 0.82 | 1.51 | 0.45 | 2.05 | 0.18 | 0.66 | 0 | 0.21 | 0.23 | 0 | 0 | 0 | 2.37 | 0 | 0.03 | 2.07 | 2.68 | 1.16 | 0 | 0 | 0 |
| 4.45 | 0.90 | 1.38 | 0.35 | 2.41 | 0.37 | 1.21 | 0 | 0.10 | 0.46 | 0 | 0.03 | 0 | 3.66 | 0.05 | 0 | 1.34 | 3.56 | 2.43 | 0 | 0.01 | 0 |
| 4.55 | 0.99 | 1.23 | 0.96 | 2.73 | 1.13 | 1.65 | 0 | 0.10 | 1.04 | 0 | 0.04 | 0 | 2.34 | 0.34 | 0.08 | 2.49 | 1.89 | 3.07 | 0 | 0.02 | 0 |
| 4.65 | 1.22 | 1.36 | 2.16 | 2.25 | 2.26 | 1.58 | 0 | 0 | 1.75 | 0 | 0.07 | 0 | 0.84 | 0.96 | 0.14 | 1.14 | 0.55 | 2.01 | 0 | 0.14 | 0.02 |
| 4.75 | 1.74 | 1.35 | 2.74 | 1.44 | 2.70 | 1.52 | 0 | 0 | 1.96 | 0.61 | 0.04 | 0 | 0.11 | 2.07 | 0.51 | 0.11 | 0.06 | 0.59 | 0 | 0.40 | 0.05 |
| 4.85 | 1.99 | 1.50 | 2.21 | 0.61 | 2.66 | 1.76 | 0 | 0 | 1.78 | 1.60 | 0.28 | 0 | 0.01 | 2.96 | 0.71 | 0 | 0 | 0.07 | 0 | 0.76 | 0.20 |
| 4.95 | 1.38 | 1.47 | 1.78 | 0.14 | 2.28 | 1.96 | 0 | 0 | 1.03 | 4.30 | 0.64 | 0 | 0 | 2.64 | 1.11 | 0 | 0 | 0.01 | 0 | 0.91 | 0.54 |
| 5.05 | 0.79 | 1.36 | 1.83 | 0.04 | 1.92 | 2.13 | 0 | 0 | 0.89 | 5.46 | 0.97 | 0 | 0 | 1.97 | 0.89 | 0 | 0 | 0 | 0 | 0.83 | 1.11 |
| 5.15 | 0.69 | 1.05 | 1.64 | 0.02 | 1.51 | 1.92 | 0.15 | 0 | 1.17 | 4.77 | 1.84 | 0 | 0 | 1.33 | 1.07 | 0 | 0 | 0 | 0 | 0.63 | 1.94 |
| 5.25 | 0.76 | 0.92 | 1.02 | 0.01 | 0.79 | 1.20 | 0 | 0 | 1.09 | 3.65 | 1.94 | 0 | 0 | 2.65 | 1.45 | 0 | 0 | 0.03 | 0 | 0.65 | 2.62 |
| 5.35 | 0.79 | 1.01 | 0.67 | 0.06 | 0.54 | 0.71 | 0.14 | 0 | 0.64 | 1.74 | 2.15 | 0 | 0.01 | 6.09 | 1.55 | 0 | 0.01 | 0.32 | 0 | 0.88 | 2.59 |
| 5.45 | 0.98 | 1.04 | 0.71 | 0.21 | 0.60 | 0.51 | 1.20 | 0 | 0.23 | 0.47 | 1.92 | 0.07 | 0.18 | 6.39 | 1.18 | 0.01 | 0.21 | 1.02 | 0 | 0.64 | 1.94 |
| 5.55 | 1.38 | 0.84 | 0.72 | 0.62 | 0.62 | 0.52 | 1.68 | 0 | 0.05 | 0.20 | 1.23 | 0.67 | 1.05 | 3.58 | 0.55 | 0.15 | 0.92 | 1.21 | 0.32 | 0.42 | 1.06 |
| 5.65 | 1.47 | 0.78 | 0.67 | 1.20 | 0.67 | 0.59 | 5.48 | 0 | 0.04 | 0.03 | 0.75 | 2.40 | 1.31 | 1.34 | 0.20 | 1.50 | 1.11 | 0.54 | 1.99 | 0.12 | 0.97 |

At 650 K:

| r (Å) | O–O | O–Mn | O–Sr | O–Mo | O–Eu | O–Pb | Mn–Mn | Mn–Sr | Mn–Mo | Mn–Eu | Mn–Pb | Sr–Sr | Sr–Mo | Sr–Eu | Sr–Pb | Mo–Mo | Mo–Eu | Mo–Pb | Eu–Eu | Eu–Pb | Pb–Pb |
| --- | --- | --- | --- | --- | --- | --- | --- | --- | --- | --- | --- | --- | --- | --- | --- | --- | --- | --- | --- | --- | --- |
| 1.75 | 0 | 0 | 0 | 0.09 | 0 | 0 | 0 | 0 | 0 | 0 | 0 | 0 | 0 | 0 | 0 | 0 | 0 | 0 | 0 | 0 | 0 |
| 1.85 | 0 | 0 | 0 | 2.66 | 0 | 0 | 0 | 0 | 0 | 0 | 0 | 0 | 0 | 0 | 0 | 0 | 0 | 0 | 0 | 0 | 0 |
| 1.95 | 0 | 0.47 | 0 | 8.30 | 0 | 0 | 0 | 0 | 0 | 0 | 0 | 0 | 0 | 0 | 0 | 0 | 0 | 0 | 0 | 0 | 0 |
| 2.05 | 0 | 2.38 | 0 | 6.85 | 0 | 0.01 | 0 | 0 | 0 | 0 | 0 | 0 | 0 | 0 | 0 | 0 | 0 | 0 | 0 | 0 | 0 |
| 2.15 | 0 | 3.72 | 0 | 3.89 | 0.01 | 0.19 | 0 | 0 | 0 | 0 | 0 | 0 | 0 | 0 | 0 | 0 | 0 | 0 | 0 | 0 | 0 |
| 2.25 | 0 | 3.59 | 0.06 | 1.89 | 0.15 | 0.92 | 0 | 0 | 0 | 0 | 0 | 0 | 0 | 0 | 0 | 0.03 | 0 | 0 | 0 | 0 | 0 |
| 2.35 | 0.01 | 2.38 | 0.55 | 0.53 | 0.87 | 1.91 | 0 | 0 | 0 | 0 | 0 | 0 | 0 | 0 | 0 | 1.27 | 0 | 0 | 0 | 0 | 0 |
| 2.45 | 0.06 | 1.63 | 2.02 | 0.08 | 2.46 | 2.37 | 0 | 0 | 0 | 0 | 0 | 0 | 0 | 0 | 0 | 4.47 | 0 | 0 | 0 | 0 | 0 |
| 2.55 | 0.51 | 1.36 | 3.94 | 0.01 | 3.86 | 2.72 | 0 | 0 | 0 | 0 | 0 | 0 | 0 | 0 | 0 | 2.20 | 0 | 0 | 0 | 0 | 0 |
| 2.65 | 1.93 | 1.07 | 4.43 | 0 | 4.44 | 2.82 | 0 | 0 | 0.05 | 0 | 0 | 0 | 0 | 0 | 0 | 0.29 | 0 | 0 | 0 | 0 | 0 |
| 2.75 | 4.06 | 1.04 | 3.92 | 0 | 3.75 | 2.87 | 0 | 0 | 0.28 | 0 | 0 | 0 | 0 | 0 | 0 | 0.01 | 0 | 0 | 0 | 0 | 0 |
| 2.85 | 4.60 | 1.21 | 3.09 | 0 | 2.68 | 2.68 | 0 | 0 | 1.03 | 0 | 0 | 0 | 0 | 0 | 0 | 0 | 0 | 0 | 0 | 0 | 0.02 |
| 2.95 | 3.33 | 1.16 | 2.02 | 0.01 | 2.03 | 2.50 | 0 | 0 | 2.47 | 0.23 | 0.03 | 0 | 0 | 0 | 0.07 | 0 | 0 | 0.02 | 0 | 0.02 | 0.07 |
| 3.05 | 1.73 | 1.11 | 1.44 | 0.11 | 1.41 | 1.99 | 0 | 0.21 | 2.96 | 0.21 | 0.25 | 0 | 0.02 | 0 | 0.52 | 0 | 0.04 | 0.24 | 0 | 0.23 | 0.39 |
| 3.15 | 0.85 | 1.20 | 1.10 | 0.51 | 1.01 | 1.40 | 0 | 0.40 | 2.77 | 0.61 | 0.43 | 0 | 0.28 | 0 | 1.72 | 0 | 0.39 | 1.15 | 0 | 0.61 | 0.81 |
| 3.25 | 0.41 | 1.04 | 0.74 | 0.96 | 0.73 | 0.93 | 0 | 0 | 2.56 | 2.76 | 1.19 | 0 | 1.85 | 0 | 2.55 | 0 | 1.99 | 3.35 | 0 | 1.31 | 1.31 |
| 3.35 | 0.25 | 0.96 | 0.33 | 0.90 | 0.46 | 0.49 | 0 | 0.36 | 2.24 | 4.04 | 2.57 | 0 | 4.78 | 0 | 2.25 | 0 | 4.57 | 5.17 | 0 | 1.22 | 1.45 |
| 3.45 | 0.24 | 0.62 | 0.24 | 0.45 | 0.22 | 0.20 | 0 | 0.75 | 2.69 | 6.68 | 3.48 | 0 | 6.89 | 0 | 1.30 | 0 | 6.82 | 5.58 | 0 | 0.99 | 0.95 |
| 3.55 | 0.22 | 0.60 | 0.08 | 0.12 | 0.16 | 0.09 | 0 | 0.88 | 2.89 | 4.73 | 2.90 | 0 | 5.99 | 0 | 1.99 | 0.03 | 6.22 | 4.58 | 0 | 1.51 | 1.13 |
| 3.65 | 0.25 | 0.33 | 0.05 | 0.04 | 0.19 | 0.04 | 0 | 1.14 | 2.15 | 3.09 | 3.25 | 0 | 3.38 | 0 | 3.66 | 0.29 | 3.29 | 2.97 | 0 | 3.13 | 2.01 |
| 3.75 | 0.35 | 0.28 | 0.07 | 0.04 | 0.16 | 0.05 | 0 | 2.29 | 1.64 | 2.02 | 2.07 | 0 | 1.30 | 0 | 4.37 | 1.71 | 1.24 | 1.45 | 0 | 4.64 | 1.93 |
| 3.85 | 0.62 | 0.18 | 0.13 | 0.14 | 0.15 | 0.08 | 0 | 3.55 | 1.07 | 0.55 | 1.63 | 0 | 0.29 | 0 | 4.10 | 2.95 | 0.27 | 0.58 | 0 | 4.98 | 1.47 |
| 3.95 | 0.69 | 0.23 | 0.23 | 0.39 | 0.20 | 0.17 | 0 | 2.51 | 0.75 | 0.07 | 0.92 | 0 | 0.06 | 0 | 3.13 | 1.55 | 0.08 | 0.14 | 0 | 3.88 | 1.00 |
| 4.05 | 0.81 | 0.37 | 0.31 | 0.78 | 0.19 | 0.25 | 0 | 2.52 | 0.66 | 0 | 0.58 | 0 | 0.05 | 0 | 1.72 | 0.46 | 0.12 | 0.05 | 0 | 2.69 | 0.48 |
| 4.15 | 0.92 | 0.73 | 0.38 | 1.28 | 0.22 | 0.34 | 0 | 1.70 | 0.48 | 0 | 0.30 | 0 | 0.27 | 0 | 0.93 | 0.79 | 0.43 | 0.21 | 0 | 1.33 | 0.22 |
| 4.25 | 0.84 | 1.11 | 0.41 | 1.92 | 0.22 | 0.47 | 0 | 1.29 | 0.47 | 0 | 0.22 | 0 | 1.05 | 0.03 | 0.40 | 1.69 | 1.41 | 0.54 | 0 | 0.57 | 0.05 |
| 4.35 | 0.72 | 1.37 | 0.39 | 2.35 | 0.29 | 0.71 | 0 | 0.64 | 0.51 | 0.05 | 0.14 | 0 | 2.01 | 0.05 | 0.11 | 1.91 | 2.23 | 1.15 | 0 | 0.16 | 0.02 |
| 4.45 | 0.80 | 1.39 | 0.58 | 2.56 | 0.55 | 1.05 | 0 | 0.36 | 0.54 | 0.10 | 0.17 | 0 | 2.83 | 0.31 | 0.12 | 1.84 | 2.52 | 1.91 | 0 | 0.12 | 0.01 |
| 4.55 | 1.01 | 1.39 | 1.07 | 2.60 | 1.14 | 1.43 | 0 | 0.44 | 0.73 | 0.29 | 0.14 | 0 | 2.18 | 0.68 | 0.13 | 2.01 | 1.92 | 2.32 | 0 | 0.14 | 0.03 |
| 4.65 | 1.31 | 1.26 | 1.66 | 2.14 | 1.81 | 1.61 | 0 | 0.23 | 1.23 | 0.46 | 0.33 | 0 | 1.12 | 1.26 | 0.30 | 1.37 | 1.02 | 1.87 | 0 | 0.17 | 0.07 |
| 4.75 | 1.64 | 1.35 | 2.30 | 1.47 | 2.43 | 1.69 | 0 | 0.09 | 1.39 | 1.70 | 0.41 | 0 | 0.46 | 1.90 | 0.40 | 0.42 | 0.40 | 1.07 | 0 | 0.46 | 0.19 |
| 4.85 | 1.76 | 1.41 | 2.35 | 0.77 | 2.42 | 1.82 | 0 | 0.09 | 1.48 | 1.92 | 0.59 | 0 | 0.13 | 2.29 | 0.65 | 0.05 | 0.14 | 0.47 | 0 | 0.45 | 0.36 |
| 4.95 | 1.53 | 1.29 | 2.21 | 0.28 | 2.40 | 1.88 | 0 | 0.04 | 1.19 | 2.79 | 0.64 | 0 | 0.01 | 2.28 | 0.87 | 0 | 0.02 | 0.14 | 0 | 0.65 | 0.68 |
| 5.05 | 1.14 | 1.18 | 1.85 | 0.10 | 1.95 | 1.85 | 0.31 | 0.04 | 1.09 | 3.17 | 1.03 | 0 | 0 | 2.19 | 1.04 | 0 | 0 | 0.02 | 0 | 0.72 | 1.14 |
| 5.15 | 0.85 | 1.18 | 1.59 | 0.03 | 1.51 | 1.69 | 1.67 | 0 | 1.13 | 3.04 | 1.17 | 0 | 0 | 2.35 | 1.10 | 0 | 0 | 0.02 | 0 | 0.79 | 1.67 |
| 5.25 | 0.74 | 1.06 | 1.12 | 0.03 | 1.04 | 1.34 | 0.72 | 0 | 1.02 | 2.92 | 1.41 | 0 | 0 | 3.05 | 1.11 | 0 | 0.01 | 0.10 | 0.04 | 0.70 | 2.03 |
| 5.35 | 0.78 | 1.04 | 0.75 | 0.07 | 0.72 | 0.95 | 0.98 | 0 | 0.70 | 1.83 | 1.68 | 0.03 | 0.06 | 4.39 | 1.27 | 0.01 | 0.09 | 0.42 | 0.18 | 0.69 | 2.13 |
| 5.45 | 0.94 | 1.00 | 0.71 | 0.21 | 0.58 | 0.67 | 1.63 | 0 | 0.42 | 1.70 | 1.53 | 0.27 | 0.24 | 4.43 | 1.06 | 0.02 | 0.32 | 0.78 | 0.64 | 0.51 | 1.89 |
| 5.55 | 1.16 | 1.01 | 0.70 | 0.50 | 0.69 | 0.57 | 2.36 | 0 | 0.25 | 1.01 | 1.06 | 1.01 | 0.69 | 3.65 | 0.74 | 0.34 | 0.64 | 0.85 | 1.04 | 0.54 | 1.47 |
| 5.65 | 1.26 | 0.90 | 0.73 | 1.04 | 0.71 | 0.63 | 3.78 | 0 | 0.25 | 0.57 | 1.15 | 3.00 | 0.94 | 2.26 | 0.42 | 1.40 | 0.85 | 0.64 | 2.24 | 0.29 | 1.42 |

At 975 K:

| r (Å) | O–O | O–Mn | O–Sr | O–Mo | O–Eu | O–Pb | Mn–Mn | Mn–Sr | Mn–Mo | Mn–Eu | Mn–Pb | Sr–Sr | Sr–Mo | Sr–Eu | Sr–Pb | Mo–Mo | Mo–Eu | Mo–Pb | Eu–Eu | Eu–Pb | Pb–Pb |
| --- | --- | --- | --- | --- | --- | --- | --- | --- | --- | --- | --- | --- | --- | --- | --- | --- | --- | --- | --- | --- | --- |
| 1.75 | 0 | 0 | 0 | 0.23 | 0 | 0 | 0 | 0 | 0 | 0 | 0 | 0 | 0 | 0 | 0 | 0 | 0 | 0 | 0 | 0 | 0 |
| 1.85 | 0 | 0.11 | 0 | 3.06 | 0 | 0 | 0 | 0 | 0 | 0 | 0 | 0 | 0 | 0 | 0 | 0 | 0 | 0 | 0 | 0 | 0 |
| 1.95 | 0 | 0.97 | 0 | 7.50 | 0 | 0 | 0 | 0 | 0 | 0 | 0 | 0 | 0 | 0 | 0 | 0 | 0 | 0 | 0 | 0 | 0 |
| 2.05 | 0 | 2.49 | 0 | 6.78 | 0.01 | 0.05 | 0 | 0 | 0 | 0 | 0 | 0 | 0 | 0 | 0 | 0 | 0 | 0 | 0 | 0 | 0 |
| 2.15 | 0 | 3.17 | 0.01 | 3.83 | 0.08 | 0.30 | 0 | 0 | 0 | 0 | 0 | 0 | 0 | 0 | 0 | 0 | 0 | 0 | 0 | 0 | 0 |
| 2.25 | 0 | 2.85 | 0.20 | 2.00 | 0.37 | 1.08 | 0 | 0 | 0 | 0 | 0 | 0 | 0 | 0 | 0 | 0.09 | 0 | 0 | 0 | 0 | 0 |
| 2.35 | 0.03 | 2.28 | 0.81 | 0.71 | 1.27 | 1.80 | 0 | 0 | 0 | 0 | 0 | 0 | 0 | 0 | 0 | 1.39 | 0 | 0 | 0 | 0 | 0 |
| 2.45 | 0.19 | 1.99 | 2.19 | 0.23 | 2.59 | 2.32 | 0 | 0 | 0 | 0 | 0 | 0 | 0 | 0 | 0 | 3.56 | 0 | 0 | 0 | 0 | 0 |
| 2.55 | 0.81 | 1.53 | 3.51 | 0.06 | 3.59 | 2.59 | 0 | 0 | 0 | 0 | 0 | 0 | 0 | 0 | 0 | 2.46 | 0 | 0 | 0 | 0 | 0 |
| 2.65 | 2.12 | 1.20 | 4.03 | 0.01 | 3.79 | 2.80 | 0 | 0 | 0.17 | 0 | 0 | 0 | 0 | 0 | 0 | 0.68 | 0 | 0 | 0 | 0 | 0 |
| 2.75 | 3.53 | 1.14 | 3.75 | 0 | 3.36 | 2.80 | 0 | 0 | 0.60 | 0 | 0 | 0 | 0 | 0 | 0 | 0.07 | 0 | 0 | 0 | 0 | 0 |
| 2.85 | 3.93 | 1.10 | 2.95 | 0 | 2.77 | 2.59 | 0 | 0 | 1.31 | 0.12 | 0.04 | 0 | 0 | 0 | 0.02 | 0.01 | 0 | 0.01 | 0 | 0.04 | 0.01 |
| 2.95 | 3.14 | 1.20 | 2.22 | 0.03 | 2.10 | 2.33 | 0 | 0 | 2.41 | 0 | 0.13 | 0 | 0.01 | 0 | 0.18 | 0 | 0 | 0.09 | 0 | 0.10 | 0.06 |
| 3.05 | 2.00 | 1.12 | 1.72 | 0.17 | 1.58 | 1.92 | 0 | 0.11 | 2.63 | 0.22 | 0.16 | 0 | 0.08 | 0 | 0.65 | 0 | 0.17 | 0.48 | 0 | 0.34 | 0.43 |
| 3.15 | 1.13 | 1.05 | 1.14 | 0.49 | 1.11 | 1.43 | 0 | 0.41 | 2.55 | 1.23 | 0.67 | 0 | 0.66 | 0 | 1.54 | 0 | 0.77 | 1.53 | 0 | 0.59 | 1.07 |
| 3.25 | 0.54 | 1.03 | 0.66 | 0.77 | 0.67 | 1.04 | 0 | 0.67 | 2.64 | 3.08 | 1.40 | 0 | 2.04 | 0 | 2.15 | 0 | 2.25 | 3.16 | 0 | 0.92 | 1.10 |
| 3.35 | 0.29 | 0.89 | 0.46 | 0.79 | 0.56 | 0.63 | 0 | 0.73 | 2.37 | 4.35 | 2.31 | 0 | 4.18 | 0 | 2.13 | 0 | 4.27 | 4.52 | 0 | 1.12 | 1.25 |
| 3.45 | 0.24 | 0.67 | 0.29 | 0.52 | 0.32 | 0.32 | 0 | 0.94 | 2.44 | 4.88 | 2.88 | 0 | 5.91 | 0 | 1.92 | 0 | 5.97 | 4.91 | 0 | 1.33 | 1.29 |
| 3.55 | 0.24 | 0.59 | 0.14 | 0.22 | 0.22 | 0.15 | 0 | 2.19 | 2.28 | 3.96 | 2.52 | 0 | 5.07 | 0 | 2.39 | 0.04 | 5.07 | 4.37 | 0 | 1.92 | 1.20 |
| 3.65 | 0.27 | 0.45 | 0.08 | 0.09 | 0.18 | 0.08 | 0 | 1.84 | 1.94 | 3.68 | 2.12 | 0 | 3.98 | 0 | 3.34 | 0.33 | 3.60 | 3.05 | 0 | 2.94 | 1.64 |
| 3.75 | 0.41 | 0.35 | 0.08 | 0.08 | 0.13 | 0.08 | 0 | 2.03 | 1.69 | 2.17 | 2.45 | 0 | 1.92 | 0 | 3.82 | 1.52 | 1.79 | 1.84 | 0 | 4.26 | 1.59 |
| 3.85 | 0.60 | 0.27 | 0.12 | 0.16 | 0.17 | 0.10 | 0 | 2.27 | 1.34 | 0.89 | 1.81 | 0 | 0.73 | 0 | 3.96 | 2.60 | 0.77 | 0.89 | 0 | 4.01 | 1.35 |
| 3.95 | 0.73 | 0.34 | 0.23 | 0.34 | 0.20 | 0.17 | 0 | 2.16 | 0.85 | 0.39 | 1.33 | 0 | 0.21 | 0 | 2.68 | 1.78 | 0.29 | 0.39 | 0 | 3.79 | 1.01 |
| 4.05 | 0.81 | 0.49 | 0.31 | 0.70 | 0.24 | 0.22 | 0 | 1.67 | 0.90 | 0.13 | 0.84 | 0 | 0.25 | 0 | 1.89 | 0.82 | 0.38 | 0.23 | 0 | 2.90 | 0.65 |
| 4.15 | 0.85 | 0.76 | 0.34 | 1.21 | 0.24 | 0.33 | 0 | 1.66 | 0.71 | 0 | 0.41 | 0 | 0.57 | 0.06 | 1.31 | 0.94 | 0.62 | 0.30 | 0 | 1.69 | 0.33 |
| 4.25 | 0.79 | 1.02 | 0.35 | 1.88 | 0.27 | 0.49 | 0 | 0.68 | 0.68 | 0 | 0.44 | 0 | 1.11 | 0.11 | 0.54 | 1.37 | 1.23 | 0.64 | 0 | 0.83 | 0.23 |
| 4.35 | 0.74 | 1.21 | 0.44 | 2.35 | 0.41 | 0.74 | 0 | 1.13 | 0.63 | 0 | 0.34 | 0 | 1.82 | 0.19 | 0.29 | 1.67 | 1.98 | 1.19 | 0 | 0.45 | 0.10 |
| 4.45 | 0.80 | 1.28 | 0.67 | 2.57 | 0.66 | 1.03 | 0 | 0.46 | 0.63 | 0.10 | 0.25 | 0 | 2.13 | 0.36 | 0.19 | 1.79 | 2.15 | 1.61 | 0 | 0.26 | 0.09 |
| 4.55 | 0.99 | 1.33 | 1.00 | 2.50 | 1.14 | 1.31 | 0.20 | 0.44 | 0.78 | 0.64 | 0.31 | 0 | 2.01 | 0.81 | 0.25 | 1.89 | 1.72 | 1.69 | 0 | 0.15 | 0.09 |
| 4.65 | 1.28 | 1.32 | 1.54 | 2.08 | 1.60 | 1.57 | 0 | 0.33 | 1.06 | 0.71 | 0.47 | 0 | 1.30 | 1.37 | 0.35 | 1.45 | 1.20 | 1.78 | 0 | 0.29 | 0.13 |
| 4.75 | 1.53 | 1.36 | 2.11 | 1.50 | 2.03 | 1.69 | 0.36 | 0.22 | 1.14 | 1.35 | 0.46 | 0 | 0.67 | 1.47 | 0.48 | 0.71 | 0.61 | 1.26 | 0 | 0.39 | 0.27 |
| 4.85 | 1.69 | 1.33 | 2.20 | 0.89 | 2.28 | 1.80 | 0.35 | 0.22 | 1.19 | 1.25 | 0.64 | 0 | 0.29 | 1.95 | 0.62 | 0.19 | 0.26 | 0.75 | 0 | 0.55 | 0.49 |
| 4.95 | 1.56 | 1.17 | 2.24 | 0.44 | 2.33 | 1.83 | 0.17 | 0 | 1.06 | 2.04 | 0.81 | 0 | 0.10 | 2.22 | 0.68 | 0.02 | 0.10 | 0.33 | 0 | 0.68 | 0.89 |
| 5.05 | 1.29 | 1.26 | 1.95 | 0.17 | 2.04 | 1.77 | 0.32 | 0.04 | 1.14 | 2.16 | 0.95 | 0 | 0.02 | 2.38 | 0.88 | 0 | 0.04 | 0.10 | 0 | 0.61 | 1.12 |
| 5.15 | 1.00 | 1.22 | 1.61 | 0.07 | 1.55 | 1.60 | 1.22 | 0 | 1.01 | 2.50 | 1.05 | 0 | 0.01 | 2.61 | 0.95 | 0 | 0.01 | 0.08 | 0.04 | 0.67 | 1.39 |
| 5.25 | 0.85 | 1.08 | 1.19 | 0.04 | 1.18 | 1.32 | 0.88 | 0 | 1.02 | 2.63 | 1.31 | 0.07 | 0.02 | 2.97 | 1.14 | 0 | 0.02 | 0.15 | 0.07 | 0.77 | 1.83 |
| 5.35 | 0.79 | 1.01 | 0.88 | 0.08 | 0.89 | 1.04 | 1.14 | 0 | 0.77 | 2.25 | 1.20 | 0.32 | 0.11 | 3.61 | 1.09 | 0.02 | 0.12 | 0.40 | 0.18 | 0.59 | 1.70 |
| 5.45 | 0.89 | 1.03 | 0.77 | 0.21 | 0.71 | 0.82 | 2.18 | 0 | 0.57 | 1.48 | 1.22 | 0.55 | 0.23 | 3.88 | 0.85 | 0.09 | 0.27 | 0.61 | 0.72 | 0.59 | 1.76 |
| 5.55 | 1.05 | 1.01 | 0.74 | 0.47 | 0.62 | 0.69 | 2.78 | 0 | 0.37 | 1.49 | 1.09 | 1.06 | 0.51 | 3.13 | 0.78 | 0.47 | 0.55 | 0.72 | 1.29 | 0.45 | 1.50 |
| 5.65 | 1.10 | 0.90 | 0.74 | 0.96 | 0.67 | 0.68 | 3.70 | 0 | 0.38 | 1.25 | 1.15 | 2.16 | 0.76 | 2.68 | 0.64 | 1.34 | 0.73 | 0.66 | 2.01 | 0.33 | 1.44 |

At 1300 K:

| r (Å) | O–O | O–Mn | O–Sr | O–Mo | O–Eu | O–Pb | Mn–Mn | Mn–Sr | Mn–Mo | Mn–Eu | Mn–Pb | Sr–Sr | Sr–Mo | Sr–Eu | Sr–Pb | Mo–Mo | Mo–Eu | Mo–Pb | Eu–Eu | Eu–Pb | Pb–Pb |
| --- | --- | --- | --- | --- | --- | --- | --- | --- | --- | --- | --- | --- | --- | --- | --- | --- | --- | --- | --- | --- | --- |
| 1.65 | 0 | 0 | 0 | 0.01 | 0 | 0 | 0 | 0 | 0 | 0 | 0 | 0 | 0 | 0 | 0 | 0 | 0 | 0 | 0 | 0 | 0 |
| 1.75 | 0 | 0 | 0 | 0.50 | 0 | 0 | 0 | 0 | 0 | 0 | 0 | 0 | 0 | 0 | 0 | 0 | 0 | 0 | 0 | 0 | 0 |
| 1.85 | 0 | 0.30 | 0 | 3.43 | 0 | 0 | 0 | 0 | 0 | 0 | 0 | 0 | 0 | 0 | 0 | 0 | 0 | 0 | 0 | 0 | 0 |
| 1.95 | 0 | 1.46 | 0 | 6.78 | 0 | 0 | 0 | 0 | 0 | 0 | 0 | 0 | 0 | 0 | 0 | 0 | 0 | 0 | 0 | 0 | 0 |
| 2.05 | 0 | 2.51 | 0 | 6.47 | 0.02 | 0.06 | 0 | 0 | 0 | 0 | 0 | 0 | 0 | 0 | 0 | 0 | 0 | 0 | 0 | 0 | 0 |
| 2.15 | 0 | 3.12 | 0.07 | 3.98 | 0.16 | 0.44 | 0 | 0 | 0 | 0 | 0 | 0 | 0 | 0 | 0 | 0 | 0 | 0 | 0 | 0 | 0 |
| 2.25 | 0.01 | 2.48 | 0.24 | 2.04 | 0.61 | 1.13 | 0 | 0 | 0 | 0 | 0 | 0 | 0 | 0 | 0 | 0.20 | 0 | 0 | 0 | 0 | 0 |
| 2.35 | 0.07 | 2.12 | 0.99 | 0.87 | 1.33 | 1.88 | 0 | 0 | 0 | 0 | 0 | 0 | 0 | 0 | 0 | 1.29 | 0 | 0 | 0 | 0 | 0 |
| 2.45 | 0.34 | 1.57 | 2.38 | 0.38 | 2.35 | 2.21 | 0 | 0 | 0 | 0 | 0 | 0 | 0 | 0 | 0 | 3.08 | 0 | 0 | 0 | 0 | 0 |
| 2.55 | 1.07 | 1.62 | 3.09 | 0.13 | 3.20 | 2.47 | 0 | 0 | 0.03 | 0 | 0 | 0 | 0 | 0 | 0 | 2.48 | 0 | 0 | 0 | 0 | 0 |
| 2.65 | 2.16 | 1.32 | 3.68 | 0.05 | 3.44 | 2.62 | 0 | 0 | 0.19 | 0 | 0 | 0 | 0 | 0 | 0 | 0.95 | 0 | 0 | 0 | 0 | 0 |
| 2.75 | 3.22 | 1.17 | 3.51 | 0.02 | 3.18 | 2.63 | 0 | 0 | 0.86 | 0 | 0 | 0 | 0 | 0 | 0 | 0.24 | 0 | 0 | 0 | 0 | 0 |
| 2.85 | 3.45 | 1.07 | 3.07 | 0.01 | 2.80 | 2.58 | 0 | 0.38 | 1.33 | 0.13 | 0.18 | 0 | 0 | 0 | 0.05 | 0.04 | 0 | 0.02 | 0 | 0 | 0.03 |
| 2.95 | 2.92 | 1.03 | 2.37 | 0.06 | 2.38 | 2.25 | 0 | 0.12 | 2.28 | 0.35 | 0.47 | 0 | 0.02 | 0 | 0.17 | 0.01 | 0.06 | 0.17 | 0 | 0.12 | 0.23 |
| 3.05 | 2.08 | 1.02 | 1.77 | 0.19 | 1.68 | 1.91 | 0 | 0.34 | 2.74 | 0.77 | 0.41 | 0 | 0.18 | 0 | 0.63 | 0 | 0.28 | 0.71 | 0 | 0.24 | 0.42 |
| 3.15 | 1.28 | 1.17 | 1.27 | 0.43 | 1.28 | 1.57 | 0 | 0.63 | 2.78 | 1.04 | 1.04 | 0 | 0.94 | 0 | 1.46 | 0 | 1.07 | 1.71 | 0 | 0.70 | 0.72 |
| 3.25 | 0.69 | 1.09 | 0.77 | 0.69 | 0.82 | 1.08 | 0 | 0.30 | 2.60 | 2.43 | 1.45 | 0 | 2.15 | 0 | 2.03 | 0 | 2.50 | 3.07 | 0 | 0.85 | 1.07 |
| 3.35 | 0.35 | 0.87 | 0.52 | 0.70 | 0.59 | 0.71 | 0 | 1.01 | 2.23 | 3.84 | 1.82 | 0 | 4.03 | 0 | 2.11 | 0 | 3.94 | 4.28 | 0 | 1.33 | 1.26 |
| 3.45 | 0.26 | 0.72 | 0.33 | 0.53 | 0.40 | 0.43 | 0 | 0.78 | 2.10 | 4.50 | 2.36 | 0 | 4.83 | 0 | 2.37 | 0.01 | 4.60 | 4.39 | 0 | 1.76 | 1.44 |
| 3.55 | 0.26 | 0.63 | 0.18 | 0.31 | 0.20 | 0.23 | 0 | 2.21 | 2.15 | 3.20 | 2.06 | 0 | 4.88 | 0 | 2.62 | 0.05 | 4.68 | 3.86 | 0 | 1.96 | 1.45 |
| 3.65 | 0.32 | 0.46 | 0.11 | 0.15 | 0.18 | 0.15 | 0 | 1.63 | 1.73 | 3.50 | 2.53 | 0 | 3.50 | 0 | 3.33 | 0.35 | 3.43 | 2.88 | 0 | 3.05 | 1.46 |
| 3.75 | 0.45 | 0.43 | 0.09 | 0.09 | 0.13 | 0.10 | 0 | 2.06 | 1.52 | 2.51 | 1.99 | 0 | 2.47 | 0 | 3.13 | 1.33 | 2.36 | 2.00 | 0 | 3.19 | 1.26 |
| 3.85 | 0.63 | 0.35 | 0.15 | 0.13 | 0.16 | 0.12 | 0 | 2.37 | 1.23 | 1.67 | 1.37 | 0 | 1.27 | 0 | 3.14 | 2.16 | 1.26 | 1.30 | 0 | 3.69 | 1.14 |
| 3.95 | 0.78 | 0.46 | 0.19 | 0.28 | 0.19 | 0.15 | 0 | 1.52 | 1.02 | 0.80 | 1.46 | 0 | 0.59 | 0 | 2.74 | 1.92 | 0.78 | 0.78 | 0 | 3.34 | 0.98 |
| 4.05 | 0.81 | 0.59 | 0.25 | 0.59 | 0.21 | 0.21 | 0 | 1.64 | 0.89 | 0.13 | 0.94 | 0 | 0.50 | 0.06 | 1.95 | 1.19 | 0.62 | 0.42 | 0 | 2.71 | 0.72 |
| 4.15 | 0.81 | 0.77 | 0.33 | 1.14 | 0.29 | 0.36 | 0.24 | 0.96 | 0.75 | 0.30 | 0.70 | 0 | 0.58 | 0.09 | 1.49 | 1.01 | 0.91 | 0.51 | 0 | 1.85 | 0.56 |
| 4.25 | 0.74 | 0.99 | 0.39 | 1.77 | 0.33 | 0.52 | 0 | 1.26 | 0.89 | 0.06 | 0.57 | 0 | 1.05 | 0.26 | 0.90 | 1.30 | 1.20 | 0.70 | 0 | 1.27 | 0.33 |
| 4.35 | 0.68 | 1.17 | 0.49 | 2.34 | 0.47 | 0.73 | 0 | 0.82 | 0.79 | 0.33 | 0.56 | 0 | 1.78 | 0.41 | 0.62 | 1.53 | 1.58 | 1.08 | 0 | 0.84 | 0.20 |
| 4.45 | 0.73 | 1.25 | 0.64 | 2.62 | 0.74 | 1.01 | 0 | 0.89 | 0.84 | 0.47 | 0.39 | 0 | 1.91 | 0.52 | 0.39 | 1.66 | 1.62 | 1.36 | 0 | 0.49 | 0.15 |
| 4.55 | 0.91 | 1.38 | 1.01 | 2.48 | 1.03 | 1.25 | 0 | 0.35 | 0.77 | 0.70 | 0.57 | 0 | 1.59 | 0.90 | 0.28 | 1.68 | 1.69 | 1.55 | 0 | 0.42 | 0.16 |
| 4.65 | 1.22 | 1.32 | 1.45 | 2.16 | 1.47 | 1.55 | 0 | 0.29 | 0.88 | 1.10 | 0.46 | 0 | 1.42 | 1.00 | 0.37 | 1.56 | 1.19 | 1.53 | 0 | 0.40 | 0.23 |
| 4.75 | 1.51 | 1.25 | 1.85 | 1.56 | 1.87 | 1.66 | 0.36 | 0.27 | 1.09 | 0.91 | 0.58 | 0 | 0.86 | 1.53 | 0.43 | 0.93 | 0.89 | 1.16 | 0 | 0.34 | 0.35 |
| 4.85 | 1.66 | 1.34 | 2.17 | 0.97 | 2.15 | 1.77 | 0 | 0.13 | 0.90 | 1.28 | 0.65 | 0 | 0.50 | 1.45 | 0.61 | 0.42 | 0.42 | 0.89 | 0 | 0.39 | 0.54 |
| 4.95 | 1.65 | 1.15 | 2.18 | 0.54 | 2.19 | 1.71 | 0.51 | 0.30 | 1.01 | 2.28 | 0.77 | 0 | 0.19 | 2.36 | 0.69 | 0.09 | 0.29 | 0.54 | 0 | 0.52 | 0.80 |
| 5.05 | 1.46 | 1.16 | 1.98 | 0.26 | 2.02 | 1.67 | 0.81 | 0.08 | 1.20 | 1.99 | 0.89 | 0.04 | 0.05 | 2.39 | 0.89 | 0.02 | 0.06 | 0.29 | 0 | 0.52 | 1.11 |
| 5.15 | 1.18 | 1.03 | 1.59 | 0.12 | 1.64 | 1.53 | 1.41 | 0.12 | 1.07 | 2.03 | 1.06 | 0.04 | 0.02 | 2.88 | 0.95 | 0 | 0.06 | 0.16 | 0.08 | 0.56 | 1.28 |
| 5.25 | 0.93 | 1.03 | 1.34 | 0.06 | 1.29 | 1.35 | 1.96 | 0 | 1.04 | 2.21 | 1.17 | 0.11 | 0.03 | 3.06 | 0.98 | 0.01 | 0.05 | 0.20 | 0.19 | 0.68 | 1.43 |
| 5.35 | 0.84 | 1.03 | 0.99 | 0.08 | 0.99 | 1.11 | 1.16 | 0 | 0.94 | 1.77 | 1.13 | 0.36 | 0.11 | 3.14 | 0.90 | 0.03 | 0.12 | 0.33 | 0.32 | 0.68 | 1.62 |
| 5.45 | 0.83 | 1.00 | 0.84 | 0.19 | 0.81 | 0.90 | 1.25 | 0.03 | 0.57 | 1.64 | 1.03 | 0.66 | 0.24 | 3.10 | 0.90 | 0.13 | 0.27 | 0.54 | 0.90 | 0.55 | 1.58 |
| 5.55 | 0.89 | 1.08 | 0.74 | 0.41 | 0.67 | 0.77 | 2.68 | 0 | 0.57 | 1.21 | 0.97 | 1.48 | 0.45 | 3.01 | 0.77 | 0.48 | 0.41 | 0.64 | 1.37 | 0.40 | 1.68 |
| 5.65 | 0.97 | 1.06 | 0.70 | 0.81 | 0.67 | 0.74 | 3.62 | 0 | 0.43 | 1.20 | 0.93 | 1.88 | 0.59 | 2.43 | 0.57 | 1.13 | 0.59 | 0.61 | 1.78 | 0.40 | 1.54 |
| 5.75 | 0.96 | 0.98 | 0.73 | 1.30 | 0.71 | 0.79 | 2.87 | 0 | 0.41 | 1.03 | 0.93 | 2.66 | 0.61 | 1.85 | 0.49 | 1.90 | 0.59 | 0.44 | 2.53 | 0.42 | 1.33 |

At 1650 K:

| r (Å) | O–O | O–Mn | O–Sr | O–Mo | O–Eu | O–Pb | Mn–Mn | Mn–Sr | Mn–Mo | Mn–Eu | Mn–Pb | Sr–Sr | Sr–Mo | Sr–Eu | Sr–Pb | Mo–Mo | Mo–Eu | Mo–Pb | Eu–Eu | Eu–Pb | Pb–Pb |
| --- | --- | --- | --- | --- | --- | --- | --- | --- | --- | --- | --- | --- | --- | --- | --- | --- | --- | --- | --- | --- | --- |
| 1.65 | 0 | 0 | 0 | 0.04 | 0 | 0 | 0 | 0 | 0 | 0 | 0 | 0 | 0 | 0 | 0 | 0 | 0 | 0 | 0 | 0 | 0 |
| 1.75 | 0 | 0.09 | 0 | 0.83 | 0 | 0 | 0 | 0 | 0 | 0 | 0 | 0 | 0 | 0 | 0 | 0 | 0 | 0 | 0 | 0 | 0 |
| 1.85 | 0 | 0.32 | 0 | 3.49 | 0 | 0 | 0 | 0 | 0 | 0 | 0 | 0 | 0 | 0 | 0 | 0 | 0 | 0 | 0 | 0 | 0 |
| 1.95 | 0 | 1.67 | 0 | 6.39 | 0 | 0.01 | 0 | 0 | 0 | 0 | 0 | 0 | 0 | 0 | 0 | 0 | 0 | 0 | 0 | 0 | 0 |
| 2.05 | 0 | 2.45 | 0.02 | 6.07 | 0.05 | 0.16 | 0 | 0 | 0 | 0 | 0 | 0 | 0 | 0 | 0 | 0 | 0 | 0 | 0 | 0 | 0 |
| 2.15 | 0 | 2.84 | 0.13 | 3.94 | 0.26 | 0.64 | 0 | 0 | 0 | 0 | 0 | 0 | 0 | 0 | 0 | 0.01 | 0 | 0 | 0 | 0 | 0 |
| 2.25 | 0.03 | 2.46 | 0.54 | 2.18 | 0.70 | 1.18 | 0 | 0 | 0 | 0 | 0 | 0 | 0 | 0 | 0 | 0.17 | 0 | 0 | 0 | 0 | 0 |
| 2.35 | 0.14 | 2.13 | 1.15 | 1.09 | 1.40 | 1.83 | 0 | 0 | 0 | 0 | 0 | 0 | 0 | 0 | 0 | 1.16 | 0 | 0 | 0 | 0 | 0 |
| 2.45 | 0.50 | 1.68 | 2.10 | 0.49 | 2.38 | 2.14 | 0 | 0 | 0 | 0 | 0 | 0 | 0 | 0 | 0 | 2.50 | 0 | 0 | 0 | 0 | 0 |
| 2.55 | 1.21 | 1.53 | 3.16 | 0.22 | 2.63 | 2.38 | 0 | 0 | 0.03 | 0 | 0 | 0 | 0 | 0 | 0 | 2.35 | 0 | 0 | 0 | 0 | 0 |
| 2.65 | 2.10 | 1.10 | 3.23 | 0.09 | 3.30 | 2.53 | 0 | 0 | 0.35 | 0 | 0 | 0 | 0 | 0 | 0 | 1.27 | 0 | 0 | 0 | 0 | 0 |
| 2.75 | 2.86 | 1.20 | 3.33 | 0.04 | 3.13 | 2.47 | 0 | 0 | 0.78 | 0 | 0 | 0 | 0 | 0 | 0.08 | 0.49 | 0 | 0.01 | 0 | 0 | 0.01 |
| 2.85 | 3.11 | 1.09 | 2.88 | 0.04 | 2.82 | 2.37 | 0 | 0 | 1.55 | 0 | 0.26 | 0 | 0 | 0 | 0.07 | 0.14 | 0.02 | 0.06 | 0 | 0.02 | 0.14 |
| 2.95 | 2.72 | 1.13 | 2.22 | 0.07 | 2.34 | 2.13 | 0 | 0.12 | 2.26 | 0.24 | 0.34 | 0 | 0.11 | 0 | 0.36 | 0.07 | 0.10 | 0.22 | 0 | 0.14 | 0.27 |
| 3.05 | 2.13 | 1.12 | 1.84 | 0.20 | 1.78 | 1.85 | 0 | 0.22 | 2.54 | 1.14 | 0.84 | 0 | 0.30 | 0 | 0.64 | 0.03 | 0.46 | 0.90 | 0 | 0.30 | 0.55 |
| 3.15 | 1.47 | 0.98 | 1.35 | 0.38 | 1.44 | 1.57 | 0 | 0.64 | 2.79 | 1.37 | 1.21 | 0 | 1.00 | 0 | 1.30 | 0.02 | 1.06 | 1.83 | 0 | 0.63 | 0.89 |
| 3.25 | 0.83 | 1.03 | 0.99 | 0.56 | 0.91 | 1.13 | 0 | 0.70 | 2.71 | 1.78 | 1.39 | 0 | 2.04 | 0 | 1.56 | 0.01 | 2.45 | 3.08 | 0 | 0.91 | 1.06 |
| 3.35 | 0.49 | 0.83 | 0.68 | 0.61 | 0.63 | 0.87 | 0 | 0.56 | 2.42 | 3.75 | 1.84 | 0 | 3.38 | 0 | 2.21 | 0 | 3.44 | 3.61 | 0 | 1.33 | 1.25 |
| 3.45 | 0.34 | 0.83 | 0.37 | 0.52 | 0.45 | 0.56 | 0 | 1.15 | 2.10 | 3.44 | 1.79 | 0 | 4.53 | 0 | 2.56 | 0.01 | 4.38 | 3.96 | 0 | 1.43 | 1.12 |
| 3.55 | 0.28 | 0.66 | 0.30 | 0.37 | 0.24 | 0.38 | 0 | 1.35 | 1.67 | 3.42 | 2.24 | 0 | 4.52 | 0 | 2.93 | 0.08 | 4.84 | 3.65 | 0 | 1.91 | 1.31 |
| 3.65 | 0.35 | 0.52 | 0.18 | 0.25 | 0.18 | 0.23 | 0 | 2.13 | 1.51 | 3.39 | 1.80 | 0 | 3.64 | 0 | 3.05 | 0.37 | 3.35 | 2.84 | 0 | 2.91 | 1.17 |
| 3.75 | 0.44 | 0.52 | 0.15 | 0.17 | 0.19 | 0.18 | 0 | 1.50 | 1.48 | 2.84 | 1.71 | 0 | 2.64 | 0.04 | 2.95 | 1.20 | 2.30 | 2.32 | 0 | 3.27 | 1.34 |
| 3.85 | 0.61 | 0.46 | 0.15 | 0.20 | 0.17 | 0.15 | 0 | 1.28 | 1.16 | 1.63 | 1.82 | 0 | 1.55 | 0 | 2.71 | 1.91 | 1.51 | 1.48 | 0 | 3.21 | 1.19 |
| 3.95 | 0.75 | 0.48 | 0.20 | 0.32 | 0.19 | 0.17 | 0 | 1.48 | 1.19 | 1.28 | 1.37 | 0 | 0.95 | 0 | 2.65 | 1.90 | 0.94 | 0.96 | 0 | 3.15 | 0.98 |
| 4.05 | 0.81 | 0.61 | 0.25 | 0.60 | 0.26 | 0.24 | 0.26 | 1.99 | 0.78 | 0.58 | 1.01 | 0 | 0.71 | 0.10 | 2.07 | 1.53 | 0.87 | 0.80 | 0 | 2.66 | 0.67 |
| 4.15 | 0.80 | 0.77 | 0.28 | 1.08 | 0.26 | 0.34 | 0 | 1.64 | 1.03 | 0.37 | 0.92 | 0 | 0.80 | 0.09 | 1.58 | 1.10 | 0.80 | 0.65 | 0 | 2.35 | 0.58 |
| 4.25 | 0.74 | 0.93 | 0.34 | 1.62 | 0.39 | 0.52 | 0 | 1.22 | 1.06 | 0.41 | 0.75 | 0 | 1.21 | 0.17 | 0.98 | 1.25 | 1.18 | 0.74 | 0 | 1.49 | 0.41 |
| 4.35 | 0.72 | 1.17 | 0.51 | 2.15 | 0.47 | 0.69 | 0 | 1.06 | 0.94 | 0.55 | 0.57 | 0 | 1.54 | 0.33 | 0.86 | 1.35 | 1.54 | 0.97 | 0 | 0.91 | 0.33 |
| 4.45 | 0.77 | 1.31 | 0.67 | 2.42 | 0.68 | 1.01 | 0 | 0.79 | 0.81 | 0.53 | 0.47 | 0 | 1.57 | 0.53 | 0.56 | 1.50 | 1.50 | 1.19 | 0 | 0.74 | 0.20 |
| 4.55 | 0.91 | 1.29 | 1.00 | 2.40 | 0.99 | 1.22 | 0.20 | 0.51 | 0.86 | 0.86 | 0.54 | 0 | 1.53 | 1.02 | 0.38 | 1.58 | 1.57 | 1.29 | 0 | 0.49 | 0.23 |
| 4.65 | 1.13 | 1.29 | 1.45 | 2.10 | 1.43 | 1.43 | 0.39 | 0.29 | 0.84 | 1.50 | 0.53 | 0 | 1.32 | 1.12 | 0.47 | 1.40 | 1.27 | 1.31 | 0 | 0.43 | 0.29 |
| 4.75 | 1.37 | 1.23 | 1.77 | 1.67 | 1.80 | 1.64 | 0.56 | 0.51 | 0.78 | 1.35 | 0.54 | 0 | 0.94 | 1.33 | 0.41 | 1.08 | 0.96 | 1.26 | 0 | 0.33 | 0.39 |
| 4.85 | 1.53 | 1.20 | 1.99 | 1.15 | 2.04 | 1.66 | 0.71 | 0.09 | 0.95 | 1.34 | 0.64 | 0 | 0.60 | 1.83 | 0.57 | 0.64 | 0.51 | 0.96 | 0 | 0.49 | 0.55 |
| 4.95 | 1.55 | 1.14 | 2.06 | 0.69 | 2.05 | 1.69 | 0.68 | 0.26 | 1.00 | 1.16 | 0.69 | 0 | 0.31 | 1.85 | 0.76 | 0.29 | 0.34 | 0.69 | 0.04 | 0.53 | 0.80 |
| 5.05 | 1.46 | 1.19 | 1.94 | 0.39 | 1.91 | 1.60 | 1.32 | 0.25 | 0.97 | 1.94 | 0.85 | 0 | 0.14 | 2.20 | 0.79 | 0.10 | 0.20 | 0.43 | 0 | 0.51 | 1.14 |
| 5.15 | 1.28 | 1.05 | 1.66 | 0.20 | 1.68 | 1.51 | 1.11 | 0.12 | 1.16 | 1.90 | 0.88 | 0.08 | 0.13 | 2.24 | 0.80 | 0.03 | 0.07 | 0.29 | 0.08 | 0.58 | 1.19 |
| 5.25 | 1.09 | 0.97 | 1.43 | 0.13 | 1.36 | 1.35 | 1.67 | 0.04 | 1.08 | 1.98 | 1.02 | 0.19 | 0.06 | 2.44 | 0.83 | 0.03 | 0.09 | 0.26 | 0.15 | 0.53 | 1.30 |
| 5.35 | 0.93 | 1.05 | 1.10 | 0.12 | 1.10 | 1.14 | 1.32 | 0.11 | 0.86 | 1.98 | 0.93 | 0.44 | 0.11 | 3.21 | 0.78 | 0.06 | 0.11 | 0.34 | 0.70 | 0.57 | 1.59 |
| 5.45 | 0.89 | 1.14 | 0.87 | 0.20 | 0.87 | 1.00 | 2.84 | 0 | 0.78 | 1.56 | 1.22 | 1.10 | 0.17 | 2.96 | 0.87 | 0.22 | 0.24 | 0.46 | 0.64 | 0.55 | 1.55 |
| 5.55 | 0.88 | 1.05 | 0.79 | 0.42 | 0.74 | 0.87 | 1.78 | 0.03 | 0.61 | 1.26 | 0.94 | 1.50 | 0.34 | 3.12 | 0.85 | 0.52 | 0.37 | 0.51 | 1.43 | 0.48 | 1.46 |
| 5.65 | 0.91 | 1.04 | 0.78 | 0.75 | 0.73 | 0.81 | 2.36 | 0 | 0.50 | 1.12 | 1.11 | 1.45 | 0.45 | 2.47 | 0.64 | 1.05 | 0.53 | 0.55 | 1.25 | 0.53 | 1.47 |
| 5.75 | 0.91 | 0.92 | 0.73 | 1.12 | 0.77 | 0.80 | 2.55 | 0 | 0.53 | 1.24 | 1.02 | 2.13 | 0.62 | 2.08 | 0.50 | 1.53 | 0.57 | 0.49 | 2.29 | 0.31 | 1.39 |

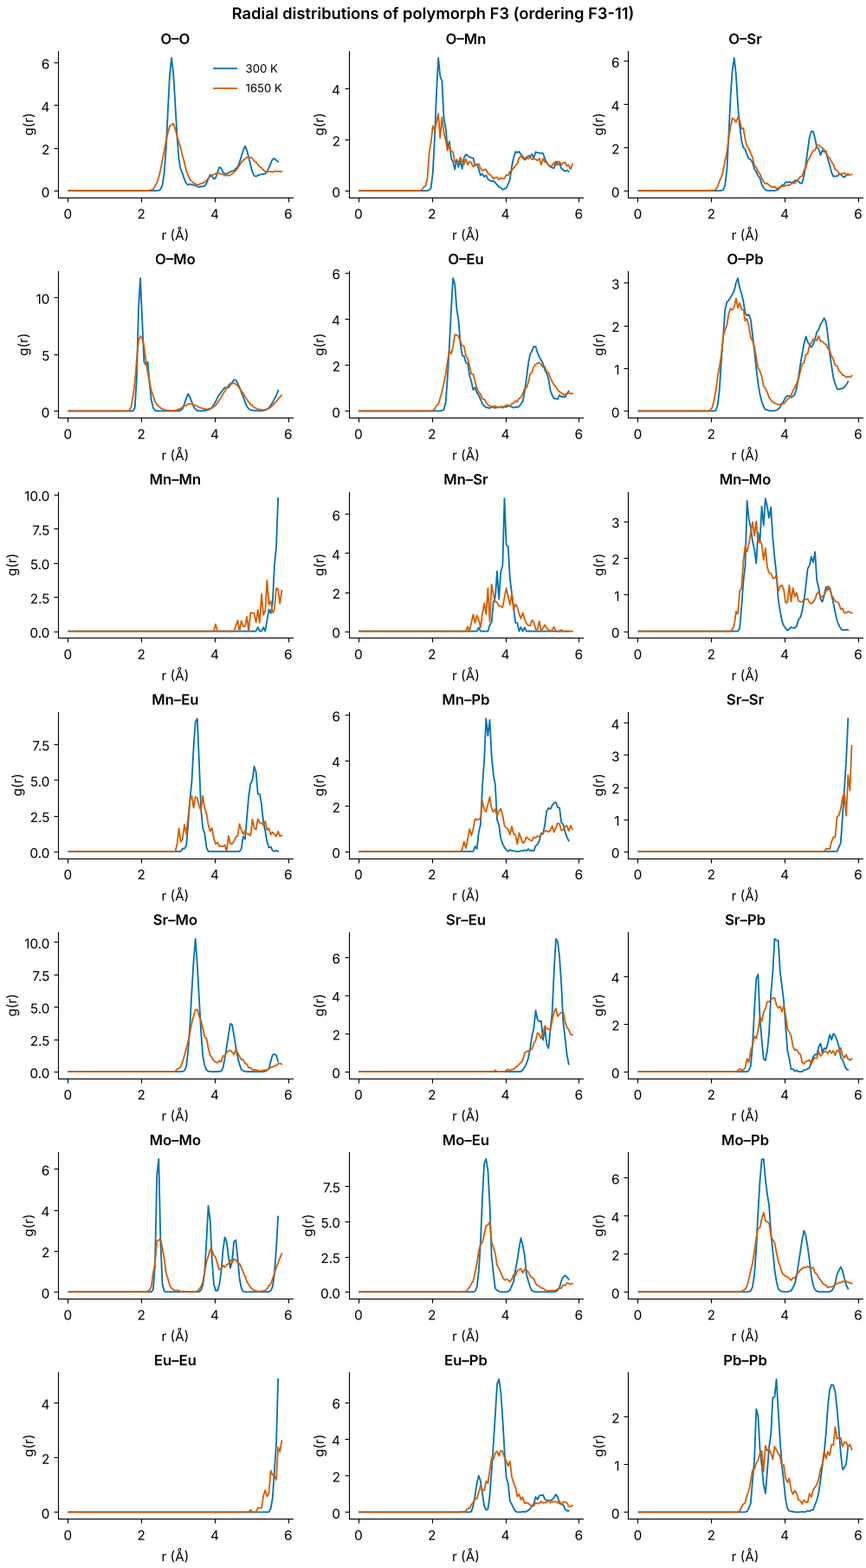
The radial distribution of each pair of elements in polymorph F3 (ordering F3-11), at 300 and 1650 K.

The number of neighbours is the integral of 4πr²ρ g(r) out to the minimum after the first peak, on the finer steps. A peak under 0.8 doesn't count, and a pair is left out unless g(r), smoothed, then falls to under 1 and under 0.6 of the peak within the range gathered.

| T (K) | Pair | Peak (Å) | Height | Minimum (Å) | Of the second round the first | Of the first round the second |
| --- | --- | --- | --- | --- | --- | --- |
| 300 | O–O | 2.83 | 6.2 | 3.60 | 9.14 | 9.14 |
| 650 | O–O | 2.83 | 4.7 | 3.55 | 8.94 | 8.94 |
| 975 | O–O | 2.83 | 4.0 | 3.55 | 8.86 | 8.86 |
| 1300 | O–O | 2.83 | 3.5 | 3.55 | 8.71 | 8.71 |
| 1650 | O–O | 2.88 | 3.1 | 3.55 | 8.65 | 8.65 |
| 300 | O–Mn | 2.18 | 5.2 | 3.95 | 0.31 | 10.99 |
| 650 | O–Mn | 2.12 | 4.0 | 3.90 | 0.30 | 10.96 |
| 975 | O–Mn | 2.18 | 3.3 | 3.90 | 0.31 | 10.98 |
| 1300 | O–Mn | 2.12 | 3.2 | 3.80 | 0.29 | 10.60 |
| 1650 | O–Mn | 2.18 | 3.0 | 3.90 | 0.30 | 10.87 |
| 300 | O–Sr | 2.62 | 6.1 | 3.65 | 0.61 | 11.00 |
| 650 | O–Sr | 2.68 | 4.5 | 3.70 | 0.61 | 11.02 |
| 975 | O–Sr | 2.68 | 4.1 | 3.70 | 0.61 | 11.03 |
| 1300 | O–Sr | 2.68 | 3.8 | 3.75 | 0.61 | 11.05 |
| 1650 | O–Sr | 2.73 | 3.4 | 3.80 | 0.62 | 11.11 |
| 300 | O–Mo | 1.98 | 11.7 | 2.60 | 2.00 | 6.00 |
| 650 | O–Mo | 1.98 | 9.0 | 2.75 | 2.00 | 6.00 |
| 975 | O–Mo | 1.98 | 8.1 | 2.80 | 2.00 | 6.00 |
| 1300 | O–Mo | 1.98 | 7.3 | 2.85 | 2.00 | 6.00 |
| 1650 | O–Mo | 1.98 | 6.6 | 2.85 | 2.00 | 6.00 |
| 300 | O–Eu | 2.58 | 5.8 | 3.60 | 0.62 | 11.11 |
| 650 | O–Eu | 2.62 | 4.5 | 3.85 | 0.63 | 11.37 |
| 975 | O–Eu | 2.62 | 3.8 | 3.80 | 0.62 | 11.23 |
| 1300 | O–Eu | 2.62 | 3.5 | 3.80 | 0.62 | 11.20 |
| 1650 | O–Eu | 2.62 | 3.3 | 3.85 | 0.62 | 11.19 |
| 300 | O–Pb | 2.73 | 3.1 | 3.70 | 2.14 | 11.00 |
| 650 | O–Pb | 2.73 | 2.9 | 3.70 | 2.14 | 11.01 |
| 975 | O–Pb | 2.78 | 2.9 | 3.75 | 2.15 | 11.03 |
| 1300 | O–Pb | 2.73 | 2.7 | 3.80 | 2.15 | 11.06 |
| 1650 | O–Pb | 2.68 | 2.6 | 3.90 | 2.17 | 11.18 |
| 300 | Mn–Sr | 3.98 | 6.8 | 4.70 | 1.00 | 0.50 |
| 650 | Mn–Sr | 3.83 | 4.5 | 5.25 | 1.00 | 0.50 |
| 975 | Mn–Sr | 3.93 | 2.6 | 5.20 | 1.00 | 0.50 |
| 1300 | Mn–Sr | 3.83 | 2.4 | 5.35 | 1.00 | 0.50 |
| 975 | Mn–Mo | 3.03 | 2.9 | 4.40 | 6.54 | 0.55 |
| 1300 | Mn–Mo | 3.12 | 2.9 | 4.55 | 6.90 | 0.58 |
| 1650 | Mn–Mo | 3.23 | 3.0 | 4.75 | 7.58 | 0.63 |
| 300 | Mn–Eu | 3.53 | 9.3 | 3.95 | 1.00 | 0.50 |
| 650 | Mn–Eu | 3.48 | 6.8 | 4.10 | 1.00 | 0.50 |
| 975 | Mn–Eu | 3.43 | 5.0 | 4.20 | 1.00 | 0.50 |
| 1300 | Mn–Eu | 3.48 | 6.0 | 4.10 | 0.99 | 0.49 |
| 1650 | Mn–Eu | 3.38 | 3.9 | 4.25 | 1.01 | 0.51 |
| 300 | Mn–Pb | 3.48 | 5.8 | 4.35 | 3.00 | 0.43 |
| 650 | Mn–Pb | 3.62 | 3.6 | 4.45 | 3.00 | 0.43 |
| 975 | Mn–Pb | 3.48 | 3.1 | 4.45 | 3.02 | 0.43 |
| 1300 | Mn–Pb | 3.62 | 2.8 | 4.50 | 3.05 | 0.44 |
| 1650 | Mn–Pb | 3.58 | 2.4 | 4.55 | 3.07 | 0.44 |
| 300 | Sr–Mo | 3.48 | 10.2 | 4.00 | 6.00 | 1.00 |
| 650 | Sr–Mo | 3.48 | 7.2 | 4.05 | 6.00 | 1.00 |
| 975 | Sr–Mo | 3.48 | 6.0 | 4.00 | 5.97 | 1.00 |
| 1300 | Sr–Mo | 3.53 | 5.3 | 4.10 | 6.10 | 1.02 |
| 1650 | Sr–Mo | 3.53 | 4.8 | 4.10 | 6.07 | 1.01 |
| 300 | Sr–Pb | 3.28 | 4.1 | 3.50 | 1.03 | 0.29 |
| 975 | Sr–Pb | 3.83 | 4.1 | 4.50 | 4.51 | 1.29 |
| 1300 | Sr–Pb | 3.68 | 3.8 | 4.55 | 4.54 | 1.30 |
| 1650 | Sr–Pb | 3.73 | 3.1 | 4.60 | 4.54 | 1.30 |
| 300 | Mo–Mo | 2.48 | 6.5 | 2.80 | 1.00 | 1.00 |
| 650 | Mo–Mo | 2.48 | 4.7 | 2.90 | 1.00 | 1.00 |
| 975 | Mo–Mo | 2.48 | 3.9 | 3.10 | 1.00 | 1.00 |
| 1300 | Mo–Mo | 2.48 | 3.4 | 3.30 | 1.00 | 1.00 |
| 1650 | Mo–Mo | 2.53 | 2.6 | 3.40 | 1.00 | 1.00 |
| 300 | Mo–Eu | 3.48 | 9.4 | 4.00 | 1.00 | 6.00 |
| 650 | Mo–Eu | 3.48 | 7.1 | 4.00 | 1.00 | 6.00 |
| 975 | Mo–Eu | 3.48 | 6.2 | 4.00 | 1.00 | 5.99 |
| 1300 | Mo–Eu | 3.48 | 5.0 | 4.05 | 1.01 | 6.07 |
| 1650 | Mo–Eu | 3.58 | 4.9 | 4.10 | 1.02 | 6.12 |
| 300 | Mo–Pb | 3.43 | 7.0 | 4.05 | 3.50 | 6.00 |
| 650 | Mo–Pb | 3.43 | 5.6 | 4.05 | 3.50 | 6.00 |
| 975 | Mo–Pb | 3.43 | 5.2 | 4.10 | 3.52 | 6.04 |
| 1300 | Mo–Pb | 3.43 | 4.4 | 4.10 | 3.51 | 6.02 |
| 1650 | Mo–Pb | 3.43 | 4.2 | 4.20 | 3.63 | 6.22 |
| 300 | Eu–Pb | 3.28 | 2.0 | 3.50 | 0.51 | 0.14 |
| 650 | Eu–Pb | 3.83 | 5.0 | 4.50 | 4.52 | 1.29 |
| 975 | Eu–Pb | 3.78 | 4.5 | 4.55 | 4.55 | 1.30 |
| 1300 | Eu–Pb | 3.88 | 4.0 | 4.80 | 4.76 | 1.36 |
| 1650 | Eu–Pb | 3.88 | 3.4 | 4.75 | 4.70 | 1.34 |
| 300 | Pb–Pb | 3.23 | 2.2 | 3.50 | 0.60 | 0.60 |
| 650 | Pb–Pb | 3.78 | 2.1 | 4.45 | 2.00 | 2.00 |
| 975 | Pb–Pb | 3.62 | 1.7 | 4.55 | 2.02 | 2.02 |
| 1300 | Pb–Pb | 3.48 | 1.5 | 4.50 | 2.00 | 2.00 |
| 1650 | Pb–Pb | 3.48 | 1.4 | 4.55 | 2.01 | 2.01 |

#### Vibrational spectra

Each element's spectrum is the power of the Fourier transform of its velocities, in overlapping windows of 4 ps, with the frequencies corrected for the time step. For comparison the 1080 harmonic modes of the same box were found at 0 K by finite displacements, up to 21.0 THz, and none is imaginary beyond 0.3i THz. The difference between the two is from expansion and anharmonic motion.

The spectrum of O in 1/THz, smoothed by a Gaussian of σ = 0.30 THz, up to 23.8 THz and without the empty rows:

| THz | Harmonic | 300 K | 650 K | 975 K | 1300 K | 1650 K |
| --- | --- | --- | --- | --- | --- | --- |
| 0.25 | 0.001 | 0.000 | 0.000 | 0.000 | 0.001 | 0.001 |
| 0.75 | 0.001 | 0.001 | 0.001 | 0.002 | 0.002 | 0.002 |
| 1.25 | 0.003 | 0.003 | 0.003 | 0.004 | 0.005 | 0.005 |
| 1.75 | 0.004 | 0.004 | 0.005 | 0.006 | 0.008 | 0.009 |
| 2.25 | 0.006 | 0.006 | 0.009 | 0.010 | 0.013 | 0.014 |
| 2.75 | 0.008 | 0.009 | 0.013 | 0.015 | 0.019 | 0.020 |
| 3.25 | 0.011 | 0.013 | 0.018 | 0.021 | 0.026 | 0.027 |
| 3.75 | 0.015 | 0.018 | 0.023 | 0.028 | 0.031 | 0.033 |
| 4.25 | 0.022 | 0.025 | 0.029 | 0.031 | 0.033 | 0.036 |
| 4.75 | 0.027 | 0.029 | 0.032 | 0.032 | 0.035 | 0.038 |
| 5.25 | 0.027 | 0.031 | 0.033 | 0.035 | 0.039 | 0.043 |
| 5.75 | 0.034 | 0.035 | 0.037 | 0.042 | 0.044 | 0.050 |
| 6.25 | 0.042 | 0.042 | 0.046 | 0.050 | 0.050 | 0.059 |
| 6.75 | 0.044 | 0.047 | 0.054 | 0.058 | 0.061 | 0.068 |
| 7.25 | 0.050 | 0.057 | 0.064 | 0.068 | 0.071 | 0.074 |
| 7.75 | 0.063 | 0.074 | 0.075 | 0.078 | 0.077 | 0.081 |
| 8.25 | 0.088 | 0.086 | 0.082 | 0.084 | 0.084 | 0.088 |
| 8.75 | 0.090 | 0.083 | 0.088 | 0.090 | 0.088 | 0.087 |
| 9.25 | 0.085 | 0.083 | 0.090 | 0.093 | 0.087 | 0.087 |
| 9.75 | 0.086 | 0.090 | 0.090 | 0.089 | 0.087 | 0.085 |
| 10.25 | 0.090 | 0.095 | 0.087 | 0.084 | 0.083 | 0.083 |
| 10.75 | 0.088 | 0.088 | 0.081 | 0.080 | 0.083 | 0.084 |
| 11.25 | 0.080 | 0.080 | 0.082 | 0.083 | 0.084 | 0.083 |
| 11.75 | 0.080 | 0.087 | 0.089 | 0.086 | 0.087 | 0.082 |
| 12.25 | 0.098 | 0.093 | 0.090 | 0.085 | 0.084 | 0.077 |
| 12.75 | 0.092 | 0.084 | 0.081 | 0.078 | 0.073 | 0.068 |
| 13.25 | 0.070 | 0.072 | 0.071 | 0.068 | 0.061 | 0.057 |
| 13.75 | 0.062 | 0.064 | 0.064 | 0.057 | 0.050 | 0.048 |
| 14.25 | 0.066 | 0.063 | 0.054 | 0.046 | 0.041 | 0.042 |
| 14.75 | 0.070 | 0.055 | 0.039 | 0.035 | 0.034 | 0.039 |
| 15.25 | 0.055 | 0.034 | 0.027 | 0.029 | 0.032 | 0.038 |
| 15.75 | 0.024 | 0.018 | 0.021 | 0.028 | 0.034 | 0.038 |
| 16.25 | 0.005 | 0.016 | 0.024 | 0.033 | 0.039 | 0.042 |
| 16.75 | 0.014 | 0.025 | 0.033 | 0.043 | 0.046 | 0.043 |
| 17.25 | 0.024 | 0.035 | 0.049 | 0.052 | 0.048 | 0.041 |
| 17.75 | 0.029 | 0.056 | 0.063 | 0.054 | 0.045 | 0.038 |
| 18.25 | 0.065 | 0.073 | 0.059 | 0.048 | 0.041 | 0.034 |
| 18.75 | 0.084 | 0.058 | 0.046 | 0.041 | 0.036 | 0.029 |
| 19.25 | 0.051 | 0.041 | 0.042 | 0.035 | 0.030 | 0.023 |
| 19.75 | 0.040 | 0.047 | 0.036 | 0.026 | 0.023 | 0.018 |
| 20.25 | 0.051 | 0.039 | 0.023 | 0.017 | 0.016 | 0.014 |
| 20.75 | 0.040 | 0.018 | 0.012 | 0.011 | 0.012 | 0.011 |
| 21.25 | 0.013 | 0.006 | 0.007 | 0.008 | 0.009 | 0.009 |
| 21.75 | 0.001 | 0.003 | 0.005 | 0.006 | 0.007 | 0.008 |
| 22.25 | 0.000 | 0.002 | 0.004 | 0.005 | 0.006 | 0.006 |
| 22.75 | 0.000 | 0.002 | 0.003 | 0.004 | 0.005 | 0.005 |
| 23.25 | 0.000 | 0.001 | 0.003 | 0.004 | 0.004 | 0.004 |
| 23.75 | 0.000 | 0.001 | 0.002 | 0.003 | 0.004 | 0.004 |

The spectrum of Mn in 1/THz, smoothed by a Gaussian of σ = 0.30 THz, up to 23.8 THz and without the empty rows:

| THz | Harmonic | 300 K | 650 K | 975 K | 1300 K | 1650 K |
| --- | --- | --- | --- | --- | --- | --- |
| 0.25 | 0.003 | 0.009 | 0.021 | 0.024 | 0.025 | 0.019 |
| 0.75 | 0.015 | 0.041 | 0.080 | 0.085 | 0.100 | 0.067 |
| 1.25 | 0.049 | 0.086 | 0.128 | 0.132 | 0.154 | 0.122 |
| 1.75 | 0.093 | 0.129 | 0.160 | 0.160 | 0.162 | 0.172 |
| 2.25 | 0.179 | 0.183 | 0.211 | 0.209 | 0.200 | 0.231 |
| 2.75 | 0.269 | 0.225 | 0.214 | 0.223 | 0.214 | 0.236 |
| 3.25 | 0.276 | 0.227 | 0.196 | 0.207 | 0.195 | 0.204 |
| 3.75 | 0.178 | 0.187 | 0.164 | 0.172 | 0.157 | 0.183 |
| 4.25 | 0.130 | 0.157 | 0.142 | 0.145 | 0.135 | 0.146 |
| 4.75 | 0.138 | 0.173 | 0.134 | 0.133 | 0.132 | 0.112 |
| 5.25 | 0.194 | 0.157 | 0.122 | 0.107 | 0.113 | 0.089 |
| 5.75 | 0.168 | 0.107 | 0.094 | 0.081 | 0.083 | 0.076 |
| 6.25 | 0.098 | 0.075 | 0.069 | 0.061 | 0.060 | 0.061 |
| 6.75 | 0.052 | 0.046 | 0.045 | 0.046 | 0.043 | 0.049 |
| 7.25 | 0.025 | 0.030 | 0.034 | 0.034 | 0.034 | 0.036 |
| 7.75 | 0.020 | 0.024 | 0.028 | 0.025 | 0.029 | 0.027 |
| 8.25 | 0.020 | 0.021 | 0.023 | 0.022 | 0.024 | 0.022 |
| 8.75 | 0.017 | 0.018 | 0.018 | 0.020 | 0.019 | 0.018 |
| 9.25 | 0.015 | 0.017 | 0.017 | 0.017 | 0.017 | 0.017 |
| 9.75 | 0.013 | 0.016 | 0.015 | 0.015 | 0.015 | 0.015 |
| 10.25 | 0.011 | 0.015 | 0.012 | 0.013 | 0.011 | 0.012 |
| 10.75 | 0.009 | 0.012 | 0.011 | 0.010 | 0.009 | 0.010 |
| 11.25 | 0.006 | 0.008 | 0.010 | 0.009 | 0.008 | 0.008 |
| 11.75 | 0.004 | 0.006 | 0.008 | 0.007 | 0.007 | 0.008 |
| 12.25 | 0.003 | 0.005 | 0.007 | 0.006 | 0.006 | 0.007 |
| 12.75 | 0.003 | 0.004 | 0.006 | 0.005 | 0.006 | 0.006 |
| 13.25 | 0.002 | 0.003 | 0.005 | 0.004 | 0.005 | 0.006 |
| 13.75 | 0.002 | 0.003 | 0.004 | 0.004 | 0.004 | 0.005 |
| 14.25 | 0.002 | 0.002 | 0.003 | 0.003 | 0.004 | 0.004 |
| 14.75 | 0.001 | 0.002 | 0.002 | 0.003 | 0.003 | 0.004 |
| 15.25 | 0.000 | 0.001 | 0.002 | 0.002 | 0.003 | 0.003 |
| 15.75 | 0.000 | 0.001 | 0.001 | 0.002 | 0.002 | 0.003 |
| 16.25 | 0.000 | 0.001 | 0.001 | 0.001 | 0.002 | 0.002 |
| 16.75 | 0.000 | 0.001 | 0.001 | 0.001 | 0.002 | 0.002 |
| 17.25 | 0.000 | 0.001 | 0.001 | 0.001 | 0.002 | 0.002 |
| 17.75 | 0.000 | 0.001 | 0.001 | 0.001 | 0.001 | 0.002 |
| 18.25 | 0.000 | 0.000 | 0.001 | 0.001 | 0.001 | 0.001 |
| 18.75 | 0.000 | 0.001 | 0.001 | 0.001 | 0.001 | 0.001 |
| 19.25 | 0.000 | 0.001 | 0.001 | 0.001 | 0.001 | 0.001 |
| 19.75 | 0.000 | 0.001 | 0.001 | 0.001 | 0.001 | 0.001 |
| 20.25 | 0.000 | 0.001 | 0.001 | 0.001 | 0.001 | 0.001 |
| 20.75 | 0.000 | 0.000 | 0.000 | 0.000 | 0.001 | 0.001 |
| 21.25 | 0.000 | 0.000 | 0.000 | 0.000 | 0.000 | 0.001 |
| 21.75 | 0.000 | 0.000 | 0.000 | 0.000 | 0.000 | 0.001 |
| 22.25 | 0.000 | 0.000 | 0.000 | 0.000 | 0.000 | 0.001 |

The spectrum of Sr in 1/THz, smoothed by a Gaussian of σ = 0.30 THz, up to 23.8 THz and without the empty rows:

| THz | Harmonic | 300 K | 650 K | 975 K | 1300 K | 1650 K |
| --- | --- | --- | --- | --- | --- | --- |
| 0.25 | 0.004 | 0.001 | 0.002 | 0.003 | 0.002 | 0.002 |
| 0.75 | 0.007 | 0.009 | 0.011 | 0.015 | 0.013 | 0.013 |
| 1.25 | 0.030 | 0.033 | 0.033 | 0.037 | 0.038 | 0.042 |
| 1.75 | 0.062 | 0.064 | 0.073 | 0.076 | 0.086 | 0.093 |
| 2.25 | 0.112 | 0.116 | 0.144 | 0.144 | 0.165 | 0.167 |
| 2.75 | 0.238 | 0.263 | 0.290 | 0.284 | 0.309 | 0.297 |
| 3.25 | 0.387 | 0.396 | 0.364 | 0.361 | 0.373 | 0.366 |
| 3.75 | 0.277 | 0.287 | 0.289 | 0.309 | 0.327 | 0.340 |
| 4.25 | 0.254 | 0.252 | 0.280 | 0.291 | 0.267 | 0.272 |
| 4.75 | 0.290 | 0.251 | 0.235 | 0.205 | 0.169 | 0.149 |
| 5.25 | 0.161 | 0.144 | 0.111 | 0.097 | 0.083 | 0.075 |
| 5.75 | 0.060 | 0.060 | 0.047 | 0.050 | 0.046 | 0.048 |
| 6.25 | 0.034 | 0.033 | 0.029 | 0.031 | 0.029 | 0.032 |
| 6.75 | 0.020 | 0.022 | 0.021 | 0.022 | 0.020 | 0.023 |
| 7.25 | 0.015 | 0.015 | 0.014 | 0.015 | 0.015 | 0.016 |
| 7.75 | 0.009 | 0.010 | 0.010 | 0.012 | 0.011 | 0.012 |
| 8.25 | 0.008 | 0.008 | 0.009 | 0.009 | 0.009 | 0.009 |
| 8.75 | 0.006 | 0.007 | 0.007 | 0.007 | 0.007 | 0.008 |
| 9.25 | 0.004 | 0.006 | 0.006 | 0.006 | 0.005 | 0.006 |
| 9.75 | 0.004 | 0.005 | 0.005 | 0.005 | 0.004 | 0.005 |
| 10.25 | 0.003 | 0.004 | 0.004 | 0.004 | 0.003 | 0.003 |
| 10.75 | 0.003 | 0.003 | 0.003 | 0.003 | 0.003 | 0.003 |
| 11.25 | 0.002 | 0.002 | 0.002 | 0.002 | 0.002 | 0.002 |
| 11.75 | 0.001 | 0.002 | 0.002 | 0.002 | 0.002 | 0.002 |
| 12.25 | 0.002 | 0.002 | 0.002 | 0.002 | 0.002 | 0.002 |
| 12.75 | 0.001 | 0.001 | 0.001 | 0.001 | 0.001 | 0.001 |
| 13.25 | 0.001 | 0.001 | 0.001 | 0.001 | 0.001 | 0.001 |
| 13.75 | 0.001 | 0.001 | 0.001 | 0.001 | 0.001 | 0.001 |
| 14.25 | 0.000 | 0.000 | 0.001 | 0.001 | 0.001 | 0.001 |
| 14.75 | 0.000 | 0.000 | 0.000 | 0.001 | 0.001 | 0.001 |
| 15.25 | 0.000 | 0.000 | 0.000 | 0.000 | 0.001 | 0.001 |
| 15.75 | 0.000 | 0.000 | 0.000 | 0.000 | 0.000 | 0.001 |
| 16.25 | 0.000 | 0.000 | 0.000 | 0.000 | 0.000 | 0.001 |

The spectrum of Mo in 1/THz, smoothed by a Gaussian of σ = 0.30 THz, up to 23.8 THz and without the empty rows:

| THz | Harmonic | 300 K | 650 K | 975 K | 1300 K | 1650 K |
| --- | --- | --- | --- | --- | --- | --- |
| 0.25 | 0.004 | 0.001 | 0.001 | 0.002 | 0.001 | 0.002 |
| 0.75 | 0.005 | 0.006 | 0.006 | 0.009 | 0.008 | 0.008 |
| 1.25 | 0.015 | 0.016 | 0.016 | 0.017 | 0.020 | 0.021 |
| 1.75 | 0.022 | 0.025 | 0.028 | 0.028 | 0.035 | 0.040 |
| 2.25 | 0.035 | 0.034 | 0.044 | 0.045 | 0.055 | 0.059 |
| 2.75 | 0.042 | 0.044 | 0.057 | 0.061 | 0.075 | 0.077 |
| 3.25 | 0.055 | 0.061 | 0.073 | 0.079 | 0.095 | 0.099 |
| 3.75 | 0.074 | 0.082 | 0.089 | 0.100 | 0.109 | 0.121 |
| 4.25 | 0.108 | 0.112 | 0.113 | 0.122 | 0.122 | 0.138 |
| 4.75 | 0.141 | 0.141 | 0.134 | 0.130 | 0.136 | 0.135 |
| 5.25 | 0.138 | 0.139 | 0.133 | 0.128 | 0.131 | 0.127 |
| 5.75 | 0.129 | 0.124 | 0.116 | 0.118 | 0.114 | 0.119 |
| 6.25 | 0.112 | 0.107 | 0.103 | 0.102 | 0.100 | 0.109 |
| 6.75 | 0.088 | 0.087 | 0.091 | 0.093 | 0.104 | 0.113 |
| 7.25 | 0.070 | 0.078 | 0.088 | 0.104 | 0.115 | 0.119 |
| 7.75 | 0.074 | 0.094 | 0.110 | 0.124 | 0.116 | 0.116 |
| 8.25 | 0.104 | 0.116 | 0.128 | 0.124 | 0.112 | 0.104 |
| 8.75 | 0.111 | 0.106 | 0.122 | 0.114 | 0.101 | 0.087 |
| 9.25 | 0.109 | 0.101 | 0.103 | 0.097 | 0.084 | 0.071 |
| 9.75 | 0.102 | 0.100 | 0.088 | 0.079 | 0.069 | 0.054 |
| 10.25 | 0.094 | 0.094 | 0.072 | 0.061 | 0.049 | 0.040 |
| 10.75 | 0.073 | 0.067 | 0.050 | 0.044 | 0.037 | 0.032 |
| 11.25 | 0.048 | 0.045 | 0.038 | 0.034 | 0.029 | 0.026 |
| 11.75 | 0.040 | 0.038 | 0.031 | 0.027 | 0.024 | 0.021 |
| 12.25 | 0.042 | 0.033 | 0.025 | 0.021 | 0.019 | 0.017 |
| 12.75 | 0.032 | 0.022 | 0.017 | 0.015 | 0.013 | 0.013 |
| 13.25 | 0.018 | 0.013 | 0.010 | 0.010 | 0.009 | 0.009 |
| 13.75 | 0.009 | 0.007 | 0.006 | 0.007 | 0.007 | 0.008 |
| 14.25 | 0.006 | 0.004 | 0.004 | 0.005 | 0.006 | 0.007 |
| 14.75 | 0.003 | 0.003 | 0.003 | 0.004 | 0.006 | 0.007 |
| 15.25 | 0.002 | 0.002 | 0.003 | 0.004 | 0.006 | 0.007 |
| 15.75 | 0.001 | 0.002 | 0.003 | 0.005 | 0.007 | 0.008 |
| 16.25 | 0.000 | 0.002 | 0.004 | 0.006 | 0.008 | 0.009 |
| 16.75 | 0.002 | 0.004 | 0.007 | 0.009 | 0.010 | 0.010 |
| 17.25 | 0.004 | 0.007 | 0.011 | 0.012 | 0.011 | 0.009 |
| 17.75 | 0.007 | 0.014 | 0.015 | 0.012 | 0.010 | 0.008 |
| 18.25 | 0.019 | 0.020 | 0.013 | 0.010 | 0.009 | 0.007 |
| 18.75 | 0.021 | 0.013 | 0.009 | 0.009 | 0.008 | 0.006 |
| 19.25 | 0.010 | 0.008 | 0.008 | 0.007 | 0.006 | 0.005 |
| 19.75 | 0.008 | 0.009 | 0.008 | 0.006 | 0.005 | 0.004 |
| 20.25 | 0.010 | 0.008 | 0.005 | 0.004 | 0.003 | 0.003 |
| 20.75 | 0.008 | 0.004 | 0.003 | 0.002 | 0.003 | 0.003 |
| 21.25 | 0.002 | 0.001 | 0.002 | 0.002 | 0.002 | 0.002 |
| 21.75 | 0.000 | 0.001 | 0.001 | 0.001 | 0.002 | 0.002 |
| 22.25 | 0.000 | 0.000 | 0.001 | 0.001 | 0.001 | 0.002 |
| 22.75 | 0.000 | 0.000 | 0.001 | 0.001 | 0.001 | 0.001 |
| 23.25 | 0.000 | 0.000 | 0.001 | 0.001 | 0.001 | 0.001 |
| 23.75 | 0.000 | 0.000 | 0.001 | 0.001 | 0.001 | 0.001 |

The spectrum of Eu in 1/THz, smoothed by a Gaussian of σ = 0.30 THz, up to 23.8 THz and without the empty rows:

| THz | Harmonic | 300 K | 650 K | 975 K | 1300 K | 1650 K |
| --- | --- | --- | --- | --- | --- | --- |
| 0.25 | 0.008 | 0.003 | 0.003 | 0.006 | 0.005 | 0.006 |
| 0.75 | 0.019 | 0.026 | 0.028 | 0.036 | 0.037 | 0.038 |
| 1.25 | 0.084 | 0.108 | 0.099 | 0.110 | 0.130 | 0.135 |
| 1.75 | 0.225 | 0.255 | 0.258 | 0.281 | 0.322 | 0.357 |
| 2.25 | 0.465 | 0.487 | 0.535 | 0.545 | 0.545 | 0.569 |
| 2.75 | 0.521 | 0.487 | 0.478 | 0.460 | 0.435 | 0.398 |
| 3.25 | 0.292 | 0.273 | 0.263 | 0.240 | 0.230 | 0.200 |
| 3.75 | 0.158 | 0.143 | 0.131 | 0.123 | 0.112 | 0.102 |
| 4.25 | 0.079 | 0.074 | 0.071 | 0.067 | 0.055 | 0.055 |
| 4.75 | 0.046 | 0.042 | 0.040 | 0.038 | 0.033 | 0.033 |
| 5.25 | 0.028 | 0.028 | 0.024 | 0.023 | 0.023 | 0.024 |
| 5.75 | 0.019 | 0.019 | 0.016 | 0.016 | 0.016 | 0.018 |
| 6.25 | 0.013 | 0.014 | 0.012 | 0.012 | 0.012 | 0.013 |
| 6.75 | 0.009 | 0.009 | 0.009 | 0.009 | 0.008 | 0.010 |
| 7.25 | 0.005 | 0.006 | 0.006 | 0.006 | 0.007 | 0.008 |
| 7.75 | 0.004 | 0.005 | 0.005 | 0.005 | 0.006 | 0.006 |
| 8.25 | 0.003 | 0.004 | 0.004 | 0.004 | 0.004 | 0.005 |
| 8.75 | 0.002 | 0.003 | 0.003 | 0.003 | 0.004 | 0.004 |
| 9.25 | 0.002 | 0.003 | 0.003 | 0.003 | 0.003 | 0.003 |
| 9.75 | 0.002 | 0.003 | 0.002 | 0.002 | 0.002 | 0.002 |
| 10.25 | 0.002 | 0.002 | 0.002 | 0.002 | 0.002 | 0.002 |
| 10.75 | 0.002 | 0.002 | 0.002 | 0.001 | 0.002 | 0.002 |
| 11.25 | 0.001 | 0.001 | 0.001 | 0.001 | 0.001 | 0.001 |
| 11.75 | 0.001 | 0.001 | 0.001 | 0.001 | 0.001 | 0.001 |
| 12.25 | 0.001 | 0.001 | 0.001 | 0.001 | 0.001 | 0.001 |
| 12.75 | 0.001 | 0.001 | 0.001 | 0.001 | 0.001 | 0.001 |
| 13.25 | 0.001 | 0.001 | 0.001 | 0.001 | 0.001 | 0.001 |
| 13.75 | 0.000 | 0.000 | 0.000 | 0.000 | 0.000 | 0.001 |

The spectrum of Pb in 1/THz, smoothed by a Gaussian of σ = 0.30 THz, up to 23.8 THz and without the empty rows:

| THz | Harmonic | 300 K | 650 K | 975 K | 1300 K | 1650 K |
| --- | --- | --- | --- | --- | --- | --- |
| 0.25 | 0.011 | 0.006 | 0.011 | 0.016 | 0.016 | 0.015 |
| 0.75 | 0.046 | 0.075 | 0.099 | 0.120 | 0.124 | 0.119 |
| 1.25 | 0.278 | 0.344 | 0.335 | 0.365 | 0.396 | 0.399 |
| 1.75 | 0.546 | 0.565 | 0.545 | 0.552 | 0.572 | 0.583 |
| 2.25 | 0.503 | 0.447 | 0.452 | 0.411 | 0.384 | 0.390 |
| 2.75 | 0.274 | 0.242 | 0.233 | 0.210 | 0.197 | 0.183 |
| 3.25 | 0.137 | 0.125 | 0.121 | 0.112 | 0.106 | 0.097 |
| 3.75 | 0.059 | 0.059 | 0.059 | 0.060 | 0.059 | 0.060 |
| 4.25 | 0.034 | 0.033 | 0.036 | 0.040 | 0.038 | 0.039 |
| 4.75 | 0.026 | 0.025 | 0.027 | 0.028 | 0.026 | 0.026 |
| 5.25 | 0.019 | 0.019 | 0.018 | 0.018 | 0.018 | 0.019 |
| 5.75 | 0.013 | 0.012 | 0.012 | 0.013 | 0.013 | 0.014 |
| 6.25 | 0.009 | 0.009 | 0.009 | 0.009 | 0.009 | 0.010 |
| 6.75 | 0.006 | 0.006 | 0.006 | 0.007 | 0.007 | 0.007 |
| 7.25 | 0.004 | 0.004 | 0.005 | 0.006 | 0.005 | 0.006 |
| 7.75 | 0.003 | 0.004 | 0.004 | 0.005 | 0.005 | 0.005 |
| 8.25 | 0.003 | 0.003 | 0.004 | 0.004 | 0.004 | 0.004 |
| 8.75 | 0.003 | 0.003 | 0.004 | 0.004 | 0.003 | 0.003 |
| 9.25 | 0.003 | 0.003 | 0.003 | 0.003 | 0.003 | 0.003 |
| 9.75 | 0.003 | 0.003 | 0.003 | 0.003 | 0.002 | 0.002 |
| 10.25 | 0.003 | 0.003 | 0.002 | 0.002 | 0.002 | 0.002 |
| 10.75 | 0.002 | 0.002 | 0.002 | 0.002 | 0.002 | 0.002 |
| 11.25 | 0.002 | 0.002 | 0.002 | 0.002 | 0.001 | 0.001 |
| 11.75 | 0.001 | 0.001 | 0.001 | 0.001 | 0.001 | 0.001 |
| 12.25 | 0.001 | 0.001 | 0.001 | 0.001 | 0.001 | 0.001 |
| 12.75 | 0.001 | 0.001 | 0.001 | 0.001 | 0.001 | 0.001 |
| 13.25 | 0.001 | 0.001 | 0.001 | 0.001 | 0.001 | 0.001 |
| 13.75 | 0.000 | 0.000 | 0.000 | 0.001 | 0.001 | 0.001 |
| 14.25 | 0.000 | 0.000 | 0.000 | 0.000 | 0.000 | 0.001 |

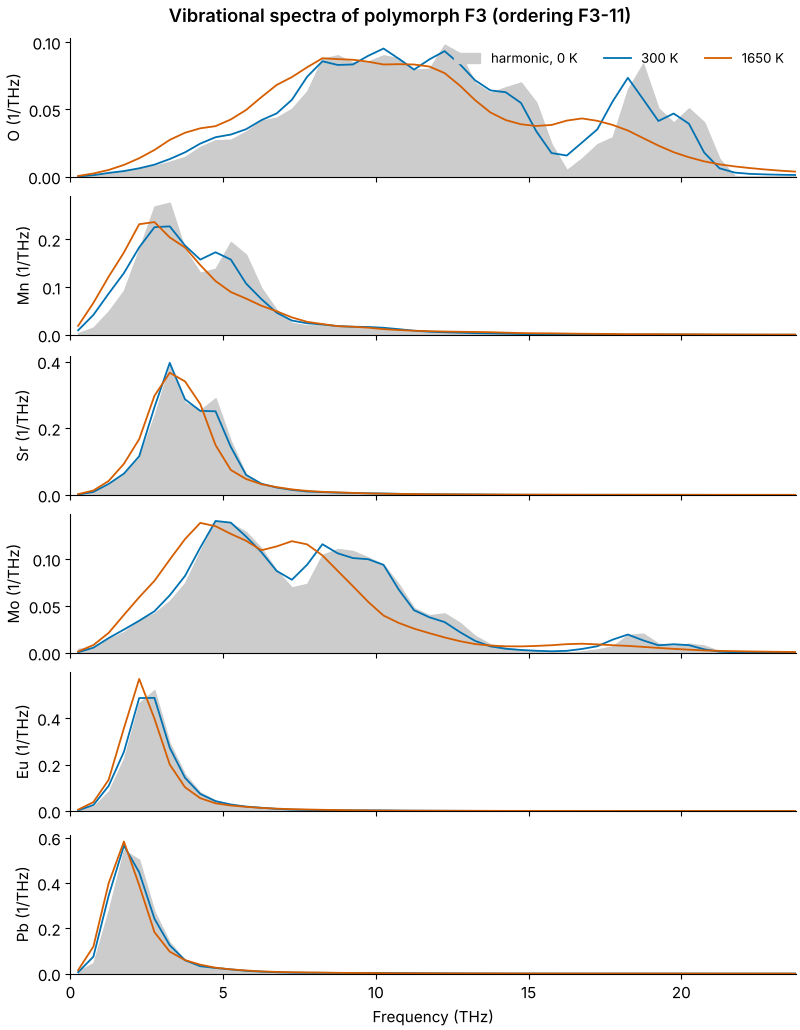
Each element's vibrational spectrum in polymorph F3 (ordering F3-11), from its velocities at 300 and 1650 K, over the harmonic spectrum of the same box at 0 K (grey). Each curve has an area of 1.

Each element's mean frequency is the first moment of its spectrum before smoothing, from 0.2 THz to a quarter above the highest harmonic mode. Broad tails count in it, so it can rise while the peaks fall. The table has it in THz, with the error from the scatter between parts of the run, and its change from the harmonic one.

| Element | Harmonic | 300 K | 650 K | 975 K | 1300 K | 1650 K |
| --- | --- | --- | --- | --- | --- | --- |
| O | 12.12 | 11.93 ± 0.07 (−1.6%) | 11.67 ± 0.04 (−3.7%) | 11.44 ± 0.05 (−5.6%) | 11.26 ± 0.04 (−7.1%) | 11.02 ± 0.01 (−9.1%) |
| Mn | 4.28 | 4.23 ± 0.06 (−1.2%) | 4.08 ± 0.07 (−4.8%) | 4.02 ± 0.05 (−6.1%) | 4.02 ± 0.03 (−6.1%) | 4.11 ± 0.03 (−4.1%) |
| Sr | 3.95 | 3.94 ± 0.03 (−0.4%) | 3.85 ± 0.04 (−2.4%) | 3.84 ± 0.01 (−2.7%) | 3.75 ± 0.02 (−5.0%) | 3.77 ± 0.03 (−4.6%) |
| Mo | 7.72 | 7.62 ± 0.03 (−1.2%) | 7.40 ± 0.03 (−4.1%) | 7.24 ± 0.03 (−6.2%) | 7.01 ± 0.01 (−9.2%) | 6.83 ± 0.04 (−11.5%) |
| Eu | 2.87 | 2.84 ± 0.04 (−1.1%) | 2.81 ± 0.03 (−2.2%) | 2.77 ± 0.02 (−3.7%) | 2.72 ± 0.02 (−5.4%) | 2.70 ± 0.02 (−5.9%) |
| Pb | 2.37 | 2.31 ± 0.05 (−2.3%) | 2.31 ± 0.02 (−2.5%) | 2.28 ± 0.02 (−3.7%) | 2.23 ± 0.02 (−5.6%) | 2.24 ± 0.01 (−5.2%) |

In the heating the potential warned, for 62% of the configurations, that its answers are less reliable.

In the runs beside the melt the potential warned, for 2% of the configurations, that its answers are less reliable.

In the runs at fixed temperatures the potential warned, for 88% of the configurations, that its answers are less reliable.

### Ordering F3-1

#### The box

Relaxed again in the learned potential, the cell has 60 atoms, with a = 5.799, b = 11.187 and c = 13.047 Å, α = 115.0°, β = 102.7° and γ = 90.3°. Its volume is 12.392 Å³ per atom, 0.5% less than in r²SCAN+rVV10. This is the smallest cell with its shortest edges, and all directions below refer to it.

| Atom | Element | x | y | z |
| --- | --- | --- | --- | --- |
| 1 | O | 0.4739 | 0.7436 | 0.4825 |
| 2 | O | 0.6720 | 0.9357 | 0.8670 |
| 3 | O | 0.6893 | 0.4363 | 0.8560 |
| 4 | O | 0.8327 | 0.5769 | 0.1417 |
| 5 | O | 0.3512 | 0.3430 | 0.1909 |
| 6 | O | 0.7845 | 0.8295 | 0.1346 |
| 7 | O | 0.8321 | 0.3248 | 0.1453 |
| 8 | O | 0.9954 | 0.5090 | 0.5219 |
| 9 | O | 0.0678 | 0.1321 | 0.9998 |
| 10 | O | 0.1174 | 0.2890 | 0.3329 |
| 11 | O | 0.1166 | 0.0412 | 0.3295 |
| 12 | O | 0.3894 | 0.2093 | 0.6656 |
| 13 | O | 0.8041 | 0.0656 | 0.1312 |
| 14 | O | 0.9940 | 0.2574 | 0.5225 |
| 15 | O | 0.0262 | 0.7601 | 0.5251 |
| 16 | O | 0.1727 | 0.9011 | 0.8089 |
| 17 | O | 0.6426 | 0.6959 | 0.8640 |
| 18 | O | 0.1736 | 0.1508 | 0.8113 |
| 19 | O | 0.1264 | 0.6476 | 0.8101 |
| 20 | O | 0.3300 | 0.8410 | 0.1920 |
| 21 | O | 0.3684 | 0.4607 | 0.6673 |
| 22 | O | 0.4264 | 0.6261 | 0.0000 |
| 23 | O | 0.4597 | 0.3734 | 0.9994 |
| 24 | O | 0.7091 | 0.5454 | 0.3342 |
| 25 | O | 0.1356 | 0.3988 | 0.8101 |
| 26 | O | 0.3250 | 0.5894 | 0.1860 |
| 27 | O | 0.3616 | 0.0930 | 0.1865 |
| 28 | O | 0.5030 | 0.2444 | 0.4807 |
| 29 | O | 0.0236 | 0.0070 | 0.5209 |
| 30 | O | 0.4768 | 0.4928 | 0.4782 |
| 31 | O | 0.4965 | 0.9927 | 0.4779 |
| 32 | O | 0.6942 | 0.1815 | 0.8523 |
| 33 | O | 0.7102 | 0.7903 | 0.3325 |
| 34 | O | 0.7930 | 0.9590 | 0.6669 |
| 35 | O | 0.7699 | 0.7077 | 0.6700 |
| 36 | O | 0.1153 | 0.8660 | 0.9999 |
| 37 | Mn | 0.4853 | 0.8219 | 0.9992 |
| 38 | Sr | 0.9866 | 0.6409 | 0.9995 |
| 39 | Sr | 0.8322 | 0.1933 | 0.6646 |
| 40 | Mo | 0.0843 | 0.1924 | 0.1669 |
| 41 | Mo | 0.2422 | 0.3617 | 0.5008 |
| 42 | Mo | 0.0732 | 0.9721 | 0.1616 |
| 43 | Mo | 0.2493 | 0.1400 | 0.4973 |
| 44 | Mo | 0.4031 | 0.5270 | 0.8325 |
| 45 | Mo | 0.5761 | 0.6929 | 0.1671 |
| 46 | Mo | 0.4209 | 0.3079 | 0.8337 |
| 47 | Mo | 0.5862 | 0.4725 | 0.1657 |
| 48 | Mo | 0.7540 | 0.8619 | 0.5008 |
| 49 | Mo | 0.9230 | 0.0256 | 0.8322 |
| 50 | Mo | 0.7461 | 0.6420 | 0.5004 |
| 51 | Mo | 0.9090 | 0.8111 | 0.8382 |
| 52 | Eu | 0.3295 | 0.6963 | 0.6710 |
| 53 | Eu | 0.4997 | 0.1329 | 0.9994 |
| 54 | Pb | 0.1742 | 0.5188 | 0.3256 |
| 55 | Pb | 0.1850 | 0.8162 | 0.3431 |
| 56 | Pb | 0.6427 | 0.0161 | 0.3173 |
| 57 | Pb | 0.3177 | 0.9843 | 0.6667 |
| 58 | Pb | 0.9854 | 0.3477 | 0.9984 |
| 59 | Pb | 0.6521 | 0.3162 | 0.3420 |
| 60 | Pb | 0.8422 | 0.4843 | 0.6662 |

It was repeated 3×2×1 times, which gives 360 atoms and a box 11.5 Å wide at its narrowest. The time step was 2 fs, set by the lightest atom.

#### Heating until it flows

Three independent runs began at 100 K and were heated at 20 K/ps at zero pressure, with the cell free to change size and shape. The first run's table has every element. Each row is a mean over 2 ps. An element's order is the projection of its 20 strongest Bragg amplitudes on those of the crystal at rest, Re Σ F(hkl) F₀(hkl)* / Σ |F₀(hkl)|². Vibration lowers it gently, and melting takes it to 0. Its move is the mean squared shift, in Å², of its atoms' mean positions since two rows before. The order counts as lost from where its mean over the atoms stays under 0.25, which sliding layers or turning groups can bring about too. The box flows from where every element's move stays over 1.5 Å².

| T (K) | Enthalpy (meV/atom) | V (Å³/atom) | O order | Mn order | Sr order | Mo order | Eu order | Pb order | Mean order | O move | Mn move | Sr move | Mo move | Eu move | Pb move |
| --- | --- | --- | --- | --- | --- | --- | --- | --- | --- | --- | --- | --- | --- | --- | --- |
| 120 | 0.0 | 12.427 | 0.99 | 1.00 | 1.00 | 1.00 | 1.00 | 0.99 | 0.99 | 0.00 | 0.00 | 0.00 | 0.00 | 0.00 | 0.00 |
| 160 | 10.3 | 12.439 | 0.99 | 1.00 | 0.99 | 1.00 | 1.00 | 0.99 | 0.99 | 0.00 | 0.00 | 0.00 | 0.00 | 0.00 | 0.00 |
| 200 | 22.2 | 12.452 | 0.99 | 0.99 | 0.99 | 0.99 | 0.99 | 0.99 | 0.99 | 0.00 | 0.00 | 0.00 | 0.00 | 0.00 | 0.00 |
| 240 | 31.5 | 12.473 | 0.98 | 0.99 | 0.99 | 0.99 | 0.99 | 0.98 | 0.99 | 0.00 | 0.00 | 0.00 | 0.00 | 0.00 | 0.00 |
| 280 | 45.7 | 12.497 | 0.98 | 0.99 | 0.99 | 0.99 | 0.99 | 0.98 | 0.98 | 0.00 | 0.00 | 0.00 | 0.00 | 0.00 | 0.00 |
| 320 | 53.3 | 12.510 | 0.98 | 0.99 | 0.99 | 0.99 | 0.99 | 0.98 | 0.98 | 0.00 | 0.00 | 0.00 | 0.00 | 0.00 | 0.00 |
| 360 | 64.3 | 12.506 | 0.97 | 0.99 | 0.99 | 0.99 | 0.99 | 0.97 | 0.98 | 0.00 | 0.00 | 0.00 | 0.00 | 0.00 | 0.00 |
| 400 | 76.2 | 12.547 | 0.97 | 0.97 | 0.99 | 0.99 | 0.99 | 0.97 | 0.97 | 0.00 | 0.02 | 0.00 | 0.00 | 0.00 | 0.00 |
| 440 | 86.8 | 12.570 | 0.97 | 0.97 | 0.99 | 0.99 | 0.98 | 0.96 | 0.97 | 0.00 | 0.01 | 0.00 | 0.00 | 0.00 | 0.00 |
| 480 | 91.3 | 12.566 | 0.97 | 0.98 | 0.98 | 0.98 | 0.99 | 0.96 | 0.97 | 0.00 | 0.03 | 0.00 | 0.00 | 0.00 | 0.00 |
| 520 | 111.8 | 12.586 | 0.97 | 0.97 | 0.98 | 0.98 | 0.98 | 0.96 | 0.97 | 0.00 | 0.02 | 0.00 | 0.00 | 0.00 | 0.00 |
| 560 | 119.9 | 12.575 | 0.97 | 0.97 | 0.98 | 0.98 | 0.98 | 0.95 | 0.97 | 0.00 | 0.01 | 0.00 | 0.00 | 0.00 | 0.00 |
| 600 | 127.2 | 12.606 | 0.96 | 0.96 | 0.98 | 0.98 | 0.98 | 0.95 | 0.96 | 0.00 | 0.04 | 0.00 | 0.00 | 0.00 | 0.00 |
| 640 | 144.5 | 12.632 | 0.96 | 0.97 | 0.98 | 0.98 | 0.98 | 0.94 | 0.96 | 0.00 | 0.01 | 0.00 | 0.00 | 0.00 | 0.00 |
| 680 | 152.6 | 12.688 | 0.96 | 0.94 | 0.98 | 0.98 | 0.97 | 0.94 | 0.96 | 0.00 | 0.04 | 0.00 | 0.00 | 0.00 | 0.00 |
| 720 | 161.2 | 12.674 | 0.95 | 0.95 | 0.98 | 0.97 | 0.97 | 0.93 | 0.96 | 0.00 | 0.01 | 0.00 | 0.00 | 0.00 | 0.00 |
| 760 | 168.7 | 12.692 | 0.95 | 0.94 | 0.97 | 0.98 | 0.97 | 0.92 | 0.95 | 0.00 | 0.11 | 0.00 | 0.00 | 0.00 | 0.01 |
| 800 | 184.7 | 12.723 | 0.95 | 0.93 | 0.97 | 0.97 | 0.97 | 0.92 | 0.95 | 0.00 | 0.05 | 0.00 | 0.00 | 0.00 | 0.01 |
| 840 | 191.5 | 12.702 | 0.94 | 0.94 | 0.97 | 0.97 | 0.97 | 0.92 | 0.95 | 0.00 | 0.08 | 0.00 | 0.00 | 0.00 | 0.01 |
| 880 | 215.1 | 12.799 | 0.93 | 0.94 | 0.97 | 0.97 | 0.97 | 0.93 | 0.94 | 0.00 | 0.09 | 0.00 | 0.00 | 0.00 | 0.00 |
| 920 | 216.9 | 12.789 | 0.93 | 0.94 | 0.97 | 0.97 | 0.96 | 0.92 | 0.94 | 0.00 | 0.04 | 0.00 | 0.00 | 0.00 | 0.01 |
| 960 | 227.4 | 12.785 | 0.92 | 0.94 | 0.96 | 0.97 | 0.96 | 0.92 | 0.93 | 0.00 | 0.04 | 0.00 | 0.00 | 0.00 | 0.00 |
| 1000 | 239.7 | 12.809 | 0.93 | 0.94 | 0.97 | 0.96 | 0.97 | 0.92 | 0.94 | 0.00 | 0.03 | 0.00 | 0.00 | 0.00 | 0.00 |
| 1040 | 250.4 | 12.789 | 0.92 | 0.94 | 0.97 | 0.96 | 0.96 | 0.91 | 0.93 | 0.00 | 0.08 | 0.00 | 0.00 | 0.00 | 0.00 |
| 1080 | 260.0 | 12.846 | 0.92 | 0.91 | 0.97 | 0.96 | 0.96 | 0.91 | 0.93 | 0.00 | 0.07 | 0.00 | 0.00 | 0.00 | 0.01 |
| 1120 | 272.0 | 12.867 | 0.91 | 0.90 | 0.96 | 0.96 | 0.96 | 0.89 | 0.92 | 0.00 | 0.11 | 0.00 | 0.00 | 0.00 | 0.01 |
| 1160 | 282.0 | 12.946 | 0.91 | 0.91 | 0.95 | 0.96 | 0.96 | 0.88 | 0.92 | 0.00 | 0.10 | 0.00 | 0.00 | 0.00 | 0.01 |
| 1200 | 299.5 | 12.920 | 0.90 | 0.93 | 0.95 | 0.95 | 0.96 | 0.89 | 0.91 | 0.00 | 0.12 | 0.00 | 0.00 | 0.01 | 0.01 |
| 1240 | 306.5 | 12.990 | 0.89 | 0.89 | 0.95 | 0.95 | 0.96 | 0.87 | 0.91 | 0.00 | 0.09 | 0.00 | 0.00 | 0.00 | 0.01 |
| 1280 | 326.2 | 12.988 | 0.88 | 0.90 | 0.95 | 0.95 | 0.94 | 0.88 | 0.90 | 0.01 | 0.14 | 0.00 | 0.00 | 0.01 | 0.01 |
| 1320 | 336.9 | 13.046 | 0.84 | 0.90 | 0.94 | 0.95 | 0.96 | 0.86 | 0.87 | 0.03 | 0.09 | 0.00 | 0.00 | 0.01 | 0.01 |
| 1360 | 344.0 | 13.032 | 0.82 | 0.90 | 0.95 | 0.95 | 0.95 | 0.86 | 0.86 | 0.03 | 0.12 | 0.00 | 0.00 | 0.01 | 0.01 |
| 1400 | 358.1 | 13.094 | 0.83 | 0.92 | 0.95 | 0.94 | 0.94 | 0.86 | 0.86 | 0.00 | 0.06 | 0.00 | 0.00 | 0.01 | 0.01 |
| 1440 | 379.9 | 13.122 | 0.82 | 0.89 | 0.94 | 0.94 | 0.95 | 0.85 | 0.86 | 0.01 | 0.06 | 0.00 | 0.00 | 0.01 | 0.01 |
| 1480 | 381.8 | 13.131 | 0.80 | 0.91 | 0.93 | 0.94 | 0.93 | 0.85 | 0.84 | 0.01 | 0.08 | 0.01 | 0.00 | 0.00 | 0.01 |
| 1520 | 391.8 | 13.191 | 0.81 | 0.90 | 0.94 | 0.94 | 0.93 | 0.84 | 0.85 | 0.01 | 0.18 | 0.01 | 0.00 | 0.01 | 0.01 |
| 1560 | 386.4 | 13.157 | 0.86 | 0.89 | 0.95 | 0.94 | 0.95 | 0.86 | 0.89 | 0.03 | 0.05 | 0.01 | 0.00 | 0.01 | 0.01 |
| 1600 | 406.2 | 13.136 | 0.79 | 0.91 | 0.94 | 0.93 | 0.94 | 0.87 | 0.84 | 0.01 | 0.10 | 0.01 | 0.00 | 0.01 | 0.02 |
| 1640 | 421.3 | 13.158 | 0.81 | 0.88 | 0.95 | 0.92 | 0.93 | 0.85 | 0.85 | 0.01 | 0.08 | 0.00 | 0.00 | 0.01 | 0.01 |
| 1680 | 438.2 | 13.201 | 0.80 | 0.90 | 0.94 | 0.93 | 0.94 | 0.84 | 0.84 | 0.01 | 0.09 | 0.01 | 0.00 | 0.01 | 0.01 |
| 1720 | 457.5 | 13.240 | 0.79 | 0.88 | 0.93 | 0.92 | 0.93 | 0.82 | 0.83 | 0.01 | 0.09 | 0.00 | 0.00 | 0.01 | 0.01 |
| 1760 | 465.2 | 13.221 | 0.81 | 0.89 | 0.94 | 0.92 | 0.93 | 0.84 | 0.85 | 0.03 | 0.10 | 0.01 | 0.00 | 0.01 | 0.01 |
| 1800 | 475.6 | 13.289 | 0.80 | 0.90 | 0.94 | 0.92 | 0.93 | 0.84 | 0.84 | 0.01 | 0.07 | 0.00 | 0.00 | 0.01 | 0.01 |
| 1840 | 474.6 | 13.282 | 0.78 | 0.86 | 0.93 | 0.92 | 0.93 | 0.83 | 0.83 | 0.01 | 0.06 | 0.01 | 0.00 | 0.01 | 0.01 |
| 1880 | 479.1 | 13.208 | 0.77 | 0.89 | 0.94 | 0.92 | 0.93 | 0.84 | 0.82 | 0.01 | 0.05 | 0.01 | 0.00 | 0.01 | 0.01 |
| 1920 | 508.1 | 13.368 | 0.77 | 0.89 | 0.93 | 0.91 | 0.92 | 0.83 | 0.81 | 0.01 | 0.09 | 0.01 | 0.00 | 0.01 | 0.01 |
| 1960 | 525.8 | 13.384 | 0.77 | 0.88 | 0.92 | 0.91 | 0.91 | 0.81 | 0.81 | 0.01 | 0.09 | 0.01 | 0.00 | 0.02 | 0.01 |
| 2000 | 533.0 | 13.489 | 0.76 | 0.88 | 0.91 | 0.91 | 0.93 | 0.80 | 0.81 | 0.01 | 0.09 | 0.01 | 0.00 | 0.01 | 0.01 |
| 2040 | 552.4 | 13.435 | 0.74 | 0.90 | 0.92 | 0.90 | 0.92 | 0.80 | 0.79 | 0.01 | 0.17 | 0.01 | 0.01 | 0.01 | 0.01 |
| 2080 | 565.4 | 13.495 | 0.75 | 0.87 | 0.91 | 0.89 | 0.91 | 0.78 | 0.79 | 0.01 | 0.09 | 0.01 | 0.01 | 0.01 | 0.01 |
| 2120 | 561.3 | 13.473 | 0.75 | 0.87 | 0.91 | 0.90 | 0.91 | 0.81 | 0.80 | 0.01 | 0.09 | 0.01 | 0.01 | 0.01 | 0.01 |
| 2160 | 599.3 | 13.604 | 0.74 | 0.89 | 0.91 | 0.88 | 0.90 | 0.75 | 0.78 | 0.01 | 0.11 | 0.01 | 0.01 | 0.01 | 0.01 |
| 2200 | 615.0 | 13.608 | 0.71 | 0.88 | 0.91 | 0.88 | 0.91 | 0.80 | 0.77 | 0.01 | 0.08 | 0.01 | 0.01 | 0.01 | 0.02 |
| 2240 | 634.3 | 13.706 | 0.72 | 0.88 | 0.91 | 0.87 | 0.88 | 0.77 | 0.77 | 0.01 | 0.12 | 0.01 | 0.01 | 0.01 | 0.02 |
| 2280 | 637.9 | 13.745 | 0.70 | 0.83 | 0.91 | 0.86 | 0.88 | 0.77 | 0.76 | 0.01 | 0.17 | 0.02 | 0.01 | 0.02 | 0.02 |
| 2320 | 662.6 | 13.869 | 0.69 | 0.86 | 0.89 | 0.85 | 0.88 | 0.74 | 0.74 | 0.05 | 0.09 | 0.02 | 0.02 | 0.02 | 0.02 |
| 2360 | 702.1 | 13.997 | 0.65 | 0.85 | 0.90 | 0.83 | 0.87 | 0.73 | 0.71 | 0.02 | 0.11 | 0.02 | 0.02 | 0.02 | 0.03 |
| 2400 | 675.1 | 13.922 | 0.68 | 0.87 | 0.90 | 0.84 | 0.87 | 0.75 | 0.74 | 0.06 | 0.18 | 0.02 | 0.03 | 0.03 | 0.03 |
| 2440 | 688.9 | 13.831 | 0.68 | 0.86 | 0.90 | 0.84 | 0.88 | 0.75 | 0.74 | 0.02 | 0.18 | 0.03 | 0.02 | 0.03 | 0.04 |
| 2480 | 711.7 | 13.966 | 0.65 | 0.84 | 0.87 | 0.83 | 0.88 | 0.72 | 0.71 | 0.02 | 0.16 | 0.02 | 0.02 | 0.03 | 0.03 |
| 2520 | 763.1 | 14.555 | 0.49 | 0.81 | 0.79 | 0.66 | 0.82 | 0.57 | 0.56 | 0.29 | 0.21 | 0.22 | 0.39 | 0.10 | 0.21 |
| 2560 | 880.0 | 17.312 | 0.05 | 0.44 | 0.41 | 0.14 | 0.43 | 0.18 | 0.11 | 6.11 | 3.46 | 1.71 | 4.00 | 2.81 | 3.40 |
| 2600 | 957.6 | 19.818 | 0.00 | 0.20 | 0.10 | 0.01 | 0.07 | 0.00 | 0.01 | 19.09 | 10.92 | 11.19 | 11.40 | 10.25 | 13.60 |
| 2640 | 983.2 | 20.331 | 0.00 | 0.07 | -0.03 | -0.01 | -0.05 | 0.00 | 0.00 | 24.11 | 16.91 | 23.60 | 18.29 | 12.16 | 29.85 |
| 2680 | 983.6 | 20.583 | 0.00 | 0.04 | 0.00 | 0.00 | -0.02 | 0.00 | 0.00 | 25.01 | 18.13 | 25.78 | 19.02 | 15.05 | 40.08 |
| 2720 | 995.2 | 21.614 | 0.00 | 0.08 | -0.01 | 0.00 | -0.04 | 0.01 | 0.00 | 28.90 | 17.45 | 20.12 | 22.42 | 25.68 | 35.57 |
| 2760 | 1016.1 | 21.517 | 0.00 | -0.01 | 0.03 | 0.00 | -0.01 | 0.00 | 0.00 | 32.23 | 18.77 | 21.85 | 26.77 | 17.96 | 39.90 |

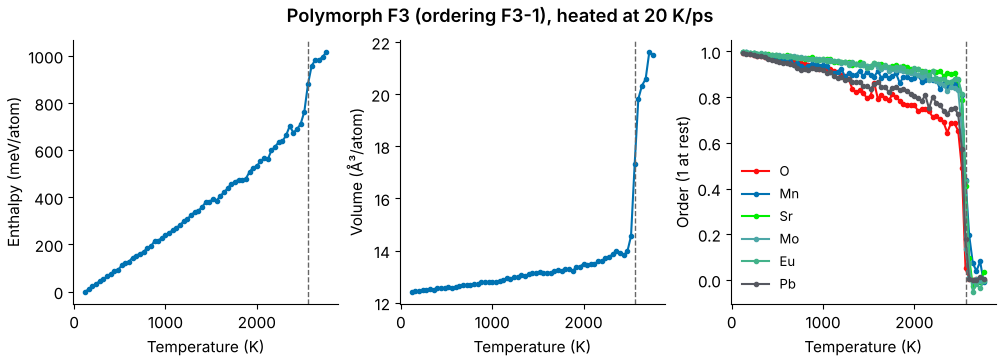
The enthalpy (from the first point), volume and each element's order as polymorph F3 (ordering F3-1) is heated at 20 K/ps in the learned potential. The dashed line, at 2560 K, is where the order's mean over the atoms falls under 0.25 for good.

Heated at 20 K/ps, the crystal lost its order at about 2560 K and flowed from there. A perfect crystal with no surface superheats at this rate, so it would melt below where it flowed.

Another run, with the order's mean over the atoms, and the least move among the elements:

| T (K) | Enthalpy (meV/atom) | V (Å³/atom) | Mean order | Move |
| --- | --- | --- | --- | --- |
| 120 | 0.0 | 12.422 | 0.99 | 0.00 |
| 160 | 10.9 | 12.460 | 0.99 | 0.00 |
| 200 | 19.4 | 12.473 | 0.99 | 0.00 |
| 240 | 30.7 | 12.473 | 0.99 | 0.00 |
| 280 | 41.2 | 12.477 | 0.98 | 0.00 |
| 320 | 55.7 | 12.502 | 0.98 | 0.00 |
| 360 | 61.7 | 12.539 | 0.98 | 0.00 |
| 400 | 73.8 | 12.532 | 0.98 | 0.00 |
| 440 | 86.3 | 12.560 | 0.97 | 0.00 |
| 480 | 96.4 | 12.560 | 0.97 | 0.00 |
| 520 | 103.6 | 12.591 | 0.97 | 0.00 |
| 560 | 119.9 | 12.608 | 0.97 | 0.00 |
| 600 | 130.2 | 12.644 | 0.97 | 0.00 |
| 640 | 140.1 | 12.630 | 0.96 | 0.00 |
| 680 | 152.6 | 12.668 | 0.96 | 0.00 |
| 720 | 158.5 | 12.695 | 0.96 | 0.00 |
| 760 | 171.5 | 12.671 | 0.95 | 0.00 |
| 800 | 182.7 | 12.741 | 0.95 | 0.00 |
| 840 | 194.3 | 12.761 | 0.95 | 0.00 |
| 880 | 199.8 | 12.736 | 0.95 | 0.00 |
| 920 | 220.0 | 12.801 | 0.94 | 0.00 |
| 960 | 223.5 | 12.779 | 0.94 | 0.00 |
| 1000 | 229.5 | 12.827 | 0.94 | 0.00 |
| 1040 | 250.5 | 12.808 | 0.92 | 0.00 |
| 1080 | 257.0 | 12.823 | 0.93 | 0.00 |
| 1120 | 270.8 | 12.840 | 0.92 | 0.00 |
| 1160 | 296.7 | 12.961 | 0.90 | 0.00 |
| 1200 | 287.6 | 12.881 | 0.91 | 0.00 |
| 1240 | 304.9 | 12.916 | 0.91 | 0.00 |
| 1280 | 338.3 | 13.029 | 0.90 | 0.00 |
| 1320 | 328.9 | 13.065 | 0.87 | 0.00 |
| 1360 | 343.4 | 13.071 | 0.88 | 0.00 |
| 1400 | 349.9 | 13.047 | 0.90 | 0.00 |
| 1440 | 356.9 | 13.087 | 0.85 | 0.00 |
| 1480 | 373.0 | 13.092 | 0.85 | 0.00 |
| 1520 | 400.5 | 13.138 | 0.85 | 0.00 |
| 1560 | 390.6 | 13.098 | 0.88 | 0.00 |
| 1600 | 408.3 | 13.135 | 0.85 | 0.00 |
| 1640 | 423.7 | 13.210 | 0.85 | 0.00 |
| 1680 | 428.6 | 13.273 | 0.85 | 0.00 |
| 1720 | 461.6 | 13.193 | 0.84 | 0.00 |
| 1760 | 470.4 | 13.266 | 0.84 | 0.00 |
| 1800 | 464.8 | 13.235 | 0.83 | 0.00 |
| 1840 | 471.1 | 13.300 | 0.83 | 0.00 |
| 1880 | 492.1 | 13.390 | 0.82 | 0.00 |
| 1920 | 498.0 | 13.311 | 0.81 | 0.00 |
| 1960 | 523.3 | 13.430 | 0.81 | 0.01 |
| 2000 | 534.3 | 13.398 | 0.81 | 0.00 |
| 2040 | 549.2 | 13.533 | 0.80 | 0.01 |
| 2080 | 562.0 | 13.530 | 0.79 | 0.01 |
| 2120 | 563.2 | 13.482 | 0.79 | 0.00 |
| 2160 | 559.0 | 13.427 | 0.81 | 0.01 |
| 2200 | 590.3 | 13.575 | 0.79 | 0.01 |
| 2240 | 629.3 | 13.685 | 0.77 | 0.01 |
| 2280 | 631.1 | 13.771 | 0.76 | 0.01 |
| 2320 | 652.1 | 13.738 | 0.75 | 0.02 |
| 2360 | 661.6 | 13.862 | 0.73 | 0.02 |
| 2400 | 698.9 | 14.214 | 0.65 | 0.04 |
| 2440 | 797.0 | 15.532 | 0.36 | 0.51 |
| 2480 | 897.4 | 18.245 | 0.06 | 3.27 |
| 2520 | 947.0 | 20.144 | 0.01 | 7.03 |
| 2560 | 950.1 | 20.206 | 0.00 | 14.39 |
| 2600 | 938.7 | 20.235 | -0.01 | 11.12 |
| 2640 | 972.9 | 21.107 | 0.00 | 12.39 |

Another run, with the order's mean over the atoms, and the least move among the elements:

| T (K) | Enthalpy (meV/atom) | V (Å³/atom) | Mean order | Move |
| --- | --- | --- | --- | --- |
| 120 | 0.0 | 12.440 | 0.99 | 0.00 |
| 160 | 10.7 | 12.444 | 0.99 | 0.00 |
| 200 | 20.4 | 12.446 | 0.99 | 0.00 |
| 240 | 32.0 | 12.492 | 0.98 | 0.00 |
| 280 | 43.1 | 12.470 | 0.98 | 0.00 |
| 320 | 55.6 | 12.501 | 0.98 | 0.00 |
| 360 | 59.8 | 12.514 | 0.98 | 0.00 |
| 400 | 71.5 | 12.546 | 0.97 | 0.00 |
| 440 | 84.3 | 12.545 | 0.97 | 0.00 |
| 480 | 99.0 | 12.572 | 0.97 | 0.00 |
| 520 | 104.4 | 12.579 | 0.97 | 0.00 |
| 560 | 114.0 | 12.601 | 0.97 | 0.00 |
| 600 | 126.9 | 12.653 | 0.96 | 0.00 |
| 640 | 139.9 | 12.673 | 0.96 | 0.00 |
| 680 | 150.9 | 12.648 | 0.96 | 0.00 |
| 720 | 160.2 | 12.663 | 0.96 | 0.00 |
| 760 | 171.5 | 12.705 | 0.95 | 0.00 |
| 800 | 183.0 | 12.733 | 0.95 | 0.00 |
| 840 | 194.4 | 12.724 | 0.95 | 0.00 |
| 880 | 195.6 | 12.717 | 0.95 | 0.00 |
| 920 | 218.3 | 12.772 | 0.94 | 0.00 |
| 960 | 222.9 | 12.827 | 0.94 | 0.00 |
| 1000 | 240.3 | 12.855 | 0.93 | 0.00 |
| 1040 | 247.8 | 12.856 | 0.93 | 0.00 |
| 1080 | 253.0 | 12.861 | 0.93 | 0.00 |
| 1120 | 268.0 | 12.896 | 0.92 | 0.00 |
| 1160 | 274.9 | 12.921 | 0.92 | 0.00 |
| 1200 | 293.7 | 12.941 | 0.91 | 0.00 |
| 1240 | 311.3 | 12.966 | 0.91 | 0.00 |
| 1280 | 318.0 | 12.936 | 0.87 | 0.00 |
| 1320 | 308.8 | 12.936 | 0.84 | 0.00 |
| 1360 | 341.2 | 13.039 | 0.83 | 0.00 |
| 1400 | 355.9 | 13.061 | 0.84 | 0.00 |
| 1440 | 371.3 | 13.091 | 0.86 | 0.00 |
| 1480 | 376.8 | 13.045 | 0.87 | 0.00 |
| 1520 | 379.3 | 13.073 | 0.84 | 0.00 |
| 1560 | 404.4 | 13.119 | 0.83 | 0.00 |
| 1600 | 405.1 | 13.135 | 0.85 | 0.00 |
| 1640 | 414.9 | 13.178 | 0.83 | 0.00 |
| 1680 | 427.8 | 13.201 | 0.84 | 0.00 |
| 1720 | 438.7 | 13.246 | 0.83 | 0.00 |
| 1760 | 453.3 | 13.250 | 0.83 | 0.00 |
| 1800 | 473.3 | 13.311 | 0.81 | 0.00 |
| 1840 | 477.1 | 13.355 | 0.82 | 0.00 |
| 1880 | 483.6 | 13.270 | 0.84 | 0.00 |
| 1920 | 501.1 | 13.343 | 0.84 | 0.00 |
| 1960 | 531.0 | 13.451 | 0.81 | 0.00 |
| 2000 | 526.5 | 13.455 | 0.81 | 0.00 |
| 2040 | 530.1 | 13.371 | 0.80 | 0.00 |
| 2080 | 540.6 | 13.421 | 0.81 | 0.00 |
| 2120 | 576.1 | 13.512 | 0.79 | 0.01 |
| 2160 | 587.4 | 13.522 | 0.78 | 0.01 |
| 2200 | 589.5 | 13.623 | 0.78 | 0.00 |
| 2240 | 626.2 | 13.694 | 0.78 | 0.01 |
| 2280 | 624.1 | 13.731 | 0.77 | 0.01 |
| 2320 | 649.4 | 13.755 | 0.76 | 0.01 |
| 2360 | 657.2 | 13.799 | 0.76 | 0.01 |
| 2400 | 673.8 | 13.807 | 0.74 | 0.01 |
| 2440 | 666.3 | 13.761 | 0.75 | 0.01 |
| 2480 | 683.3 | 13.731 | 0.75 | 0.01 |
| 2520 | 731.7 | 14.160 | 0.70 | 0.02 |
| 2560 | 837.3 | 15.655 | 0.35 | 0.35 |
| 2600 | 930.2 | 18.839 | 0.04 | 4.68 |
| 2640 | 959.9 | 20.081 | 0.01 | 11.62 |
| 2680 | 982.8 | 20.923 | -0.01 | 14.07 |
| 2720 | 995.3 | 21.486 | 0.00 | 17.90 |
| 2760 | 1023.2 | 22.382 | 0.01 | 16.27 |
| 2800 | 1026.9 | 23.101 | 0.01 | 13.24 |

Read in the same way, the runs give:

| Run | Order lost (K) | Flows (K) |
| --- | --- | --- |
| 1 | 2560 | 2560 |
| 2 | 2480 | 2480 |
| 3 | 2600 | 2600 |

Over 3 independent heating runs the order was lost at 2547 ± 35 K. That error is the runs' scatter, and leaves out the potential's own. It is the standard error of the mean, or half the step between rows if that is larger.

#### The crystal beside its own melt

A second copy of the box was melted, and cooled to 1800 K. That melt and the crystal were each followed there for 8 ps at zero pressure. The enthalpy is from the crystal at rest. Errors are from five blocks, and are doubled, since blocks so short are correlated.

|  | Enthalpy (meV/atom) | V (Å³/atom) |
| --- | --- | --- |
| Crystal | 496.4 ± 8.9 | 13.262 ± 0.019 |
| Melt | 709.0 ± 11.6 | 20.152 ± 0.436 |

So the heat of melting at that temperature is 709.0 − 496.4 = 213 ± 15 meV per atom, and the volume changes by 20.152/13.262 − 1 = 52%. A melt that is thick at that temperature may not have had time to settle, which those errors leave out.

A surface takes away the barrier to melting, so such a melt was stacked on a slab of the crystal 23.4 Å thick, cut across the c axis where that leaves the least dipole. That gave 1080 atoms, 42.0 Å long, with two interfaces of 408 Å². Copies settled for 4 ps at each temperature and then ran for 40 ps at zero pressure. Melting takes up heat and freezing gives it out, so the enthalpy shows which side grows. The table has it in meV per atom, from the mean of each run's first three values.

| Time (ps) | 1460 K | 1640 K | 1820 K | 2000 K | 2180 K | 2370 K |
| --- | --- | --- | --- | --- | --- | --- |
| 1 | 5.5 | 3.6 | 0.1 | -14.3 | -15.5 | -12.1 |
| 3 | -1.0 | 0.3 | 0.1 | -2.9 | -7.5 | 3.2 |
| 5 | -4.5 | -4.0 | -0.2 | 17.2 | 23.0 | 8.9 |
| 7 | -0.7 | -12.2 | 19.2 | 10.4 | 30.4 | 24.0 |
| 9 | -6.7 | -7.5 | 24.9 | 18.0 | 25.0 | 24.6 |
| 11 | -3.6 | -1.0 | 35.6 | 27.8 | 9.8 | 9.1 |
| 13 | -5.5 | -7.6 | 45.5 | 48.1 | 16.0 | 16.0 |
| 15 | -6.8 | -2.0 | 29.1 | 48.9 | 26.0 | 12.0 |
| 17 | -5.1 | 10.2 | 33.6 | 39.4 | 27.2 | 32.9 |
| 19 | -12.5 | 14.9 | 34.0 | 43.1 | 23.1 | 17.1 |
| 21 | -8.1 | 7.5 | 24.6 | 36.6 | 19.1 | 26.2 |
| 23 | -10.8 | 5.7 | 27.4 | 25.2 | 17.5 | 19.7 |
| 25 | -17.3 | -4.4 | 22.9 | 31.2 | 28.1 | 27.4 |
| 27 | -12.0 | 2.4 | 24.8 | 31.2 | 16.6 | 44.1 |
| 29 | -11.3 | -1.3 | 42.3 | 19.2 | 16.9 | 42.3 |
| 31 | -14.2 | -1.4 | 34.7 | 24.2 | 18.0 | 27.5 |
| 33 | -13.4 | 7.1 | 49.1 | 27.6 | 4.1 | 12.4 |
| 35 | -21.2 | 1.0 | 57.5 | 12.9 | 1.1 | 7.0 |
| 37 | -11.7 | 2.1 | 54.6 | 9.3 | 11.8 | 11.5 |
| 39 | -13.3 | 8.7 | 60.3 | 9.7 | 17.7 | 20.7 |

The mean of the last three values, over the heat of melting of 213 meV per atom, is the run's rise, which is about the share of the box that melted between those times. It misses what melted sooner, so it can be small in a hot run whose slab has gone. Its error is from the scatter between successive values, taken 1.6 times since they are correlated. The table also gives the share of each element's atoms in the slab that ended within 1.5 Å of where they began, and the share of the melt's atoms within 0.7 Å of the crystal's lattice, carried on beyond its faces, at the start and at the end. A run melts if its rise is over 6% and over twice its error. If instead no element kept 30% of its places, its slab counts as gone, by melting while it settled, provided that a colder run melted. Otherwise it has only left its places, as sliding would do too. It grows if half the melt ends on the lattice, or if the enthalpy fell by 6% and the share on the lattice rose by 10 points, since a cold melt also gives out heat by relaxing.

| T (K) | Rise (%) | O kept (%) | Mn kept (%) | Sr kept (%) | Mo kept (%) | Eu kept (%) | Pb kept (%) | Melt on the lattice (%) | Verdict |
| --- | --- | --- | --- | --- | --- | --- | --- | --- | --- |
| 1460 | -7 ± 2 | 91 | 75 | 88 | 95 | 83 | 81 | 7 to 12 | steady |
| 1640 | 2 ± 3 | 67 | 17 | 62 | 72 | 54 | 55 | 9 to 6 | steady |
| 1820 | 27 ± 4 | 9 | 0 | 4 | 10 | 8 | 5 | 4 to 3 | melts |
| 2000 | 5 ± 4 | 1 | 0 | 4 | 1 | 0 | 0 | 5 to 3 | slab gone |
| 2180 | 5 ± 4 | 0 | 0 | 0 | 2 | 0 | 1 | 4 to 4 | slab gone |
| 2370 | 6 ± 5 | 0 | 0 | 0 | 1 | 0 | 0 | 3 to 5 | slab gone |

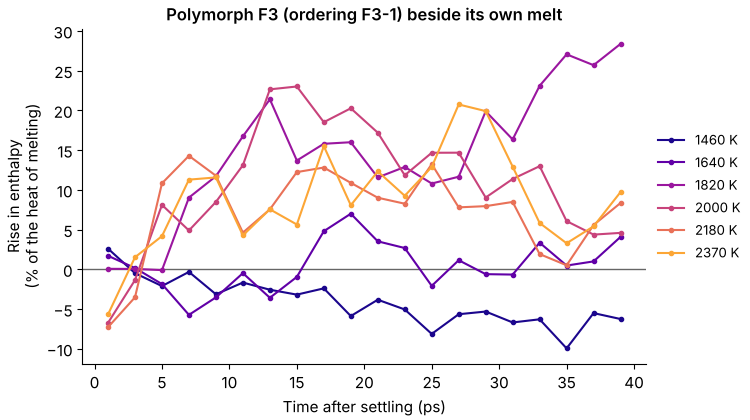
The enthalpy of a box of polymorph F3 (ordering F3-1) and its melt against time, at 6 temperatures, from each run's start and as a share of the heat of melting. A rising line is melting, and a falling one is growth or a relaxing melt. A level line is a slab that neither melts nor grows, or one that has already gone. At 2000, 2180 and 2370 K the slab had gone, but any rise from the run's start to its end is too small or too uncertain to show by itself that it melted.

Beside its own melt it melted from 1820 K, and at 1640 K did not clearly melt in 40 ps. It was never seen to grow, so the melting point may be well below 1820 K, and below runs in which the slab stood. A complex crystal grows far more slowly than it melts, and a slab this thin can melt a little below the bulk. This is melting to a liquid of the same composition, and a real sample may first split into other compounds, which takes longer than any of these runs.

#### Runs at fixed temperatures

Independent runs began from the crystal at rest. Each settled for 10 ps and was measured for 20 ps at zero pressure, and then ran for 20 ps in its mean cell with a weak thermostat, so that the vibrations are undisturbed. The temperatures were chosen from the runs above. The enthalpy is measured from the crystal at rest, and errors are from five blocks.

| T set (K) | T found (K) | Enthalpy (meV/atom) | V (Å³/atom) | a (Å) | b (Å) | c (Å) | α (°) | β (°) | γ (°) |
| --- | --- | --- | --- | --- | --- | --- | --- | --- | --- |
| 300 | 301 | 78.8 ± 0.9 | 12.497 ± 0.004 | 5.814 ± 0.001 | 11.223 ± 0.003 | 13.089 ± 0.005 | 115.12 ± 0.04 | 102.59 ± 0.03 | 90.44 ± 0.03 |
| 650 | 654 | 174.3 ± 0.7 | 12.652 ± 0.002 | 5.837 ± 0.003 | 11.265 ± 0.003 | 13.142 ± 0.011 | 115.10 ± 0.10 | 102.54 ± 0.08 | 90.28 ± 0.08 |
| 1000 | 1006 | 272.1 ± 1.5 | 12.834 ± 0.013 | 5.866 ± 0.005 | 11.309 ± 0.008 | 13.246 ± 0.017 | 115.24 ± 0.11 | 102.88 ± 0.11 | 90.11 ± 0.15 |
| 1325 | 1332 | 365.5 ± 3.6 | 13.025 ± 0.008 | 5.886 ± 0.004 | 11.388 ± 0.005 | 13.308 ± 0.007 | 115.28 ± 0.05 | 102.87 ± 0.16 | 90.06 ± 0.18 |
| 1675 | 1689 | 468.8 ± 3.9 | 13.228 ± 0.012 | 5.918 ± 0.006 | 11.453 ± 0.015 | 13.363 ± 0.017 | 115.41 ± 0.10 | 102.56 ± 0.10 | 90.13 ± 0.25 |

A run that is still changing shows a drift. These are successive tenths of each measured stretch, as the enthalpy in meV per atom and V in Å³ per atom.

| Tenth | 300 K | 650 K | 1000 K | 1325 K | 1675 K |
| --- | --- | --- | --- | --- | --- |
| 1 | 80.5, 12.505 | 173.4, 12.653 | 264.3, 12.783 | 365.3, 12.997 | 469.1, 13.273 |
| 2 | 81.3, 12.512 | 174.1, 12.654 | 270.8, 12.847 | 357.1, 13.009 | 459.9, 13.208 |
| 3 | 75.9, 12.496 | 178.9, 12.649 | 274.1, 12.816 | 363.7, 13.008 | 472.8, 13.227 |
| 4 | 76.2, 12.506 | 172.0, 12.643 | 270.4, 12.836 | 365.8, 13.087 | 456.7, 13.228 |
| 5 | 80.8, 12.485 | 177.2, 12.660 | 268.2, 12.847 | 361.0, 13.019 | 481.5, 13.249 |
| 6 | 80.0, 12.500 | 173.7, 12.647 | 280.0, 12.901 | 372.6, 13.054 | 486.9, 13.284 |
| 7 | 77.5, 12.487 | 171.7, 12.634 | 276.0, 12.864 | 386.7, 13.052 | 469.5, 13.199 |
| 8 | 77.9, 12.502 | 172.1, 12.670 | 277.0, 12.847 | 369.4, 13.001 | 461.6, 13.193 |
| 9 | 79.4, 12.483 | 174.0, 12.676 | 269.6, 12.811 | 356.3, 13.012 | 462.6, 13.218 |
| 10 | 78.8, 12.490 | 175.5, 12.639 | 271.0, 12.790 | 357.1, 13.009 | 467.1, 13.202 |

Straight lines were put through the runs at 300, 650, 1000, 1325 and 1675 K. They take the two coldest runs, and further ones for as long as the framework stands, no element diffuses and the relaxed frame stays within 3 meV per atom of the coldest's (below). A line's slope is Σ (T − T̄) y / Σ (T − T̄)², where T is the temperature found and Σ (T − T̄)² = 1193233 K². With y = ln V, the volume's expansion is 49.307/1193233 = 41 ± 1 × 10⁻⁶/K. The same for a, b and c gives 13 ± 1, 15 ± 1 and 16 ± 1 × 10⁻⁶/K. With y the enthalpy in meV, the heat capacity is 335453/1193233 = 0.2811 meV/K per atom, or 3.26 ± 0.03 k. The errors are from the blocks' errors, or from the points' scatter about the line where that is larger. These are means over that range with classical nuclei, and a classical harmonic crystal has exactly 3 k.

#### Whether it survives

The last frame of each run was relaxed at 0 K, cell and all. A crystal that only vibrated returns to its starting energy, one that gathered defects ends above it, and an end below it is a lower structure or distortion that this box can hold. The framework counts as standing if the order's mean over the atoms is over 0.2 and some element's is over 0.3.

| T (K) | O order | Mn order | Sr order | Mo order | Eu order | Pb order | Mean order | Relaxed energy (meV/atom) | Relaxed V (Å³/atom) | Atoms off their sites |
| --- | --- | --- | --- | --- | --- | --- | --- | --- | --- | --- |
| 300 | 0.98 | 0.99 | 0.99 | 0.99 | 0.99 | 0.97 | 0.98 | -0.4 | 12.390 | 0 |
| 650 | 0.96 | 0.95 | 0.98 | 0.98 | 0.98 | 0.94 | 0.96 | -0.4 | 12.390 | 0 |
| 1000 | 0.79 | 0.94 | 0.96 | 0.96 | 0.96 | 0.90 | 0.85 | -0.4 | 12.390 | 54 O |
| 1325 | 0.86 | 0.89 | 0.95 | 0.95 | 0.95 | 0.86 | 0.88 | -0.4 | 12.391 | 51 O |
| 1675 | 0.81 | 0.89 | 0.94 | 0.93 | 0.94 | 0.84 | 0.85 | -0.4 | 12.389 | 0 |

The framework stood for 50 ps at 300, 650, 1000, 1325 and 1675 K. Relaxed at 0 K, the last frame from 300, 650 and 1675 K returned to the starting structure. That from 1325 K ended level with the starting structure, with 51 atoms more than 0.7 Å from any starting site of their element, and 1000 K gave such a state too. No element's own diffusion was resolved while the framework stood.

#### Thermal motion

The atoms' paths were followed over the last 40 ps of each run.

The mean squared displacement of O, in Å²:

| Time (ps) | 300 K | 650 K | 1000 K | 1325 K | 1675 K |
| --- | --- | --- | --- | --- | --- |
| 0.05 | 0.039 | 0.087 | 0.139 | 0.188 | 0.250 |
| 0.10 | 0.035 | 0.084 | 0.141 | 0.204 | 0.280 |
| 0.15 | 0.037 | 0.091 | 0.152 | 0.223 | 0.303 |
| 0.25 | 0.037 | 0.088 | 0.144 | 0.217 | 0.296 |
| 0.45 | 0.038 | 0.091 | 0.151 | 0.231 | 0.311 |
| 0.75 | 0.036 | 0.086 | 0.147 | 0.230 | 0.302 |
| 1.35 | 0.037 | 0.089 | 0.151 | 0.237 | 0.301 |
| 2.30 | 0.036 | 0.088 | 0.153 | 0.242 | 0.300 |
| 4.00 | 0.037 | 0.087 | 0.161 | 0.238 | 0.299 |
| 6.00 | 0.036 | 0.087 | 0.173 | 0.244 | 0.295 |
| 8.00 | 0.037 | 0.088 | 0.186 | 0.238 | 0.303 |
| 10.00 | 0.038 | 0.091 | 0.200 | 0.233 | 0.305 |
| 12.00 | 0.036 | 0.088 | 0.206 | 0.255 | 0.300 |
| 14.00 | 0.037 | 0.087 | 0.207 | 0.255 | 0.303 |
| 16.00 | 0.038 | 0.087 | 0.222 | 0.244 | 0.297 |

The mean squared displacement of Mn, in Å²:

| Time (ps) | 300 K | 650 K | 1000 K | 1325 K | 1675 K |
| --- | --- | --- | --- | --- | --- |
| 0.05 | 0.028 | 0.064 | 0.095 | 0.129 | 0.160 |
| 0.10 | 0.076 | 0.177 | 0.268 | 0.367 | 0.455 |
| 0.15 | 0.105 | 0.262 | 0.406 | 0.564 | 0.701 |
| 0.25 | 0.106 | 0.335 | 0.553 | 0.780 | 0.954 |
| 0.45 | 0.095 | 0.375 | 0.643 | 0.902 | 1.065 |
| 0.75 | 0.089 | 0.369 | 0.675 | 0.924 | 1.053 |
| 1.35 | 0.090 | 0.354 | 0.640 | 0.866 | 0.994 |
| 2.30 | 0.088 | 0.356 | 0.672 | 0.885 | 1.041 |
| 4.00 | 0.087 | 0.346 | 0.653 | 0.868 | 0.945 |
| 6.00 | 0.087 | 0.356 | 0.704 | 0.914 | 1.006 |
| 8.00 | 0.096 | 0.368 | 0.671 | 0.817 | 1.070 |
| 10.00 | 0.092 | 0.385 | 0.707 | 0.876 | 0.975 |
| 12.00 | 0.091 | 0.363 | 0.590 | 0.914 | 1.047 |
| 14.00 | 0.077 | 0.350 | 0.636 | 0.812 | 0.985 |
| 16.00 | 0.086 | 0.384 | 0.652 | 0.821 | 1.105 |

The mean squared displacement of Sr, in Å²:

| Time (ps) | 300 K | 650 K | 1000 K | 1325 K | 1675 K |
| --- | --- | --- | --- | --- | --- |
| 0.05 | 0.020 | 0.041 | 0.063 | 0.083 | 0.106 |
| 0.10 | 0.053 | 0.111 | 0.175 | 0.232 | 0.300 |
| 0.15 | 0.065 | 0.141 | 0.229 | 0.309 | 0.407 |
| 0.25 | 0.043 | 0.100 | 0.167 | 0.229 | 0.320 |
| 0.45 | 0.051 | 0.110 | 0.178 | 0.250 | 0.322 |
| 0.75 | 0.048 | 0.101 | 0.161 | 0.223 | 0.295 |
| 1.35 | 0.045 | 0.104 | 0.163 | 0.226 | 0.300 |
| 2.30 | 0.043 | 0.099 | 0.164 | 0.225 | 0.296 |
| 4.00 | 0.044 | 0.097 | 0.159 | 0.233 | 0.299 |
| 6.00 | 0.041 | 0.104 | 0.160 | 0.228 | 0.287 |
| 8.00 | 0.048 | 0.096 | 0.163 | 0.231 | 0.304 |
| 10.00 | 0.046 | 0.101 | 0.166 | 0.215 | 0.310 |
| 12.00 | 0.042 | 0.105 | 0.182 | 0.246 | 0.281 |
| 14.00 | 0.043 | 0.108 | 0.180 | 0.238 | 0.341 |
| 16.00 | 0.045 | 0.101 | 0.158 | 0.199 | 0.309 |

The mean squared displacement of Mo, in Å²:

| Time (ps) | 300 K | 650 K | 1000 K | 1325 K | 1675 K |
| --- | --- | --- | --- | --- | --- |
| 0.05 | 0.012 | 0.026 | 0.041 | 0.055 | 0.073 |
| 0.10 | 0.018 | 0.042 | 0.067 | 0.095 | 0.131 |
| 0.15 | 0.019 | 0.044 | 0.072 | 0.103 | 0.143 |
| 0.25 | 0.019 | 0.043 | 0.068 | 0.099 | 0.141 |
| 0.45 | 0.019 | 0.043 | 0.069 | 0.100 | 0.142 |
| 0.75 | 0.017 | 0.039 | 0.064 | 0.095 | 0.134 |
| 1.35 | 0.017 | 0.041 | 0.066 | 0.095 | 0.135 |
| 2.30 | 0.017 | 0.041 | 0.065 | 0.095 | 0.133 |
| 4.00 | 0.018 | 0.040 | 0.065 | 0.094 | 0.131 |
| 6.00 | 0.016 | 0.040 | 0.066 | 0.092 | 0.130 |
| 8.00 | 0.018 | 0.041 | 0.064 | 0.095 | 0.128 |
| 10.00 | 0.018 | 0.042 | 0.065 | 0.089 | 0.132 |
| 12.00 | 0.017 | 0.042 | 0.064 | 0.093 | 0.133 |
| 14.00 | 0.017 | 0.037 | 0.062 | 0.100 | 0.131 |
| 16.00 | 0.018 | 0.040 | 0.065 | 0.094 | 0.137 |

The mean squared displacement of Eu, in Å²:

| Time (ps) | 300 K | 650 K | 1000 K | 1325 K | 1675 K |
| --- | --- | --- | --- | --- | --- |
| 0.05 | 0.012 | 0.025 | 0.038 | 0.053 | 0.064 |
| 0.10 | 0.038 | 0.082 | 0.124 | 0.174 | 0.209 |
| 0.15 | 0.062 | 0.135 | 0.208 | 0.296 | 0.356 |
| 0.25 | 0.068 | 0.155 | 0.252 | 0.368 | 0.456 |
| 0.45 | 0.037 | 0.091 | 0.148 | 0.208 | 0.281 |
| 0.75 | 0.045 | 0.104 | 0.171 | 0.257 | 0.326 |
| 1.35 | 0.046 | 0.115 | 0.181 | 0.247 | 0.311 |
| 2.30 | 0.046 | 0.105 | 0.171 | 0.259 | 0.318 |
| 4.00 | 0.046 | 0.105 | 0.177 | 0.250 | 0.307 |
| 6.00 | 0.042 | 0.103 | 0.186 | 0.247 | 0.320 |
| 8.00 | 0.046 | 0.112 | 0.184 | 0.259 | 0.322 |
| 10.00 | 0.045 | 0.111 | 0.189 | 0.265 | 0.325 |
| 12.00 | 0.040 | 0.109 | 0.161 | 0.236 | 0.321 |
| 14.00 | 0.044 | 0.101 | 0.194 | 0.269 | 0.323 |
| 16.00 | 0.047 | 0.113 | 0.183 | 0.257 | 0.315 |

The mean squared displacement of Pb, in Å²:

| Time (ps) | 300 K | 650 K | 1000 K | 1325 K | 1675 K |
| --- | --- | --- | --- | --- | --- |
| 0.05 | 0.009 | 0.019 | 0.029 | 0.038 | 0.049 |
| 0.10 | 0.030 | 0.066 | 0.101 | 0.133 | 0.170 |
| 0.15 | 0.056 | 0.123 | 0.187 | 0.248 | 0.321 |
| 0.25 | 0.088 | 0.201 | 0.312 | 0.423 | 0.555 |
| 0.45 | 0.063 | 0.159 | 0.262 | 0.372 | 0.498 |
| 0.75 | 0.049 | 0.124 | 0.202 | 0.281 | 0.357 |
| 1.35 | 0.052 | 0.147 | 0.236 | 0.318 | 0.410 |
| 2.30 | 0.062 | 0.144 | 0.221 | 0.312 | 0.394 |
| 4.00 | 0.054 | 0.137 | 0.224 | 0.311 | 0.402 |
| 6.00 | 0.053 | 0.139 | 0.214 | 0.304 | 0.402 |
| 8.00 | 0.058 | 0.142 | 0.222 | 0.314 | 0.392 |
| 10.00 | 0.056 | 0.136 | 0.224 | 0.305 | 0.401 |
| 12.00 | 0.052 | 0.132 | 0.233 | 0.308 | 0.385 |
| 14.00 | 0.059 | 0.135 | 0.208 | 0.317 | 0.393 |
| 16.00 | 0.059 | 0.142 | 0.224 | 0.329 | 0.419 |

U is the variance of an atom's position along one direction, for the atoms that kept to one site, with their mean position over each picosecond within 1 Å of it, and B = 8π²U is the thermal factor that diffraction would measure. Their errors are from the scatter among copies of one site, and from how far the run was off its temperature, and are doubled, since the copies don't move independently. The counts and the furthest move compare an atom's mean position in the last picosecond with that in the first, so they leave out vibration and fast turning. D is a sixth of the slope of the mean squared displacement, between a tenth and four tenths of the run. It is resolved if it's over three times its error, from resampling the atoms, and ten atoms went beyond 2 Å, or if it's over twice its error and five went beyond 6 Å. The element then diffuses if two went beyond 6 Å, and otherwise D is an upper limit. Short of that, it changes place if any atom went beyond 2 Å, and strays if over a quarter of its atoms didn't keep to one site. Otherwise it vibrates, off its site if half its atoms ended over 0.5 Å from any.

| T (K) | Element | Atoms | Kept one site | Median from a site (Å) | U (Å²) | B (Å²) | Over 2 Å | Over 6 Å | Furthest (Å) | D (cm²/s) | Verdict |
| --- | --- | --- | --- | --- | --- | --- | --- | --- | --- | --- | --- |
| 300 | O | 216 | 216 | 0.03 | 0.0061 ± 0.0001 | 0.48 ± 0.01 | 0 | 0 | 0.1 | not resolved | vibrates |
| 300 | Mn | 6 | 6 | 0.04 | 0.0152 ± 0.0010 | 1.20 ± 0.08 | 0 | 0 | 0.1 | not resolved | vibrates |
| 300 | Sr | 12 | 12 | 0.02 | 0.0074 ± 0.0003 | 0.58 ± 0.02 | 0 | 0 | 0.0 | not resolved | vibrates |
| 300 | Mo | 72 | 72 | 0.01 | 0.0029 ± 0.0001 | 0.23 ± 0.01 | 0 | 0 | 0.0 | not resolved | vibrates |
| 300 | Eu | 12 | 12 | 0.02 | 0.0076 ± 0.0003 | 0.60 ± 0.02 | 0 | 0 | 0.0 | not resolved | vibrates |
| 300 | Pb | 42 | 42 | 0.03 | 0.0094 ± 0.0002 | 0.74 ± 0.02 | 0 | 0 | 0.1 | not resolved | vibrates |
| 650 | O | 216 | 216 | 0.07 | 0.0146 ± 0.0002 | 1.15 ± 0.01 | 0 | 0 | 0.3 | not resolved | vibrates |
| 650 | Mn | 6 | 6 | 0.28 | 0.0594 ± 0.0033 | 4.69 ± 0.26 | 0 | 0 | 0.5 | not resolved | vibrates |
| 650 | Sr | 12 | 12 | 0.05 | 0.0165 ± 0.0005 | 1.30 ± 0.04 | 0 | 0 | 0.1 | not resolved | vibrates |
| 650 | Mo | 72 | 72 | 0.03 | 0.0066 ± 0.0001 | 0.52 ± 0.01 | 0 | 0 | 0.1 | not resolved | vibrates |
| 650 | Eu | 12 | 12 | 0.05 | 0.0177 ± 0.0006 | 1.40 ± 0.05 | 0 | 0 | 0.1 | not resolved | vibrates |
| 650 | Pb | 42 | 42 | 0.07 | 0.0226 ± 0.0007 | 1.79 ± 0.05 | 0 | 0 | 0.3 | not resolved | vibrates |
| 1000 | O | 216 | 210 | 0.44 | 0.0337 ± 0.0004 | 2.66 ± 0.03 | 0 | 0 | 1.0 | not resolved | vibrates |
| 1000 | Mn | 6 | 6 | 0.14 | 0.1089 ± 0.0055 | 8.60 ± 0.43 | 0 | 0 | 0.3 | not resolved | vibrates |
| 1000 | Sr | 12 | 12 | 0.08 | 0.0271 ± 0.0007 | 2.14 ± 0.06 | 0 | 0 | 0.1 | not resolved | vibrates |
| 1000 | Mo | 72 | 72 | 0.05 | 0.0108 ± 0.0002 | 0.85 ± 0.01 | 0 | 0 | 0.1 | not resolved | vibrates |
| 1000 | Eu | 12 | 12 | 0.06 | 0.0289 ± 0.0016 | 2.28 ± 0.13 | 0 | 0 | 0.1 | not resolved | vibrates |
| 1000 | Pb | 42 | 42 | 0.14 | 0.0368 ± 0.0009 | 2.91 ± 0.07 | 0 | 0 | 0.2 | not resolved | vibrates |
| 1325 | O | 216 | 210 | 0.31 | 0.0393 ± 0.0004 | 3.10 ± 0.03 | 0 | 0 | 0.5 | not resolved | vibrates |
| 1325 | Mn | 6 | 5 | 0.33 | 0.1485 ± 0.0059 | 11.72 ± 0.47 | 0 | 0 | 0.5 | not resolved | vibrates |
| 1325 | Sr | 12 | 12 | 0.11 | 0.0373 ± 0.0009 | 2.94 ± 0.07 | 0 | 0 | 0.1 | not resolved | vibrates |
| 1325 | Mo | 72 | 72 | 0.05 | 0.0156 ± 0.0002 | 1.23 ± 0.02 | 0 | 0 | 0.1 | not resolved | vibrates |
| 1325 | Eu | 12 | 12 | 0.09 | 0.0416 ± 0.0013 | 3.28 ± 0.10 | 0 | 0 | 0.2 | not resolved | vibrates |
| 1325 | Pb | 42 | 42 | 0.12 | 0.0506 ± 0.0011 | 3.99 ± 0.09 | 0 | 0 | 0.2 | not resolved | vibrates |
| 1675 | O | 216 | 212 | 0.32 | 0.0493 ± 0.0009 | 3.89 ± 0.07 | 0 | 0 | 0.3 | not resolved | vibrates |
| 1675 | Mn | 6 | 6 | 0.36 | 0.1677 ± 0.0070 | 13.24 ± 0.55 | 0 | 0 | 0.6 | not resolved | vibrates |
| 1675 | Sr | 12 | 12 | 0.08 | 0.0497 ± 0.0017 | 3.93 ± 0.13 | 0 | 0 | 0.2 | not resolved | vibrates |
| 1675 | Mo | 72 | 72 | 0.05 | 0.0221 ± 0.0004 | 1.75 ± 0.04 | 0 | 0 | 0.2 | not resolved | vibrates |
| 1675 | Eu | 12 | 12 | 0.08 | 0.0524 ± 0.0024 | 4.13 ± 0.19 | 0 | 0 | 0.2 | not resolved | vibrates |
| 1675 | Pb | 42 | 42 | 0.13 | 0.0661 ± 0.0018 | 5.22 ± 0.14 | 0 | 0 | 0.3 | not resolved | vibrates |

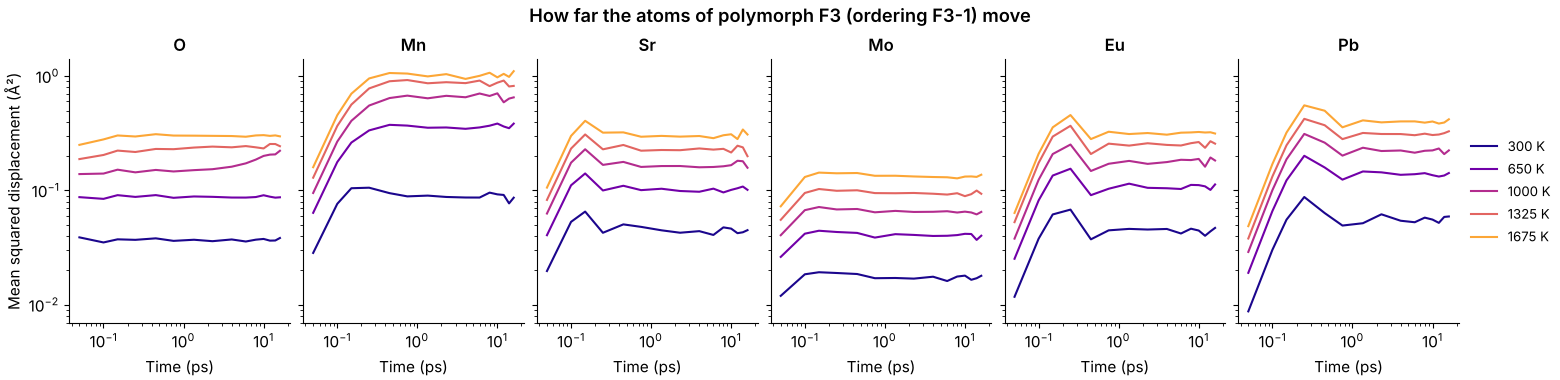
Each element's mean squared displacement against time in polymorph F3 (ordering F3-1), with no defects put in. A level line is bounded motion, such as vibration or a group's turning, and one that keeps rising is hopping, diffusion or the sliding of layers or chains.

#### Radial distributions

g(r) is the density of one element's atoms at a distance r from another's, over their mean density. It was gathered in the mean cell in steps of 0.05 Å, and is printed in steps of 0.1 Å from the first that isn't empty.

At 300 K:

| r (Å) | O–O | O–Mn | O–Sr | O–Mo | O–Eu | O–Pb | Mn–Mn | Mn–Sr | Mn–Mo | Mn–Eu | Mn–Pb | Sr–Sr | Sr–Mo | Sr–Eu | Sr–Pb | Mo–Mo | Mo–Eu | Mo–Pb | Eu–Eu | Eu–Pb | Pb–Pb |
| --- | --- | --- | --- | --- | --- | --- | --- | --- | --- | --- | --- | --- | --- | --- | --- | --- | --- | --- | --- | --- | --- |
| 1.85 | 0 | 0 | 0 | 1.59 | 0 | 0 | 0 | 0 | 0 | 0 | 0 | 0 | 0 | 0 | 0 | 0 | 0 | 0 | 0 | 0 | 0 |
| 1.95 | 0 | 0.14 | 0 | 10.36 | 0 | 0 | 0 | 0 | 0 | 0 | 0 | 0 | 0 | 0 | 0 | 0 | 0 | 0 | 0 | 0 | 0 |
| 2.05 | 0 | 2.29 | 0 | 6.02 | 0 | 0 | 0 | 0 | 0 | 0 | 0 | 0 | 0 | 0 | 0 | 0 | 0 | 0 | 0 | 0 | 0 |
| 2.15 | 0 | 5.04 | 0 | 4.27 | 0 | 0.05 | 0 | 0 | 0 | 0 | 0 | 0 | 0 | 0 | 0 | 0 | 0 | 0 | 0 | 0 | 0 |
| 2.25 | 0 | 3.67 | 0.01 | 1.72 | 0.01 | 0.69 | 0 | 0 | 0 | 0 | 0 | 0 | 0 | 0 | 0 | 0 | 0 | 0 | 0 | 0 | 0 |
| 2.35 | 0 | 1.65 | 0.18 | 0.15 | 0.28 | 2.13 | 0 | 0 | 0 | 0 | 0 | 0 | 0 | 0 | 0 | 0.93 | 0 | 0 | 0 | 0 | 0 |
| 2.45 | 0.01 | 0.84 | 1.61 | 0 | 2.18 | 2.58 | 0 | 0 | 0 | 0 | 0 | 0 | 0 | 0 | 0 | 5.83 | 0 | 0 | 0 | 0 | 0 |
| 2.55 | 0.16 | 1.03 | 5.12 | 0 | 5.12 | 2.64 | 0 | 0 | 0 | 0 | 0 | 0 | 0 | 0 | 0 | 1.45 | 0 | 0 | 0 | 0 | 0 |
| 2.65 | 1.44 | 1.25 | 5.63 | 0 | 5.02 | 3.01 | 0 | 0 | 0 | 0 | 0 | 0 | 0 | 0 | 0 | 0.02 | 0 | 0 | 0 | 0 | 0 |
| 2.75 | 4.65 | 1.74 | 3.57 | 0 | 3.32 | 3.02 | 0 | 0 | 0 | 0 | 0 | 0 | 0 | 0 | 0 | 0 | 0 | 0 | 0 | 0 | 0 |
| 2.85 | 5.82 | 1.65 | 2.16 | 0 | 2.60 | 2.63 | 0 | 0 | 0.38 | 0 | 0 | 0 | 0 | 0 | 0 | 0 | 0 | 0 | 0 | 0 | 0 |
| 2.95 | 3.23 | 1.58 | 1.83 | 0 | 1.83 | 2.26 | 0 | 0 | 2.35 | 0 | 0 | 0 | 0 | 0 | 0 | 0 | 0 | 0 | 0 | 0 | 0 |
| 3.05 | 1.16 | 1.38 | 1.42 | 0.03 | 1.38 | 2.14 | 0 | 0 | 4.15 | 0 | 0 | 0 | 0.02 | 0 | 0.09 | 0 | 0 | 0.02 | 0 | 0.08 | 0.10 |
| 3.15 | 0.72 | 1.22 | 1.15 | 0.46 | 0.94 | 1.62 | 0 | 0 | 2.75 | 0.10 | 0 | 0 | 0.10 | 0 | 1.51 | 0 | 0.02 | 0.55 | 0 | 0.78 | 1.24 |
| 3.25 | 0.33 | 0.93 | 0.84 | 1.32 | 0.77 | 0.84 | 0 | 0.74 | 1.41 | 1.49 | 0 | 0 | 1.29 | 0 | 3.52 | 0 | 0.89 | 3.18 | 0 | 1.97 | 2.09 |
| 3.35 | 0.29 | 0.65 | 0.32 | 0.98 | 0.40 | 0.28 | 0 | 3.25 | 1.91 | 5.57 | 0.10 | 0 | 5.40 | 0 | 2.38 | 0 | 4.50 | 6.35 | 0 | 1.03 | 1.06 |
| 3.45 | 0.24 | 0.50 | 0.11 | 0.26 | 0.21 | 0.07 | 0 | 9.91 | 4.17 | 8.26 | 0.60 | 0 | 9.15 | 0 | 0.53 | 0 | 9.00 | 6.46 | 0 | 0.33 | 0.39 |
| 3.55 | 0.19 | 0.24 | 0.02 | 0.02 | 0.09 | 0.02 | 0 | 16.87 | 4.95 | 7.58 | 1.19 | 0 | 6.55 | 0 | 0.72 | 0.01 | 7.63 | 4.83 | 0 | 1.08 | 1.41 |
| 3.65 | 0.17 | 0.28 | 0 | 0.01 | 0.16 | 0 | 0 | 10.71 | 2.99 | 6.20 | 1.71 | 0 | 2.14 | 0 | 2.35 | 0.26 | 2.32 | 2.72 | 0 | 3.33 | 2.95 |
| 3.75 | 0.28 | 0.25 | 0.01 | 0.04 | 0.20 | 0.01 | 0 | 3.98 | 1.14 | 5.29 | 1.60 | 0 | 0.21 | 0 | 3.99 | 1.74 | 0.28 | 0.83 | 0 | 4.98 | 3.14 |
| 3.85 | 0.68 | 0.11 | 0.08 | 0.14 | 0.18 | 0.08 | 0 | 0.74 | 0.21 | 5.37 | 0.69 | 0 | 0.01 | 0 | 4.82 | 3.83 | 0.01 | 0.14 | 0 | 5.43 | 2.51 |
| 3.95 | 0.63 | 0.06 | 0.23 | 0.43 | 0.19 | 0.22 | 0 | 0.38 | 0.07 | 4.09 | 0.29 | 0 | 0 | 0 | 2.94 | 0.91 | 0 | 0.01 | 0 | 3.44 | 1.28 |
| 4.05 | 0.76 | 0.22 | 0.36 | 1.02 | 0.16 | 0.35 | 0 | 0.24 | 0.03 | 1.10 | 0.12 | 0 | 0 | 0 | 1.73 | 0.06 | 0.01 | 0 | 0 | 1.39 | 0.42 |
| 4.15 | 1.07 | 0.72 | 0.42 | 1.54 | 0.17 | 0.34 | 0 | 0.12 | 0.01 | 0.17 | 0 | 0 | 0.05 | 0 | 0.63 | 0.65 | 0.21 | 0.06 | 0 | 0.53 | 0.10 |
| 4.25 | 0.83 | 1.28 | 0.41 | 1.94 | 0.26 | 0.37 | 0 | 0 | 0.02 | 0.05 | 0 | 0 | 0.63 | 0 | 0.11 | 2.39 | 1.18 | 0.38 | 0 | 0.11 | 0.01 |
| 4.35 | 0.79 | 1.45 | 0.34 | 2.09 | 0.35 | 0.59 | 0 | 0 | 0.13 | 0.05 | 0 | 0 | 2.49 | 0 | 0.02 | 2.00 | 3.02 | 1.17 | 0 | 0.02 | 0 |
| 4.45 | 0.88 | 1.48 | 0.51 | 2.42 | 0.42 | 1.11 | 0 | 0 | 0.32 | 0 | 0 | 0 | 3.46 | 0 | 0.01 | 1.55 | 3.58 | 2.35 | 0.05 | 0.04 | 0 |
| 4.55 | 0.97 | 1.22 | 1.41 | 2.72 | 1.04 | 1.61 | 0 | 0 | 1.06 | 0 | 0 | 0.05 | 2.23 | 0 | 0.08 | 2.42 | 1.74 | 3.10 | 0.48 | 0.13 | 0 |
| 4.65 | 1.26 | 1.28 | 2.27 | 2.28 | 2.18 | 1.62 | 0 | 0 | 2.21 | 0 | 0.03 | 0.18 | 0.94 | 0 | 0.21 | 1.06 | 0.41 | 1.96 | 1.47 | 0.41 | 0 |
| 4.75 | 1.78 | 1.38 | 2.46 | 1.40 | 2.77 | 1.56 | 0 | 0 | 2.28 | 0 | 0.07 | 0.97 | 0.18 | 0 | 0.48 | 0.11 | 0.04 | 0.61 | 2.90 | 0.69 | 0.01 |
| 4.85 | 1.97 | 1.49 | 2.04 | 0.58 | 2.55 | 1.76 | 0 | 0 | 1.84 | 0 | 0.25 | 2.87 | 0.01 | 0 | 0.82 | 0 | 0 | 0.07 | 3.55 | 0.78 | 0.12 |
| 4.95 | 1.38 | 1.62 | 2.07 | 0.16 | 2.02 | 1.96 | 0 | 0 | 0.81 | 0 | 0.75 | 3.97 | 0 | 0 | 1.01 | 0 | 0 | 0 | 2.72 | 0.81 | 0.39 |
| 5.05 | 0.81 | 1.28 | 1.97 | 0.04 | 1.75 | 2.14 | 0 | 0 | 0.66 | 0 | 2.25 | 2.85 | 0 | 0.12 | 0.90 | 0 | 0 | 0 | 1.25 | 0.69 | 1.04 |
| 5.15 | 0.70 | 1.11 | 1.57 | 0.01 | 1.53 | 1.99 | 0 | 0 | 1.16 | 0 | 3.46 | 1.01 | 0 | 1.10 | 1.40 | 0 | 0 | 0 | 0.26 | 0.59 | 1.85 |
| 5.25 | 0.76 | 0.98 | 0.81 | 0.01 | 1.02 | 1.26 | 0.29 | 0 | 1.16 | 0 | 4.35 | 0.22 | 0 | 2.86 | 1.71 | 0 | 0 | 0.04 | 0.04 | 1.25 | 2.16 |
| 5.35 | 0.76 | 1.02 | 0.56 | 0.05 | 0.57 | 0.71 | 0.14 | 0 | 0.64 | 0 | 3.63 | 0.03 | 0.03 | 5.66 | 1.59 | 0 | 0.02 | 0.34 | 0 | 1.54 | 2.09 |
| 5.45 | 0.98 | 0.94 | 0.67 | 0.23 | 0.63 | 0.50 | 0.94 | 0 | 0.19 | 0 | 2.39 | 0 | 0.29 | 5.86 | 0.94 | 0 | 0.16 | 1.00 | 0.03 | 1.40 | 1.63 |
| 5.55 | 1.36 | 0.77 | 0.65 | 0.65 | 0.75 | 0.46 | 2.45 | 0 | 0.04 | 0 | 0.92 | 0.48 | 1.14 | 3.24 | 0.30 | 0.14 | 0.73 | 1.11 | 0.32 | 0.82 | 1.00 |
| 5.65 | 1.48 | 0.79 | 0.68 | 1.21 | 0.82 | 0.54 | 5.22 | 0 | 0 | 0 | 0.33 | 1.93 | 1.22 | 1.25 | 0.13 | 1.61 | 1.18 | 0.58 | 2.21 | 0.27 | 0.97 |

At 650 K:

| r (Å) | O–O | O–Mn | O–Sr | O–Mo | O–Eu | O–Pb | Mn–Mn | Mn–Sr | Mn–Mo | Mn–Eu | Mn–Pb | Sr–Sr | Sr–Mo | Sr–Eu | Sr–Pb | Mo–Mo | Mo–Eu | Mo–Pb | Eu–Eu | Eu–Pb | Pb–Pb |
| --- | --- | --- | --- | --- | --- | --- | --- | --- | --- | --- | --- | --- | --- | --- | --- | --- | --- | --- | --- | --- | --- |
| 1.75 | 0 | 0.02 | 0 | 0.11 | 0 | 0 | 0 | 0 | 0 | 0 | 0 | 0 | 0 | 0 | 0 | 0 | 0 | 0 | 0 | 0 | 0 |
| 1.85 | 0 | 0.02 | 0 | 2.61 | 0 | 0 | 0 | 0 | 0 | 0 | 0 | 0 | 0 | 0 | 0 | 0 | 0 | 0 | 0 | 0 | 0 |
| 1.95 | 0 | 0.65 | 0 | 8.20 | 0 | 0 | 0 | 0 | 0 | 0 | 0 | 0 | 0 | 0 | 0 | 0 | 0 | 0 | 0 | 0 | 0 |
| 2.05 | 0 | 2.91 | 0 | 7.03 | 0 | 0.01 | 0 | 0 | 0 | 0 | 0 | 0 | 0 | 0 | 0 | 0 | 0 | 0 | 0 | 0 | 0 |
| 2.15 | 0 | 3.43 | 0.01 | 3.85 | 0.02 | 0.23 | 0 | 0 | 0 | 0 | 0 | 0 | 0 | 0 | 0 | 0 | 0 | 0 | 0 | 0 | 0 |
| 2.25 | 0 | 3.09 | 0.04 | 1.85 | 0.14 | 0.89 | 0 | 0 | 0 | 0 | 0 | 0 | 0 | 0 | 0 | 0.03 | 0 | 0 | 0 | 0 | 0 |
| 2.35 | 0.01 | 2.20 | 0.63 | 0.55 | 0.88 | 1.84 | 0 | 0 | 0 | 0 | 0 | 0 | 0 | 0 | 0 | 1.40 | 0 | 0 | 0 | 0 | 0 |
| 2.45 | 0.07 | 1.59 | 2.05 | 0.08 | 2.36 | 2.32 | 0 | 0 | 0 | 0 | 0 | 0 | 0 | 0 | 0 | 4.32 | 0 | 0 | 0 | 0 | 0 |
| 2.55 | 0.52 | 1.13 | 4.08 | 0.01 | 3.87 | 2.65 | 0 | 0 | 0 | 0 | 0 | 0 | 0 | 0 | 0 | 2.21 | 0 | 0 | 0 | 0 | 0 |
| 2.65 | 1.97 | 1.21 | 4.51 | 0 | 4.48 | 2.97 | 0 | 0 | 0.05 | 0 | 0 | 0 | 0 | 0 | 0 | 0.27 | 0 | 0 | 0 | 0 | 0 |
| 2.75 | 4.02 | 1.18 | 3.91 | 0 | 3.82 | 2.98 | 0 | 0 | 0.26 | 0 | 0 | 0 | 0 | 0 | 0 | 0.03 | 0 | 0 | 0 | 0 | 0 |
| 2.85 | 4.63 | 1.42 | 2.78 | 0 | 2.83 | 2.72 | 0 | 0 | 1.17 | 0 | 0 | 0 | 0 | 0 | 0 | 0 | 0 | 0 | 0 | 0 | 0.01 |
| 2.95 | 3.27 | 1.25 | 2.14 | 0.01 | 1.97 | 2.34 | 0 | 0 | 2.48 | 0.11 | 0 | 0 | 0 | 0 | 0.02 | 0 | 0 | 0.01 | 0 | 0.03 | 0.09 |
| 3.05 | 1.72 | 1.32 | 1.43 | 0.12 | 1.39 | 1.97 | 0 | 0.11 | 2.49 | 0.64 | 0.06 | 0 | 0.04 | 0 | 0.49 | 0 | 0.03 | 0.26 | 0 | 0.23 | 0.45 |
| 3.15 | 0.86 | 1.31 | 1.06 | 0.50 | 1.00 | 1.45 | 0 | 1.31 | 3.05 | 1.00 | 0.14 | 0 | 0.37 | 0 | 1.79 | 0 | 0.29 | 1.25 | 0 | 0.72 | 0.93 |
| 3.25 | 0.41 | 1.01 | 0.69 | 0.98 | 0.67 | 0.92 | 0 | 3.12 | 2.66 | 3.43 | 0.22 | 0 | 2.23 | 0 | 2.56 | 0 | 1.70 | 3.29 | 0 | 1.27 | 1.37 |
| 3.35 | 0.25 | 0.91 | 0.44 | 0.89 | 0.45 | 0.48 | 0 | 5.09 | 2.86 | 5.28 | 0.46 | 0 | 5.07 | 0 | 2.11 | 0 | 4.42 | 5.08 | 0 | 1.12 | 1.24 |
| 3.45 | 0.24 | 0.66 | 0.21 | 0.43 | 0.25 | 0.21 | 0 | 8.39 | 2.61 | 7.86 | 0.72 | 0 | 6.50 | 0 | 1.36 | 0 | 6.89 | 5.49 | 0 | 0.93 | 1.12 |
| 3.55 | 0.22 | 0.44 | 0.06 | 0.13 | 0.16 | 0.09 | 0 | 7.81 | 2.96 | 5.91 | 0.75 | 0 | 5.96 | 0 | 1.65 | 0.02 | 6.11 | 4.54 | 0 | 1.59 | 1.52 |
| 3.65 | 0.25 | 0.33 | 0.03 | 0.03 | 0.16 | 0.04 | 0 | 6.60 | 2.05 | 5.60 | 0.99 | 0 | 3.33 | 0 | 2.33 | 0.25 | 3.79 | 2.92 | 0 | 3.34 | 2.27 |
| 3.75 | 0.37 | 0.20 | 0.05 | 0.05 | 0.12 | 0.05 | 0 | 5.96 | 1.61 | 4.66 | 0.96 | 0 | 1.13 | 0 | 3.46 | 1.70 | 1.22 | 1.59 | 0 | 4.31 | 2.60 |
| 3.85 | 0.60 | 0.14 | 0.14 | 0.13 | 0.21 | 0.10 | 0 | 3.28 | 0.86 | 3.87 | 0.89 | 0 | 0.27 | 0 | 3.36 | 2.97 | 0.24 | 0.61 | 0 | 4.30 | 2.32 |
| 3.95 | 0.69 | 0.22 | 0.20 | 0.37 | 0.22 | 0.19 | 0 | 2.46 | 0.74 | 2.71 | 0.44 | 0 | 0.04 | 0 | 2.76 | 1.60 | 0.09 | 0.15 | 0 | 3.05 | 1.39 |
| 4.05 | 0.83 | 0.42 | 0.32 | 0.78 | 0.21 | 0.28 | 0 | 1.16 | 0.50 | 1.78 | 0.30 | 0 | 0.07 | 0 | 1.84 | 0.45 | 0.13 | 0.08 | 0 | 1.92 | 0.78 |
| 4.15 | 0.92 | 0.81 | 0.36 | 1.34 | 0.23 | 0.34 | 0 | 0.76 | 0.50 | 1.29 | 0.13 | 0 | 0.30 | 0 | 1.04 | 0.86 | 0.53 | 0.24 | 0 | 0.95 | 0.42 |
| 4.25 | 0.82 | 1.10 | 0.36 | 1.93 | 0.27 | 0.43 | 0 | 0.22 | 0.40 | 0.84 | 0.16 | 0 | 0.97 | 0 | 0.52 | 1.71 | 1.53 | 0.60 | 0 | 0.54 | 0.14 |
| 4.35 | 0.74 | 1.41 | 0.37 | 2.34 | 0.35 | 0.66 | 0 | 0.11 | 0.44 | 0.21 | 0.14 | 0.11 | 2.10 | 0 | 0.26 | 1.84 | 2.24 | 1.18 | 0.21 | 0.23 | 0.04 |
| 4.45 | 0.79 | 1.34 | 0.71 | 2.60 | 0.55 | 1.05 | 0 | 0.15 | 0.70 | 0.20 | 0.19 | 0.05 | 2.60 | 0 | 0.14 | 1.79 | 2.63 | 1.87 | 0.30 | 0.23 | 0.03 |
| 4.55 | 1.00 | 1.41 | 1.23 | 2.56 | 1.10 | 1.38 | 0 | 0 | 0.86 | 0.24 | 0.28 | 0.44 | 2.03 | 0 | 0.18 | 2.02 | 1.90 | 2.25 | 0.83 | 0.25 | 0.03 |
| 4.65 | 1.32 | 1.36 | 1.80 | 2.17 | 1.73 | 1.55 | 0 | 0.09 | 1.37 | 0.09 | 0.29 | 0.93 | 1.31 | 0 | 0.29 | 1.37 | 0.86 | 1.81 | 1.96 | 0.39 | 0.05 |
| 4.75 | 1.64 | 1.24 | 2.25 | 1.44 | 2.38 | 1.72 | 0 | 0 | 1.34 | 0.05 | 0.51 | 1.34 | 0.55 | 0.04 | 0.47 | 0.44 | 0.32 | 1.12 | 2.10 | 0.50 | 0.19 |
| 4.85 | 1.77 | 1.22 | 2.37 | 0.75 | 2.46 | 1.79 | 0 | 0 | 1.41 | 0.04 | 0.78 | 2.10 | 0.14 | 0.04 | 0.63 | 0.05 | 0.09 | 0.47 | 2.69 | 0.57 | 0.31 |
| 4.95 | 1.54 | 1.33 | 2.17 | 0.29 | 2.37 | 1.91 | 0.33 | 0 | 1.15 | 0 | 1.25 | 1.77 | 0.02 | 0.18 | 0.88 | 0 | 0.01 | 0.14 | 2.35 | 0.69 | 0.61 |
| 5.05 | 1.16 | 1.24 | 1.87 | 0.09 | 1.86 | 1.92 | 0.94 | 0 | 1.01 | 0 | 1.78 | 2.49 | 0 | 0.51 | 0.99 | 0 | 0 | 0.02 | 1.35 | 0.67 | 1.00 |
| 5.15 | 0.86 | 1.17 | 1.51 | 0.03 | 1.53 | 1.74 | 0.45 | 0 | 1.22 | 0 | 2.55 | 1.56 | 0 | 1.58 | 1.28 | 0 | 0 | 0.02 | 0.57 | 0.85 | 1.39 |
| 5.25 | 0.74 | 1.08 | 0.99 | 0.02 | 1.05 | 1.34 | 1.17 | 0 | 0.99 | 0 | 2.42 | 0.99 | 0.01 | 2.79 | 1.24 | 0 | 0.01 | 0.12 | 0.37 | 1.13 | 1.77 |
| 5.35 | 0.78 | 1.03 | 0.73 | 0.07 | 0.73 | 0.94 | 1.41 | 0 | 0.76 | 0 | 2.54 | 0.39 | 0.06 | 3.71 | 1.17 | 0 | 0.06 | 0.38 | 0.21 | 1.12 | 1.81 |
| 5.45 | 0.92 | 1.07 | 0.64 | 0.21 | 0.68 | 0.67 | 2.44 | 0 | 0.37 | 0 | 1.97 | 0.54 | 0.35 | 4.09 | 0.94 | 0.04 | 0.19 | 0.78 | 0.20 | 1.16 | 1.55 |
| 5.55 | 1.16 | 0.94 | 0.68 | 0.52 | 0.71 | 0.57 | 2.74 | 0 | 0.22 | 0 | 1.70 | 1.30 | 0.83 | 3.70 | 0.70 | 0.35 | 0.60 | 0.87 | 0.82 | 0.88 | 1.31 |
| 5.65 | 1.25 | 0.96 | 0.78 | 1.05 | 0.73 | 0.61 | 3.27 | 0 | 0.15 | 0.03 | 1.19 | 2.14 | 0.87 | 2.21 | 0.37 | 1.48 | 0.82 | 0.58 | 2.23 | 0.55 | 1.30 |

At 1000 K:

| r (Å) | O–O | O–Mn | O–Sr | O–Mo | O–Eu | O–Pb | Mn–Mn | Mn–Sr | Mn–Mo | Mn–Eu | Mn–Pb | Sr–Sr | Sr–Mo | Sr–Eu | Sr–Pb | Mo–Mo | Mo–Eu | Mo–Pb | Eu–Eu | Eu–Pb | Pb–Pb |
| --- | --- | --- | --- | --- | --- | --- | --- | --- | --- | --- | --- | --- | --- | --- | --- | --- | --- | --- | --- | --- | --- |
| 1.75 | 0 | 0 | 0 | 0.27 | 0 | 0 | 0 | 0 | 0 | 0 | 0 | 0 | 0 | 0 | 0 | 0 | 0 | 0 | 0 | 0 | 0 |
| 1.85 | 0 | 0.13 | 0 | 3.04 | 0 | 0 | 0 | 0 | 0 | 0 | 0 | 0 | 0 | 0 | 0 | 0 | 0 | 0 | 0 | 0 | 0 |
| 1.95 | 0 | 1.13 | 0 | 7.53 | 0 | 0 | 0 | 0 | 0 | 0 | 0 | 0 | 0 | 0 | 0 | 0 | 0 | 0 | 0 | 0 | 0 |
| 2.05 | 0 | 2.66 | 0 | 6.68 | 0.01 | 0.05 | 0 | 0 | 0 | 0 | 0 | 0 | 0 | 0 | 0 | 0 | 0 | 0 | 0 | 0 | 0 |
| 2.15 | 0 | 3.22 | 0 | 3.96 | 0.07 | 0.33 | 0 | 0 | 0 | 0 | 0 | 0 | 0 | 0 | 0 | 0 | 0 | 0 | 0 | 0 | 0 |
| 2.25 | 0 | 2.87 | 0.18 | 1.94 | 0.41 | 1.03 | 0 | 0 | 0 | 0 | 0 | 0 | 0 | 0 | 0 | 0.07 | 0 | 0 | 0 | 0 | 0 |
| 2.35 | 0.03 | 2.08 | 0.80 | 0.73 | 1.19 | 1.82 | 0 | 0 | 0 | 0 | 0 | 0 | 0 | 0 | 0 | 1.35 | 0 | 0 | 0 | 0 | 0 |
| 2.45 | 0.22 | 1.58 | 2.15 | 0.25 | 2.53 | 2.24 | 0 | 0 | 0 | 0 | 0 | 0 | 0 | 0 | 0 | 3.53 | 0 | 0 | 0 | 0 | 0 |
| 2.55 | 0.86 | 1.34 | 3.31 | 0.06 | 3.60 | 2.62 | 0 | 0 | 0.03 | 0 | 0 | 0 | 0 | 0 | 0 | 2.63 | 0 | 0 | 0 | 0 | 0 |
| 2.65 | 2.14 | 1.25 | 4.06 | 0.02 | 3.81 | 2.70 | 0 | 0 | 0.12 | 0 | 0 | 0 | 0 | 0 | 0 | 0.62 | 0 | 0 | 0 | 0 | 0 |
| 2.75 | 3.54 | 1.12 | 3.87 | 0 | 3.54 | 2.77 | 0 | 0 | 0.56 | 0 | 0 | 0 | 0 | 0 | 0 | 0.07 | 0 | 0 | 0 | 0 | 0 |
| 2.85 | 3.87 | 1.14 | 3.08 | 0 | 2.71 | 2.60 | 0 | 0 | 1.28 | 0.25 | 0.04 | 0 | 0 | 0 | 0.02 | 0.01 | 0 | 0 | 0 | 0 | 0.04 |
| 2.95 | 3.09 | 1.37 | 2.51 | 0.03 | 2.09 | 2.36 | 0 | 0.35 | 2.24 | 0 | 0 | 0 | 0.01 | 0 | 0.17 | 0 | 0.01 | 0.09 | 0 | 0.08 | 0.17 |
| 3.05 | 2.01 | 1.33 | 1.55 | 0.17 | 1.62 | 1.99 | 0 | 0.11 | 2.54 | 0.76 | 0.19 | 0 | 0.12 | 0 | 0.82 | 0 | 0.18 | 0.49 | 0 | 0.31 | 0.52 |
| 3.15 | 1.10 | 1.13 | 1.11 | 0.45 | 1.09 | 1.47 | 0 | 1.94 | 2.79 | 1.96 | 0.12 | 0 | 0.66 | 0 | 1.61 | 0 | 0.69 | 1.66 | 0 | 0.66 | 0.86 |
| 3.25 | 0.54 | 1.20 | 0.70 | 0.81 | 0.73 | 1.01 | 0 | 2.30 | 2.95 | 5.02 | 0.28 | 0 | 2.21 | 0 | 1.89 | 0 | 2.05 | 3.14 | 0 | 1.23 | 1.25 |
| 3.35 | 0.29 | 0.93 | 0.48 | 0.80 | 0.50 | 0.61 | 0 | 3.83 | 2.67 | 4.91 | 0.39 | 0 | 4.43 | 0 | 1.98 | 0 | 4.16 | 4.42 | 0 | 1.09 | 1.26 |
| 3.45 | 0.24 | 0.75 | 0.22 | 0.52 | 0.31 | 0.35 | 0 | 6.33 | 2.16 | 6.57 | 0.59 | 0 | 5.82 | 0 | 1.75 | 0 | 5.85 | 4.73 | 0 | 1.43 | 1.27 |
| 3.55 | 0.23 | 0.45 | 0.11 | 0.23 | 0.21 | 0.19 | 0 | 7.53 | 2.17 | 5.67 | 0.76 | 0 | 5.16 | 0 | 2.07 | 0.03 | 5.14 | 4.15 | 0 | 2.15 | 1.59 |
| 3.65 | 0.28 | 0.39 | 0.08 | 0.09 | 0.14 | 0.08 | 0 | 6.43 | 1.93 | 5.05 | 0.70 | 0 | 3.84 | 0 | 2.58 | 0.28 | 3.54 | 3.07 | 0 | 3.05 | 2.12 |
| 3.75 | 0.42 | 0.24 | 0.09 | 0.06 | 0.14 | 0.08 | 0 | 5.08 | 1.72 | 3.86 | 0.83 | 0 | 1.72 | 0 | 2.88 | 1.49 | 2.04 | 1.93 | 0 | 3.57 | 2.18 |
| 3.85 | 0.63 | 0.24 | 0.13 | 0.15 | 0.18 | 0.09 | 0 | 4.07 | 1.27 | 3.31 | 0.55 | 0 | 0.74 | 0 | 2.68 | 2.43 | 0.85 | 1.05 | 0 | 3.76 | 1.84 |
| 3.95 | 0.77 | 0.33 | 0.24 | 0.29 | 0.21 | 0.17 | 0 | 2.95 | 0.88 | 2.61 | 0.51 | 0 | 0.26 | 0 | 2.67 | 1.89 | 0.34 | 0.45 | 0 | 2.91 | 1.47 |
| 4.05 | 0.81 | 0.50 | 0.27 | 0.66 | 0.25 | 0.23 | 0 | 2.31 | 0.77 | 1.87 | 0.37 | 0 | 0.18 | 0 | 1.84 | 0.93 | 0.36 | 0.28 | 0 | 2.08 | 1.06 |
| 4.15 | 0.86 | 0.88 | 0.32 | 1.16 | 0.29 | 0.36 | 0 | 1.31 | 0.64 | 1.30 | 0.36 | 0 | 0.45 | 0 | 1.27 | 0.94 | 0.67 | 0.32 | 0.12 | 1.21 | 0.51 |
| 4.25 | 0.77 | 1.00 | 0.36 | 1.88 | 0.32 | 0.47 | 0 | 0.57 | 0.75 | 1.08 | 0.47 | 0.06 | 1.08 | 0 | 0.78 | 1.43 | 1.25 | 0.70 | 0 | 0.65 | 0.40 |
| 4.35 | 0.70 | 1.28 | 0.45 | 2.39 | 0.41 | 0.72 | 0.21 | 0.43 | 0.67 | 0.97 | 0.23 | 0.11 | 1.92 | 0 | 0.41 | 1.63 | 1.84 | 1.16 | 0.48 | 0.42 | 0.21 |
| 4.45 | 0.74 | 1.31 | 0.67 | 2.61 | 0.68 | 0.99 | 0 | 0.10 | 0.78 | 0.41 | 0.22 | 0.31 | 2.32 | 0 | 0.32 | 1.71 | 2.16 | 1.53 | 0.88 | 0.35 | 0.07 |
| 4.55 | 0.93 | 1.30 | 1.07 | 2.56 | 1.03 | 1.29 | 0 | 0.15 | 0.87 | 0.20 | 0.38 | 0.69 | 1.76 | 0 | 0.23 | 1.87 | 1.91 | 1.77 | 1.03 | 0.30 | 0.08 |
| 4.65 | 1.28 | 1.28 | 1.67 | 2.18 | 1.57 | 1.53 | 0 | 0.09 | 0.94 | 0.05 | 0.49 | 1.27 | 1.33 | 0.05 | 0.37 | 1.51 | 1.14 | 1.68 | 1.04 | 0.40 | 0.14 |
| 4.75 | 1.59 | 1.26 | 2.08 | 1.49 | 2.17 | 1.69 | 0 | 0.09 | 1.05 | 0.27 | 0.97 | 1.18 | 0.74 | 0.02 | 0.43 | 0.72 | 0.69 | 1.21 | 1.45 | 0.45 | 0.23 |
| 4.85 | 1.73 | 1.21 | 2.24 | 0.86 | 2.33 | 1.82 | 0.35 | 0 | 1.27 | 0.09 | 0.92 | 2.22 | 0.33 | 0.15 | 0.51 | 0.21 | 0.24 | 0.78 | 2.39 | 0.52 | 0.47 |
| 4.95 | 1.62 | 1.21 | 2.22 | 0.42 | 2.18 | 1.79 | 0.33 | 0 | 1.12 | 0.04 | 1.40 | 2.08 | 0.10 | 0.31 | 0.81 | 0.03 | 0.07 | 0.36 | 1.53 | 0.65 | 0.70 |
| 5.05 | 1.33 | 1.27 | 2.02 | 0.17 | 2.00 | 1.78 | 0.48 | 0 | 1.20 | 0 | 1.49 | 1.32 | 0.02 | 0.84 | 0.95 | 0 | 0.03 | 0.13 | 1.36 | 0.79 | 0.94 |
| 5.15 | 1.03 | 1.18 | 1.58 | 0.07 | 1.52 | 1.62 | 0.77 | 0 | 1.17 | 0.04 | 1.69 | 1.58 | 0.01 | 1.43 | 1.02 | 0 | 0.02 | 0.06 | 1.04 | 0.84 | 1.17 |
| 5.25 | 0.83 | 1.14 | 1.08 | 0.03 | 1.18 | 1.35 | 1.78 | 0 | 0.96 | 0 | 2.19 | 1.04 | 0.01 | 2.29 | 1.15 | 0 | 0.02 | 0.17 | 0.78 | 0.94 | 1.54 |
| 5.35 | 0.79 | 1.14 | 0.85 | 0.08 | 0.92 | 1.08 | 3.28 | 0 | 0.71 | 0 | 2.02 | 0.71 | 0.09 | 3.01 | 1.00 | 0.01 | 0.09 | 0.40 | 0.71 | 1.03 | 1.55 |
| 5.45 | 0.89 | 1.03 | 0.67 | 0.19 | 0.74 | 0.82 | 1.65 | 0 | 0.49 | 0 | 1.74 | 0.62 | 0.35 | 3.08 | 1.00 | 0.08 | 0.22 | 0.61 | 1.03 | 0.97 | 1.47 |
| 5.55 | 1.00 | 0.97 | 0.73 | 0.44 | 0.68 | 0.69 | 1.58 | 0 | 0.36 | 0 | 1.54 | 1.29 | 0.55 | 3.25 | 0.73 | 0.43 | 0.54 | 0.71 | 1.59 | 0.89 | 1.42 |
| 5.65 | 1.06 | 1.02 | 0.75 | 0.88 | 0.78 | 0.68 | 2.94 | 0 | 0.32 | 0.03 | 1.34 | 2.43 | 0.76 | 2.74 | 0.54 | 1.27 | 0.72 | 0.60 | 1.56 | 0.60 | 1.25 |
| 5.75 | 1.05 | 0.90 | 0.79 | 1.44 | 0.70 | 0.74 | 2.84 | 0 | 0.27 | 0 | 1.05 | 2.59 | 0.67 | 1.75 | 0.37 | 2.26 | 0.69 | 0.39 | 2.60 | 0.46 | 1.26 |

At 1325 K:

| r (Å) | O–O | O–Mn | O–Sr | O–Mo | O–Eu | O–Pb | Mn–Mn | Mn–Sr | Mn–Mo | Mn–Eu | Mn–Pb | Sr–Sr | Sr–Mo | Sr–Eu | Sr–Pb | Mo–Mo | Mo–Eu | Mo–Pb | Eu–Eu | Eu–Pb | Pb–Pb |
| --- | --- | --- | --- | --- | --- | --- | --- | --- | --- | --- | --- | --- | --- | --- | --- | --- | --- | --- | --- | --- | --- |
| 1.65 | 0 | 0 | 0 | 0.01 | 0 | 0 | 0 | 0 | 0 | 0 | 0 | 0 | 0 | 0 | 0 | 0 | 0 | 0 | 0 | 0 | 0 |
| 1.75 | 0 | 0.02 | 0 | 0.53 | 0 | 0 | 0 | 0 | 0 | 0 | 0 | 0 | 0 | 0 | 0 | 0 | 0 | 0 | 0 | 0 | 0 |
| 1.85 | 0 | 0.45 | 0 | 3.24 | 0 | 0 | 0 | 0 | 0 | 0 | 0 | 0 | 0 | 0 | 0 | 0 | 0 | 0 | 0 | 0 | 0 |
| 1.95 | 0 | 1.41 | 0 | 6.85 | 0.01 | 0.01 | 0 | 0 | 0 | 0 | 0 | 0 | 0 | 0 | 0 | 0 | 0 | 0 | 0 | 0 | 0 |
| 2.05 | 0 | 2.46 | 0 | 6.59 | 0.01 | 0.08 | 0 | 0 | 0 | 0 | 0 | 0 | 0 | 0 | 0 | 0 | 0 | 0 | 0 | 0 | 0 |
| 2.15 | 0 | 2.90 | 0.02 | 4.03 | 0.12 | 0.43 | 0 | 0 | 0 | 0 | 0 | 0 | 0 | 0 | 0 | 0 | 0 | 0 | 0 | 0 | 0 |
| 2.25 | 0.01 | 2.52 | 0.32 | 2.03 | 0.52 | 1.14 | 0 | 0 | 0 | 0 | 0 | 0 | 0 | 0 | 0 | 0.13 | 0 | 0 | 0 | 0 | 0 |
| 2.35 | 0.07 | 2.00 | 1.08 | 0.89 | 1.41 | 1.76 | 0 | 0 | 0 | 0 | 0 | 0 | 0 | 0 | 0 | 1.35 | 0 | 0 | 0 | 0 | 0 |
| 2.45 | 0.35 | 1.75 | 2.08 | 0.37 | 2.44 | 2.15 | 0 | 0 | 0 | 0 | 0 | 0 | 0 | 0 | 0 | 2.90 | 0 | 0 | 0 | 0 | 0 |
| 2.55 | 1.04 | 1.51 | 3.26 | 0.12 | 3.17 | 2.44 | 0 | 0 | 0 | 0 | 0 | 0 | 0 | 0 | 0 | 2.60 | 0 | 0 | 0 | 0 | 0 |
| 2.65 | 2.13 | 1.23 | 3.61 | 0.04 | 3.62 | 2.65 | 0 | 0 | 0.17 | 0 | 0 | 0 | 0 | 0 | 0 | 1.01 | 0 | 0 | 0 | 0 | 0 |
| 2.75 | 3.17 | 1.13 | 3.42 | 0.02 | 3.33 | 2.59 | 0 | 0 | 0.73 | 0.13 | 0.04 | 0 | 0 | 0 | 0 | 0.25 | 0 | 0 | 0 | 0 | 0.01 |
| 2.85 | 3.50 | 1.19 | 2.93 | 0.01 | 2.73 | 2.53 | 0 | 0 | 1.49 | 0.38 | 0.07 | 0 | 0.01 | 0 | 0.05 | 0.03 | 0 | 0.01 | 0 | 0 | 0.06 |
| 2.95 | 3.02 | 1.12 | 2.62 | 0.06 | 2.32 | 2.31 | 0 | 0.23 | 2.73 | 0.59 | 0.17 | 0 | 0.03 | 0 | 0.19 | 0.02 | 0.01 | 0.17 | 0 | 0.13 | 0.13 |
| 3.05 | 2.09 | 1.13 | 1.74 | 0.19 | 1.84 | 1.95 | 0 | 1.22 | 2.58 | 1.00 | 0.10 | 0 | 0.27 | 0 | 0.51 | 0 | 0.22 | 0.70 | 0 | 0.30 | 0.37 |
| 3.15 | 1.28 | 1.10 | 1.25 | 0.44 | 1.19 | 1.56 | 0 | 1.67 | 2.81 | 2.40 | 0.27 | 0 | 1.06 | 0 | 1.12 | 0 | 0.90 | 1.81 | 0 | 0.67 | 0.89 |
| 3.25 | 0.66 | 1.13 | 0.87 | 0.65 | 0.73 | 1.10 | 0 | 3.14 | 2.29 | 3.43 | 0.28 | 0 | 2.33 | 0 | 2.13 | 0 | 2.25 | 3.09 | 0 | 1.00 | 1.15 |
| 3.35 | 0.34 | 0.81 | 0.55 | 0.73 | 0.51 | 0.75 | 0 | 3.68 | 2.35 | 4.70 | 0.53 | 0 | 4.12 | 0 | 1.89 | 0 | 4.09 | 3.99 | 0 | 1.52 | 1.49 |
| 3.45 | 0.24 | 0.85 | 0.31 | 0.56 | 0.38 | 0.45 | 0 | 5.15 | 2.05 | 5.49 | 0.70 | 0 | 5.02 | 0 | 2.31 | 0 | 4.66 | 4.28 | 0 | 1.60 | 1.25 |
| 3.55 | 0.24 | 0.67 | 0.14 | 0.30 | 0.20 | 0.25 | 0 | 4.95 | 1.83 | 6.48 | 0.56 | 0 | 4.35 | 0 | 2.31 | 0.05 | 4.67 | 3.85 | 0 | 2.30 | 1.59 |
| 3.65 | 0.30 | 0.48 | 0.12 | 0.15 | 0.19 | 0.15 | 0 | 6.94 | 1.81 | 4.44 | 0.65 | 0 | 3.64 | 0 | 2.54 | 0.40 | 3.40 | 2.99 | 0 | 2.74 | 1.81 |
| 3.75 | 0.45 | 0.41 | 0.11 | 0.10 | 0.14 | 0.11 | 0 | 4.79 | 1.60 | 4.13 | 0.76 | 0 | 2.13 | 0 | 2.63 | 1.25 | 2.51 | 2.09 | 0 | 3.29 | 1.73 |
| 3.85 | 0.65 | 0.37 | 0.15 | 0.13 | 0.18 | 0.11 | 0 | 3.44 | 1.41 | 2.81 | 0.42 | 0 | 1.34 | 0 | 2.50 | 2.11 | 1.44 | 1.33 | 0 | 2.92 | 1.84 |
| 3.95 | 0.78 | 0.45 | 0.18 | 0.26 | 0.24 | 0.14 | 0 | 3.20 | 1.07 | 2.26 | 0.55 | 0 | 0.66 | 0 | 2.24 | 1.97 | 0.62 | 0.80 | 0 | 2.95 | 1.55 |
| 4.05 | 0.83 | 0.51 | 0.24 | 0.55 | 0.24 | 0.22 | 0 | 3.10 | 0.97 | 2.53 | 0.45 | 0 | 0.48 | 0 | 1.68 | 1.24 | 0.69 | 0.50 | 0 | 2.05 | 1.23 |
| 4.15 | 0.83 | 0.89 | 0.31 | 1.07 | 0.28 | 0.33 | 0 | 1.45 | 0.83 | 1.26 | 0.43 | 0.06 | 0.69 | 0 | 1.63 | 1.00 | 0.75 | 0.53 | 0.12 | 1.53 | 0.69 |
| 4.25 | 0.73 | 0.99 | 0.37 | 1.78 | 0.36 | 0.48 | 0 | 1.32 | 0.89 | 1.37 | 0.39 | 0.11 | 1.06 | 0 | 0.96 | 1.30 | 1.38 | 0.70 | 0.40 | 0.87 | 0.52 |
| 4.35 | 0.67 | 1.21 | 0.51 | 2.30 | 0.44 | 0.70 | 0 | 0.55 | 0.75 | 0.88 | 0.33 | 0.33 | 1.50 | 0 | 0.63 | 1.46 | 1.70 | 0.99 | 0.27 | 0.67 | 0.26 |
| 4.45 | 0.69 | 1.35 | 0.73 | 2.64 | 0.68 | 1.01 | 0.21 | 0.42 | 0.95 | 0.21 | 0.46 | 0.26 | 1.79 | 0 | 0.49 | 1.69 | 1.71 | 1.35 | 0.68 | 0.49 | 0.20 |
| 4.55 | 0.89 | 1.26 | 1.07 | 2.55 | 1.01 | 1.24 | 0 | 0.45 | 0.76 | 0.40 | 0.62 | 0.70 | 1.70 | 0.02 | 0.34 | 1.74 | 1.65 | 1.46 | 1.20 | 0.40 | 0.16 |
| 4.65 | 1.19 | 1.26 | 1.55 | 2.17 | 1.49 | 1.51 | 0.38 | 0.24 | 0.71 | 0.34 | 0.85 | 0.86 | 1.33 | 0.10 | 0.31 | 1.48 | 1.20 | 1.50 | 1.15 | 0.34 | 0.25 |
| 4.75 | 1.49 | 1.25 | 1.87 | 1.58 | 1.92 | 1.65 | 0.19 | 0.05 | 0.92 | 0.46 | 1.03 | 1.51 | 0.95 | 0.12 | 0.41 | 0.95 | 0.82 | 1.30 | 1.88 | 0.36 | 0.33 |
| 4.85 | 1.69 | 1.25 | 2.13 | 1.00 | 2.08 | 1.72 | 0.88 | 0 | 1.06 | 0.26 | 1.16 | 1.63 | 0.60 | 0.20 | 0.53 | 0.41 | 0.42 | 0.93 | 1.71 | 0.47 | 0.44 |
| 4.95 | 1.68 | 1.14 | 2.05 | 0.53 | 2.21 | 1.77 | 0.34 | 0 | 1.12 | 0.04 | 1.05 | 1.52 | 0.18 | 0.57 | 0.63 | 0.13 | 0.23 | 0.54 | 1.74 | 0.60 | 0.73 |
| 5.05 | 1.48 | 1.12 | 2.00 | 0.27 | 2.00 | 1.67 | 1.30 | 0 | 1.10 | 0.08 | 1.37 | 1.71 | 0.10 | 0.95 | 0.88 | 0.02 | 0.07 | 0.29 | 1.30 | 0.67 | 0.91 |
| 5.15 | 1.20 | 1.16 | 1.66 | 0.11 | 1.70 | 1.56 | 0.94 | 0 | 1.20 | 0.04 | 1.33 | 1.64 | 0.04 | 1.70 | 1.00 | 0.01 | 0.02 | 0.17 | 1.13 | 0.79 | 1.17 |
| 5.25 | 0.94 | 1.06 | 1.27 | 0.06 | 1.28 | 1.37 | 1.05 | 0 | 1.00 | 0.04 | 1.59 | 1.28 | 0.05 | 1.99 | 0.85 | 0.01 | 0.03 | 0.22 | 0.86 | 0.84 | 1.48 |
| 5.35 | 0.83 | 1.13 | 0.94 | 0.08 | 0.98 | 1.12 | 1.74 | 0 | 0.86 | 0.04 | 1.51 | 0.94 | 0.11 | 2.28 | 1.08 | 0.02 | 0.09 | 0.38 | 1.09 | 0.97 | 1.32 |
| 5.45 | 0.83 | 1.06 | 0.81 | 0.18 | 0.81 | 0.91 | 1.53 | 0 | 0.74 | 0 | 1.57 | 1.29 | 0.28 | 2.76 | 0.95 | 0.14 | 0.17 | 0.53 | 0.98 | 0.91 | 1.40 |
| 5.55 | 0.88 | 1.04 | 0.70 | 0.38 | 0.75 | 0.79 | 1.49 | 0 | 0.53 | 0.07 | 1.38 | 1.48 | 0.45 | 2.91 | 0.79 | 0.45 | 0.43 | 0.60 | 1.24 | 0.93 | 1.40 |
| 5.65 | 0.96 | 1.03 | 0.74 | 0.79 | 0.76 | 0.72 | 3.25 | 0 | 0.42 | 0 | 1.37 | 1.56 | 0.63 | 2.55 | 0.62 | 1.14 | 0.48 | 0.56 | 2.28 | 0.73 | 1.34 |
| 5.75 | 0.94 | 1.00 | 0.75 | 1.26 | 0.74 | 0.77 | 3.01 | 0 | 0.36 | 0.03 | 1.30 | 2.35 | 0.67 | 2.05 | 0.38 | 1.84 | 0.63 | 0.44 | 2.32 | 0.44 | 1.25 |

At 1675 K:

| r (Å) | O–O | O–Mn | O–Sr | O–Mo | O–Eu | O–Pb | Mn–Mn | Mn–Sr | Mn–Mo | Mn–Eu | Mn–Pb | Sr–Sr | Sr–Mo | Sr–Eu | Sr–Pb | Mo–Mo | Mo–Eu | Mo–Pb | Eu–Eu | Eu–Pb | Pb–Pb |
| --- | --- | --- | --- | --- | --- | --- | --- | --- | --- | --- | --- | --- | --- | --- | --- | --- | --- | --- | --- | --- | --- |
| 1.65 | 0 | 0 | 0 | 0.04 | 0 | 0 | 0 | 0 | 0 | 0 | 0 | 0 | 0 | 0 | 0 | 0 | 0 | 0 | 0 | 0 | 0 |
| 1.75 | 0 | 0.02 | 0 | 0.86 | 0 | 0 | 0 | 0 | 0 | 0 | 0 | 0 | 0 | 0 | 0 | 0 | 0 | 0 | 0 | 0 | 0 |
| 1.85 | 0 | 0.46 | 0 | 3.48 | 0 | 0 | 0 | 0 | 0 | 0 | 0 | 0 | 0 | 0 | 0 | 0 | 0 | 0 | 0 | 0 | 0 |
| 1.95 | 0 | 1.39 | 0 | 6.31 | 0 | 0.01 | 0 | 0 | 0 | 0 | 0 | 0 | 0 | 0 | 0 | 0 | 0 | 0 | 0 | 0 | 0 |
| 2.05 | 0 | 2.61 | 0.01 | 6.02 | 0.06 | 0.16 | 0 | 0 | 0 | 0 | 0 | 0 | 0 | 0 | 0 | 0 | 0 | 0 | 0 | 0 | 0 |
| 2.15 | 0.01 | 2.95 | 0.08 | 3.98 | 0.29 | 0.60 | 0 | 0 | 0 | 0 | 0 | 0 | 0 | 0 | 0 | 0.01 | 0 | 0 | 0 | 0 | 0 |
| 2.25 | 0.02 | 2.40 | 0.42 | 2.21 | 0.78 | 1.20 | 0 | 0 | 0 | 0 | 0 | 0 | 0 | 0 | 0 | 0.19 | 0 | 0 | 0 | 0 | 0 |
| 2.35 | 0.15 | 1.97 | 1.31 | 1.09 | 1.61 | 1.79 | 0 | 0 | 0 | 0 | 0 | 0 | 0 | 0 | 0 | 1.15 | 0 | 0 | 0 | 0 | 0 |
| 2.45 | 0.50 | 1.78 | 2.06 | 0.52 | 2.27 | 2.16 | 0 | 0 | 0 | 0 | 0 | 0 | 0 | 0 | 0 | 2.27 | 0 | 0 | 0 | 0 | 0 |
| 2.55 | 1.21 | 1.46 | 3.00 | 0.23 | 2.96 | 2.36 | 0 | 0 | 0.03 | 0 | 0 | 0 | 0 | 0 | 0 | 2.61 | 0 | 0 | 0 | 0 | 0 |
| 2.65 | 2.13 | 1.32 | 3.39 | 0.10 | 3.26 | 2.45 | 0 | 0 | 0.18 | 0 | 0 | 0 | 0 | 0 | 0 | 1.21 | 0 | 0 | 0 | 0 | 0 |
| 2.75 | 2.86 | 1.20 | 3.31 | 0.04 | 3.10 | 2.50 | 0 | 0 | 0.78 | 0 | 0 | 0 | 0 | 0 | 0 | 0.51 | 0.02 | 0 | 0 | 0.02 | 0.05 |
| 2.85 | 3.02 | 1.35 | 2.70 | 0.03 | 2.74 | 2.31 | 0 | 0.26 | 1.81 | 0.13 | 0.11 | 0 | 0.01 | 0 | 0.04 | 0.17 | 0 | 0.04 | 0 | 0.02 | 0.07 |
| 2.95 | 2.72 | 1.19 | 2.49 | 0.08 | 2.24 | 2.17 | 0 | 0.48 | 1.83 | 0.36 | 0.10 | 0 | 0.05 | 0 | 0.21 | 0.07 | 0.10 | 0.29 | 0 | 0.09 | 0.23 |
| 3.05 | 2.14 | 0.91 | 1.88 | 0.20 | 1.78 | 1.85 | 0 | 0.67 | 2.75 | 0.79 | 0.16 | 0 | 0.35 | 0 | 0.68 | 0.03 | 0.38 | 0.88 | 0 | 0.35 | 0.51 |
| 3.15 | 1.46 | 1.07 | 1.35 | 0.38 | 1.25 | 1.55 | 0 | 0.85 | 2.51 | 2.11 | 0.18 | 0 | 1.09 | 0 | 1.21 | 0.01 | 1.16 | 1.89 | 0 | 0.79 | 0.87 |
| 3.25 | 0.91 | 1.11 | 0.98 | 0.54 | 0.93 | 1.19 | 0 | 3.69 | 2.63 | 4.10 | 0.57 | 0 | 2.36 | 0 | 1.81 | 0 | 2.25 | 2.80 | 0 | 1.06 | 0.99 |
| 3.35 | 0.50 | 0.91 | 0.63 | 0.59 | 0.63 | 0.87 | 0 | 3.76 | 2.55 | 5.07 | 0.43 | 0 | 3.92 | 0 | 2.20 | 0.01 | 3.50 | 3.66 | 0 | 1.08 | 1.19 |
| 3.45 | 0.33 | 0.66 | 0.41 | 0.56 | 0.47 | 0.57 | 0 | 5.21 | 2.36 | 5.74 | 0.50 | 0 | 4.25 | 0 | 2.05 | 0.01 | 4.10 | 3.93 | 0 | 2.16 | 1.41 |
| 3.55 | 0.29 | 0.67 | 0.28 | 0.36 | 0.31 | 0.38 | 0 | 5.43 | 1.88 | 5.17 | 0.55 | 0 | 4.04 | 0 | 2.52 | 0.08 | 4.10 | 3.63 | 0 | 2.16 | 1.53 |
| 3.65 | 0.34 | 0.55 | 0.16 | 0.25 | 0.18 | 0.23 | 0 | 4.60 | 1.68 | 5.29 | 0.88 | 0 | 3.63 | 0 | 2.63 | 0.45 | 3.82 | 3.05 | 0 | 2.70 | 1.77 |
| 3.75 | 0.45 | 0.48 | 0.12 | 0.17 | 0.18 | 0.17 | 0 | 4.12 | 1.39 | 4.12 | 0.38 | 0 | 2.66 | 0 | 2.14 | 1.19 | 2.69 | 2.24 | 0 | 2.91 | 1.72 |
| 3.85 | 0.61 | 0.37 | 0.15 | 0.20 | 0.17 | 0.15 | 0 | 3.55 | 1.35 | 3.41 | 0.47 | 0 | 1.55 | 0 | 2.37 | 1.82 | 1.63 | 1.47 | 0 | 2.88 | 1.56 |
| 3.95 | 0.75 | 0.57 | 0.17 | 0.32 | 0.21 | 0.16 | 0 | 3.18 | 1.20 | 2.44 | 0.48 | 0 | 0.85 | 0 | 2.21 | 1.89 | 1.00 | 1.09 | 0 | 3.00 | 1.49 |
| 4.05 | 0.79 | 0.66 | 0.25 | 0.58 | 0.27 | 0.23 | 0 | 2.96 | 1.20 | 1.99 | 0.33 | 0.06 | 0.73 | 0 | 1.99 | 1.42 | 0.72 | 0.70 | 0 | 1.93 | 1.17 |
| 4.15 | 0.80 | 0.82 | 0.27 | 1.06 | 0.29 | 0.34 | 0 | 2.57 | 0.83 | 1.65 | 0.31 | 0.06 | 0.84 | 0 | 1.38 | 1.19 | 0.89 | 0.61 | 0.18 | 1.54 | 0.82 |
| 4.25 | 0.74 | 1.02 | 0.40 | 1.66 | 0.37 | 0.48 | 0 | 1.69 | 0.79 | 0.53 | 0.55 | 0.35 | 1.14 | 0 | 0.91 | 1.33 | 1.24 | 0.75 | 0.23 | 1.02 | 0.67 |
| 4.35 | 0.73 | 1.14 | 0.52 | 2.15 | 0.49 | 0.74 | 0 | 0.78 | 0.90 | 0.72 | 0.51 | 0.11 | 1.42 | 0 | 0.81 | 1.37 | 1.54 | 0.94 | 0.22 | 0.89 | 0.45 |
| 4.45 | 0.76 | 1.13 | 0.75 | 2.41 | 0.75 | 0.96 | 0.21 | 0.69 | 0.65 | 0.85 | 0.62 | 0.43 | 1.42 | 0 | 0.52 | 1.50 | 1.69 | 1.21 | 0.90 | 0.49 | 0.34 |
| 4.55 | 0.88 | 1.16 | 1.04 | 2.41 | 1.05 | 1.15 | 0.20 | 0.51 | 0.81 | 0.46 | 0.55 | 1.12 | 1.64 | 0 | 0.46 | 1.52 | 1.52 | 1.25 | 1.27 | 0.47 | 0.29 |
| 4.65 | 1.13 | 1.25 | 1.38 | 2.11 | 1.39 | 1.43 | 0.39 | 0.39 | 0.96 | 0.63 | 0.79 | 1.27 | 1.29 | 0.05 | 0.45 | 1.38 | 1.15 | 1.37 | 1.26 | 0.43 | 0.28 |
| 4.75 | 1.35 | 1.27 | 1.82 | 1.64 | 1.79 | 1.59 | 0.19 | 0.28 | 0.94 | 0.33 | 0.72 | 1.07 | 1.02 | 0.21 | 0.53 | 1.13 | 0.85 | 1.24 | 1.59 | 0.38 | 0.34 |
| 4.85 | 1.52 | 1.26 | 1.96 | 1.15 | 2.00 | 1.73 | 0.72 | 0.05 | 0.97 | 0.27 | 1.15 | 1.25 | 0.56 | 0.29 | 0.61 | 0.63 | 0.59 | 0.98 | 1.39 | 0.43 | 0.47 |
| 4.95 | 1.59 | 1.21 | 2.05 | 0.70 | 2.00 | 1.68 | 0.68 | 0 | 0.90 | 0.22 | 1.31 | 1.33 | 0.44 | 0.45 | 0.61 | 0.29 | 0.33 | 0.68 | 1.59 | 0.51 | 0.69 |
| 5.05 | 1.47 | 1.13 | 1.91 | 0.40 | 1.95 | 1.63 | 1.16 | 0 | 1.15 | 0 | 1.18 | 1.52 | 0.22 | 0.85 | 0.69 | 0.09 | 0.18 | 0.44 | 1.73 | 0.66 | 0.92 |
| 5.15 | 1.27 | 1.12 | 1.65 | 0.22 | 1.68 | 1.54 | 1.27 | 0 | 1.19 | 0.12 | 1.52 | 1.23 | 0.07 | 1.21 | 0.82 | 0.03 | 0.13 | 0.30 | 1.27 | 0.75 | 0.98 |
| 5.25 | 1.10 | 1.14 | 1.34 | 0.12 | 1.31 | 1.36 | 2.28 | 0 | 0.84 | 0 | 1.81 | 1.64 | 0.04 | 1.89 | 0.92 | 0.02 | 0.07 | 0.26 | 0.91 | 0.96 | 1.20 |
| 5.35 | 0.95 | 1.07 | 1.15 | 0.13 | 1.06 | 1.17 | 1.91 | 0 | 0.79 | 0.11 | 1.50 | 0.81 | 0.11 | 2.50 | 0.84 | 0.06 | 0.09 | 0.35 | 1.00 | 0.80 | 1.45 |
| 5.45 | 0.90 | 1.03 | 0.88 | 0.21 | 0.94 | 0.96 | 1.28 | 0 | 0.70 | 0 | 1.41 | 1.03 | 0.24 | 2.87 | 0.94 | 0.21 | 0.20 | 0.47 | 0.78 | 0.85 | 1.35 |
| 5.55 | 0.87 | 1.10 | 0.76 | 0.41 | 0.85 | 0.87 | 2.60 | 0 | 0.45 | 0 | 1.41 | 2.05 | 0.42 | 2.71 | 0.82 | 0.51 | 0.34 | 0.57 | 1.37 | 0.85 | 1.36 |
| 5.65 | 0.90 | 1.06 | 0.74 | 0.72 | 0.76 | 0.80 | 2.12 | 0 | 0.61 | 0.03 | 1.26 | 1.97 | 0.51 | 2.47 | 0.73 | 1.05 | 0.48 | 0.54 | 1.91 | 0.73 | 1.35 |
| 5.75 | 0.91 | 1.00 | 0.75 | 1.12 | 0.76 | 0.78 | 2.16 | 0 | 0.49 | 0.09 | 1.22 | 2.29 | 0.55 | 1.85 | 0.57 | 1.52 | 0.60 | 0.46 | 2.20 | 0.52 | 1.32 |

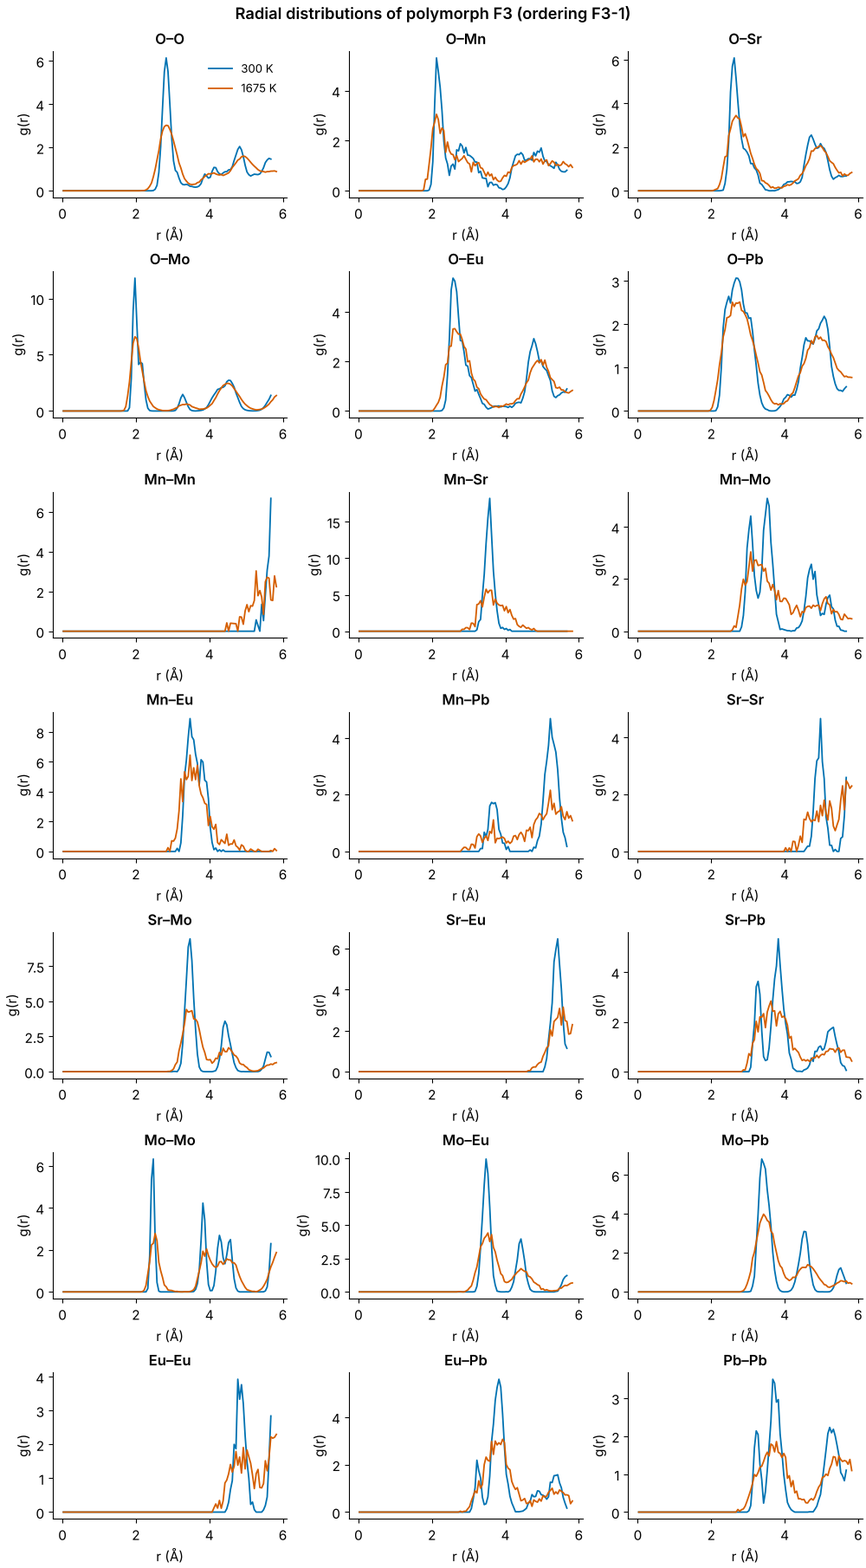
The radial distribution of each pair of elements in polymorph F3 (ordering F3-1), at 300 and 1675 K.

The number of neighbours is the integral of 4πr²ρ g(r) out to the minimum after the first peak, on the finer steps. A peak under 0.8 doesn't count, and a pair is left out unless g(r), smoothed, then falls to under 1 and under 0.6 of the peak within the range gathered.

| T (K) | Pair | Peak (Å) | Height | Minimum (Å) | Of the second round the first | Of the first round the second |
| --- | --- | --- | --- | --- | --- | --- |
| 300 | O–O | 2.83 | 6.1 | 3.65 | 9.21 | 9.21 |
| 650 | O–O | 2.83 | 4.8 | 3.55 | 8.93 | 8.93 |
| 1000 | O–O | 2.83 | 3.9 | 3.55 | 8.80 | 8.80 |
| 1325 | O–O | 2.83 | 3.5 | 3.55 | 8.69 | 8.69 |
| 1675 | O–O | 2.83 | 3.0 | 3.55 | 8.66 | 8.66 |
| 300 | O–Mn | 2.12 | 5.3 | 2.55 | 0.12 | 4.18 |
| 650 | O–Mn | 2.23 | 3.7 | 3.85 | 0.30 | 10.89 |
| 1000 | O–Mn | 2.18 | 3.4 | 3.85 | 0.30 | 10.87 |
| 1325 | O–Mn | 2.08 | 3.1 | 3.85 | 0.30 | 10.85 |
| 1675 | O–Mn | 2.12 | 3.1 | 3.80 | 0.29 | 10.58 |
| 300 | O–Sr | 2.62 | 6.1 | 3.65 | 0.61 | 11.00 |
| 650 | O–Sr | 2.62 | 4.8 | 3.70 | 0.61 | 11.01 |
| 1000 | O–Sr | 2.68 | 4.1 | 3.75 | 0.61 | 11.04 |
| 1325 | O–Sr | 2.68 | 3.7 | 3.70 | 0.61 | 11.01 |
| 1675 | O–Sr | 2.68 | 3.4 | 3.75 | 0.61 | 11.03 |
| 300 | O–Mo | 1.98 | 11.8 | 2.60 | 2.00 | 6.00 |
| 650 | O–Mo | 1.98 | 8.9 | 2.75 | 2.00 | 6.00 |
| 1000 | O–Mo | 1.98 | 8.1 | 2.80 | 2.00 | 6.00 |
| 1325 | O–Mo | 2.02 | 7.3 | 2.80 | 2.00 | 6.00 |
| 1675 | O–Mo | 1.98 | 6.6 | 2.85 | 2.00 | 6.00 |
| 300 | O–Eu | 2.58 | 5.4 | 3.60 | 0.62 | 11.09 |
| 650 | O–Eu | 2.68 | 4.6 | 3.75 | 0.62 | 11.22 |
| 1000 | O–Eu | 2.58 | 3.9 | 3.70 | 0.62 | 11.09 |
| 1325 | O–Eu | 2.62 | 3.8 | 3.80 | 0.62 | 11.17 |
| 1675 | O–Eu | 2.62 | 3.3 | 3.80 | 0.62 | 11.15 |
| 300 | O–Pb | 2.68 | 3.1 | 3.70 | 2.14 | 11.00 |
| 650 | O–Pb | 2.78 | 3.1 | 3.70 | 2.14 | 11.01 |
| 1000 | O–Pb | 2.73 | 2.8 | 3.75 | 2.14 | 11.03 |
| 1325 | O–Pb | 2.83 | 2.7 | 3.85 | 2.16 | 11.12 |
| 1675 | O–Pb | 2.78 | 2.5 | 3.85 | 2.15 | 11.08 |
| 300 | Mn–Sr | 3.58 | 18.2 | 4.30 | 2.00 | 1.00 |
| 650 | Mn–Sr | 3.43 | 9.4 | 4.85 | 2.00 | 1.00 |
| 1000 | Mn–Sr | 3.58 | 7.7 | 4.95 | 2.00 | 1.00 |
| 1325 | Mn–Sr | 3.62 | 8.2 | 4.90 | 2.00 | 1.00 |
| 1675 | Mn–Sr | 3.48 | 5.8 | 5.00 | 2.00 | 1.00 |
| 650 | Mn–Mo | 3.12 | 3.3 | 4.30 | 6.23 | 0.52 |
| 1000 | Mn–Mo | 3.23 | 3.2 | 4.20 | 6.01 | 0.50 |
| 1325 | Mn–Mo | 2.98 | 3.2 | 4.60 | 7.17 | 0.60 |
| 1675 | Mn–Mo | 3.08 | 3.0 | 4.45 | 6.61 | 0.55 |
| 300 | Mn–Eu | 3.48 | 8.9 | 4.55 | 2.00 | 1.00 |
| 650 | Mn–Eu | 3.48 | 8.3 | 5.05 | 2.00 | 1.00 |
| 1000 | Mn–Eu | 3.48 | 8.8 | 5.30 | 2.00 | 1.00 |
| 1325 | Mn–Eu | 3.58 | 7.6 | 5.45 | 1.99 | 1.00 |
| 1675 | Mn–Eu | 3.48 | 6.5 | 5.55 | 2.00 | 1.00 |
| 300 | Mn–Pb | 3.62 | 1.7 | 4.25 | 1.00 | 0.14 |
| 650 | Mn–Pb | 3.83 | 1.0 | 4.20 | 0.95 | 0.14 |
| 1000 | Mn–Pb | 3.58 | 1.1 | 4.45 | 1.03 | 0.15 |
| 300 | Sr–Sr | 4.98 | 4.7 | 5.40 | 1.00 | 1.00 |
| 650 | Sr–Sr | 5.03 | 3.0 | 5.40 | 0.99 | 0.99 |
| 1000 | Sr–Sr | 4.83 | 2.6 | 5.40 | 1.00 | 1.00 |
| 300 | Sr–Mo | 3.48 | 9.4 | 4.00 | 6.00 | 1.00 |
| 650 | Sr–Mo | 3.48 | 6.7 | 4.05 | 6.00 | 1.00 |
| 1000 | Sr–Mo | 3.43 | 5.9 | 4.05 | 6.00 | 1.00 |
| 1325 | Sr–Mo | 3.43 | 5.2 | 4.05 | 6.00 | 1.00 |
| 1675 | Sr–Mo | 3.38 | 4.4 | 4.10 | 6.06 | 1.01 |
| 300 | Sr–Pb | 3.28 | 3.6 | 3.50 | 1.01 | 0.29 |
| 1000 | Sr–Pb | 3.78 | 3.3 | 4.60 | 4.06 | 1.16 |
| 1325 | Sr–Pb | 3.73 | 3.0 | 4.65 | 4.12 | 1.18 |
| 1675 | Sr–Pb | 3.62 | 2.8 | 4.60 | 4.02 | 1.15 |
| 300 | Mo–Mo | 2.48 | 6.3 | 2.80 | 1.00 | 1.00 |
| 650 | Mo–Mo | 2.48 | 4.6 | 2.90 | 1.00 | 1.00 |
| 1000 | Mo–Mo | 2.48 | 3.8 | 3.05 | 1.00 | 1.00 |
| 1325 | Mo–Mo | 2.48 | 3.0 | 3.20 | 1.00 | 1.00 |
| 1675 | Mo–Mo | 2.53 | 2.8 | 3.30 | 1.00 | 1.00 |
| 300 | Mo–Eu | 3.48 | 10.0 | 4.00 | 1.00 | 6.00 |
| 650 | Mo–Eu | 3.48 | 7.0 | 4.00 | 1.00 | 6.01 |
| 1000 | Mo–Eu | 3.48 | 6.0 | 4.05 | 1.01 | 6.03 |
| 1325 | Mo–Eu | 3.48 | 4.8 | 4.05 | 1.00 | 6.02 |
| 1675 | Mo–Eu | 3.53 | 4.4 | 4.10 | 1.01 | 6.07 |
| 300 | Mo–Pb | 3.38 | 6.8 | 4.05 | 3.50 | 6.00 |
| 650 | Mo–Pb | 3.43 | 5.5 | 4.05 | 3.50 | 6.01 |
| 1000 | Mo–Pb | 3.48 | 4.8 | 4.10 | 3.52 | 6.04 |
| 1325 | Mo–Pb | 3.43 | 4.5 | 4.10 | 3.52 | 6.03 |
| 1675 | Mo–Pb | 3.43 | 4.0 | 4.15 | 3.55 | 6.09 |
| 300 | Eu–Eu | 4.78 | 3.9 | 5.40 | 1.00 | 1.00 |
| 650 | Eu–Eu | 4.88 | 3.2 | 5.40 | 1.00 | 1.00 |
| 1000 | Eu–Eu | 4.83 | 2.5 | 5.30 | 0.92 | 0.92 |
| 1325 | Eu–Eu | 4.78 | 2.5 | 5.25 | 0.89 | 0.89 |
| 1675 | Eu–Eu | 4.93 | 1.9 | 5.45 | 1.05 | 1.05 |
| 300 | Eu–Pb | 3.23 | 2.2 | 3.45 | 0.50 | 0.14 |
| 650 | Eu–Pb | 3.83 | 4.7 | 4.50 | 4.05 | 1.16 |
| 1000 | Eu–Pb | 3.88 | 3.8 | 4.55 | 4.06 | 1.16 |
| 1325 | Eu–Pb | 3.73 | 3.3 | 4.65 | 4.14 | 1.18 |
| 1675 | Eu–Pb | 3.93 | 3.1 | 4.75 | 4.21 | 1.20 |
| 300 | Pb–Pb | 3.23 | 2.1 | 3.45 | 0.57 | 0.57 |
| 650 | Pb–Pb | 3.78 | 2.8 | 4.50 | 2.57 | 2.57 |
| 1000 | Pb–Pb | 3.68 | 2.3 | 4.50 | 2.58 | 2.58 |
| 1325 | Pb–Pb | 3.83 | 1.9 | 4.55 | 2.59 | 2.59 |
| 1675 | Pb–Pb | 3.78 | 1.9 | 4.60 | 2.62 | 2.62 |

#### Vibrational spectra

Each element's spectrum is the power of the Fourier transform of its velocities, in overlapping windows of 4 ps, with the frequencies corrected for the time step. For comparison the 1080 harmonic modes of the same box were found at 0 K by finite displacements, up to 21.1 THz, and none is imaginary beyond 0.3i THz. The difference between the two is from expansion and anharmonic motion.

The spectrum of O in 1/THz, smoothed by a Gaussian of σ = 0.30 THz, up to 24.2 THz and without the empty rows:

| THz | Harmonic | 300 K | 650 K | 1000 K | 1325 K | 1675 K |
| --- | --- | --- | --- | --- | --- | --- |
| 0.25 | 0.001 | 0.000 | 0.000 | 0.000 | 0.001 | 0.001 |
| 0.75 | 0.001 | 0.001 | 0.001 | 0.001 | 0.002 | 0.002 |
| 1.25 | 0.003 | 0.003 | 0.003 | 0.004 | 0.005 | 0.005 |
| 1.75 | 0.004 | 0.004 | 0.005 | 0.006 | 0.008 | 0.009 |
| 2.25 | 0.006 | 0.007 | 0.009 | 0.009 | 0.014 | 0.015 |
| 2.75 | 0.009 | 0.010 | 0.013 | 0.015 | 0.019 | 0.021 |
| 3.25 | 0.011 | 0.013 | 0.018 | 0.021 | 0.027 | 0.027 |
| 3.75 | 0.014 | 0.020 | 0.025 | 0.028 | 0.030 | 0.033 |
| 4.25 | 0.023 | 0.028 | 0.029 | 0.032 | 0.032 | 0.035 |
| 4.75 | 0.027 | 0.031 | 0.032 | 0.032 | 0.035 | 0.037 |
| 5.25 | 0.027 | 0.030 | 0.032 | 0.034 | 0.039 | 0.043 |
| 5.75 | 0.032 | 0.034 | 0.038 | 0.041 | 0.044 | 0.049 |
| 6.25 | 0.037 | 0.042 | 0.045 | 0.047 | 0.052 | 0.057 |
| 6.75 | 0.042 | 0.049 | 0.053 | 0.055 | 0.062 | 0.066 |
| 7.25 | 0.052 | 0.058 | 0.062 | 0.067 | 0.072 | 0.074 |
| 7.75 | 0.063 | 0.072 | 0.075 | 0.077 | 0.078 | 0.081 |
| 8.25 | 0.089 | 0.086 | 0.084 | 0.086 | 0.084 | 0.087 |
| 8.75 | 0.093 | 0.092 | 0.088 | 0.091 | 0.089 | 0.090 |
| 9.25 | 0.087 | 0.092 | 0.091 | 0.090 | 0.089 | 0.088 |
| 9.75 | 0.084 | 0.089 | 0.092 | 0.089 | 0.086 | 0.086 |
| 10.25 | 0.090 | 0.091 | 0.089 | 0.085 | 0.084 | 0.085 |
| 10.75 | 0.088 | 0.084 | 0.082 | 0.082 | 0.082 | 0.082 |
| 11.25 | 0.079 | 0.078 | 0.079 | 0.084 | 0.084 | 0.083 |
| 11.75 | 0.080 | 0.083 | 0.085 | 0.089 | 0.087 | 0.083 |
| 12.25 | 0.099 | 0.093 | 0.086 | 0.086 | 0.084 | 0.076 |
| 12.75 | 0.091 | 0.083 | 0.076 | 0.078 | 0.073 | 0.066 |
| 13.25 | 0.069 | 0.070 | 0.069 | 0.068 | 0.062 | 0.056 |
| 13.75 | 0.061 | 0.067 | 0.066 | 0.056 | 0.051 | 0.047 |
| 14.25 | 0.073 | 0.066 | 0.056 | 0.045 | 0.041 | 0.042 |
| 14.75 | 0.075 | 0.054 | 0.041 | 0.035 | 0.035 | 0.039 |
| 15.25 | 0.058 | 0.035 | 0.028 | 0.030 | 0.033 | 0.039 |
| 15.75 | 0.018 | 0.017 | 0.022 | 0.030 | 0.035 | 0.040 |
| 16.25 | 0.005 | 0.015 | 0.026 | 0.035 | 0.039 | 0.043 |
| 16.75 | 0.014 | 0.023 | 0.036 | 0.044 | 0.043 | 0.043 |
| 17.25 | 0.023 | 0.033 | 0.049 | 0.052 | 0.046 | 0.041 |
| 17.75 | 0.030 | 0.054 | 0.060 | 0.052 | 0.045 | 0.039 |
| 18.25 | 0.065 | 0.067 | 0.057 | 0.046 | 0.042 | 0.034 |
| 18.75 | 0.081 | 0.055 | 0.046 | 0.041 | 0.035 | 0.029 |
| 19.25 | 0.049 | 0.041 | 0.042 | 0.034 | 0.028 | 0.023 |
| 19.75 | 0.031 | 0.047 | 0.037 | 0.026 | 0.021 | 0.018 |
| 20.25 | 0.054 | 0.040 | 0.024 | 0.018 | 0.015 | 0.014 |
| 20.75 | 0.046 | 0.018 | 0.013 | 0.011 | 0.011 | 0.012 |
| 21.25 | 0.016 | 0.006 | 0.007 | 0.008 | 0.009 | 0.009 |
| 21.75 | 0.001 | 0.003 | 0.005 | 0.006 | 0.007 | 0.008 |
| 22.25 | 0.000 | 0.002 | 0.004 | 0.005 | 0.006 | 0.006 |
| 22.75 | 0.000 | 0.002 | 0.003 | 0.004 | 0.005 | 0.005 |
| 23.25 | 0.000 | 0.001 | 0.003 | 0.004 | 0.004 | 0.005 |
| 23.75 | 0.000 | 0.001 | 0.002 | 0.003 | 0.004 | 0.004 |
| 24.25 | 0.000 | 0.001 | 0.002 | 0.003 | 0.003 | 0.003 |

The spectrum of Mn in 1/THz, smoothed by a Gaussian of σ = 0.30 THz, up to 24.2 THz and without the empty rows:

| THz | Harmonic | 300 K | 650 K | 1000 K | 1325 K | 1675 K |
| --- | --- | --- | --- | --- | --- | --- |
| 0.25 | 0.003 | 0.005 | 0.018 | 0.023 | 0.025 | 0.021 |
| 0.75 | 0.007 | 0.028 | 0.071 | 0.076 | 0.088 | 0.076 |
| 1.25 | 0.028 | 0.060 | 0.126 | 0.132 | 0.154 | 0.130 |
| 1.75 | 0.047 | 0.108 | 0.171 | 0.187 | 0.195 | 0.183 |
| 2.25 | 0.118 | 0.222 | 0.202 | 0.198 | 0.208 | 0.230 |
| 2.75 | 0.254 | 0.293 | 0.217 | 0.199 | 0.200 | 0.223 |
| 3.25 | 0.303 | 0.244 | 0.207 | 0.186 | 0.187 | 0.189 |
| 3.75 | 0.236 | 0.179 | 0.168 | 0.165 | 0.156 | 0.164 |
| 4.25 | 0.155 | 0.148 | 0.140 | 0.148 | 0.133 | 0.140 |
| 4.75 | 0.173 | 0.167 | 0.130 | 0.139 | 0.119 | 0.112 |
| 5.25 | 0.192 | 0.136 | 0.118 | 0.110 | 0.100 | 0.089 |
| 5.75 | 0.144 | 0.088 | 0.085 | 0.083 | 0.084 | 0.074 |
| 6.25 | 0.082 | 0.063 | 0.068 | 0.064 | 0.067 | 0.062 |
| 6.75 | 0.054 | 0.045 | 0.050 | 0.048 | 0.047 | 0.047 |
| 7.25 | 0.031 | 0.032 | 0.034 | 0.036 | 0.033 | 0.039 |
| 7.75 | 0.018 | 0.022 | 0.024 | 0.030 | 0.029 | 0.036 |
| 8.25 | 0.018 | 0.021 | 0.022 | 0.026 | 0.025 | 0.028 |
| 8.75 | 0.019 | 0.022 | 0.021 | 0.021 | 0.021 | 0.022 |
| 9.25 | 0.019 | 0.019 | 0.019 | 0.018 | 0.018 | 0.017 |
| 9.75 | 0.019 | 0.018 | 0.016 | 0.016 | 0.015 | 0.015 |
| 10.25 | 0.021 | 0.017 | 0.016 | 0.014 | 0.013 | 0.014 |
| 10.75 | 0.016 | 0.013 | 0.014 | 0.013 | 0.011 | 0.011 |
| 11.25 | 0.010 | 0.009 | 0.010 | 0.010 | 0.009 | 0.009 |
| 11.75 | 0.006 | 0.007 | 0.008 | 0.009 | 0.008 | 0.009 |
| 12.25 | 0.005 | 0.006 | 0.007 | 0.007 | 0.007 | 0.008 |
| 12.75 | 0.004 | 0.005 | 0.006 | 0.006 | 0.006 | 0.006 |
| 13.25 | 0.003 | 0.004 | 0.005 | 0.005 | 0.005 | 0.005 |
| 13.75 | 0.003 | 0.004 | 0.005 | 0.005 | 0.005 | 0.005 |
| 14.25 | 0.003 | 0.003 | 0.003 | 0.004 | 0.004 | 0.004 |
| 14.75 | 0.002 | 0.002 | 0.002 | 0.003 | 0.003 | 0.004 |
| 15.25 | 0.000 | 0.001 | 0.002 | 0.002 | 0.003 | 0.003 |
| 15.75 | 0.000 | 0.001 | 0.002 | 0.002 | 0.002 | 0.003 |
| 16.25 | 0.000 | 0.001 | 0.001 | 0.002 | 0.002 | 0.002 |
| 16.75 | 0.000 | 0.001 | 0.001 | 0.002 | 0.002 | 0.002 |
| 17.25 | 0.000 | 0.001 | 0.001 | 0.001 | 0.002 | 0.002 |
| 17.75 | 0.000 | 0.001 | 0.001 | 0.001 | 0.001 | 0.002 |
| 18.25 | 0.000 | 0.001 | 0.001 | 0.001 | 0.001 | 0.001 |
| 18.75 | 0.000 | 0.000 | 0.001 | 0.001 | 0.001 | 0.001 |
| 19.25 | 0.000 | 0.000 | 0.001 | 0.001 | 0.001 | 0.001 |
| 19.75 | 0.000 | 0.001 | 0.001 | 0.001 | 0.001 | 0.001 |
| 20.25 | 0.000 | 0.001 | 0.001 | 0.001 | 0.001 | 0.001 |
| 20.75 | 0.001 | 0.000 | 0.000 | 0.000 | 0.001 | 0.001 |
| 21.25 | 0.000 | 0.000 | 0.000 | 0.000 | 0.000 | 0.001 |
| 21.75 | 0.000 | 0.000 | 0.000 | 0.000 | 0.000 | 0.001 |
| 22.25 | 0.000 | 0.000 | 0.000 | 0.000 | 0.000 | 0.001 |

The spectrum of Sr in 1/THz, smoothed by a Gaussian of σ = 0.30 THz, up to 24.2 THz and without the empty rows:

| THz | Harmonic | 300 K | 650 K | 1000 K | 1325 K | 1675 K |
| --- | --- | --- | --- | --- | --- | --- |
| 0.25 | 0.004 | 0.001 | 0.002 | 0.002 | 0.003 | 0.002 |
| 0.75 | 0.007 | 0.011 | 0.013 | 0.013 | 0.017 | 0.015 |
| 1.25 | 0.028 | 0.029 | 0.035 | 0.037 | 0.043 | 0.043 |
| 1.75 | 0.059 | 0.059 | 0.071 | 0.076 | 0.082 | 0.092 |
| 2.25 | 0.100 | 0.111 | 0.134 | 0.143 | 0.162 | 0.176 |
| 2.75 | 0.232 | 0.249 | 0.287 | 0.298 | 0.301 | 0.314 |
| 3.25 | 0.384 | 0.371 | 0.382 | 0.362 | 0.384 | 0.379 |
| 3.75 | 0.288 | 0.297 | 0.295 | 0.308 | 0.337 | 0.323 |
| 4.25 | 0.273 | 0.300 | 0.274 | 0.297 | 0.265 | 0.254 |
| 4.75 | 0.280 | 0.256 | 0.214 | 0.208 | 0.164 | 0.148 |
| 5.25 | 0.152 | 0.130 | 0.108 | 0.087 | 0.076 | 0.074 |
| 5.75 | 0.064 | 0.058 | 0.055 | 0.046 | 0.043 | 0.044 |
| 6.25 | 0.035 | 0.034 | 0.034 | 0.029 | 0.028 | 0.032 |
| 6.75 | 0.024 | 0.023 | 0.023 | 0.020 | 0.020 | 0.023 |
| 7.25 | 0.018 | 0.017 | 0.015 | 0.014 | 0.015 | 0.017 |
| 7.75 | 0.010 | 0.011 | 0.011 | 0.011 | 0.011 | 0.013 |
| 8.25 | 0.008 | 0.009 | 0.009 | 0.009 | 0.009 | 0.010 |
| 8.75 | 0.007 | 0.007 | 0.008 | 0.007 | 0.008 | 0.008 |
| 9.25 | 0.005 | 0.005 | 0.006 | 0.006 | 0.006 | 0.006 |
| 9.75 | 0.004 | 0.004 | 0.005 | 0.005 | 0.005 | 0.005 |
| 10.25 | 0.004 | 0.004 | 0.004 | 0.004 | 0.003 | 0.004 |
| 10.75 | 0.003 | 0.003 | 0.003 | 0.003 | 0.003 | 0.003 |
| 11.25 | 0.002 | 0.002 | 0.002 | 0.002 | 0.002 | 0.002 |
| 11.75 | 0.001 | 0.002 | 0.002 | 0.002 | 0.002 | 0.002 |
| 12.25 | 0.001 | 0.002 | 0.001 | 0.002 | 0.002 | 0.002 |
| 12.75 | 0.001 | 0.001 | 0.001 | 0.001 | 0.001 | 0.001 |
| 13.25 | 0.001 | 0.001 | 0.001 | 0.001 | 0.001 | 0.001 |
| 13.75 | 0.001 | 0.001 | 0.001 | 0.001 | 0.001 | 0.001 |
| 14.25 | 0.001 | 0.001 | 0.001 | 0.001 | 0.001 | 0.001 |
| 14.75 | 0.000 | 0.000 | 0.000 | 0.001 | 0.001 | 0.001 |
| 15.25 | 0.000 | 0.000 | 0.000 | 0.000 | 0.001 | 0.001 |
| 15.75 | 0.000 | 0.000 | 0.000 | 0.000 | 0.000 | 0.001 |
| 16.25 | 0.000 | 0.000 | 0.000 | 0.000 | 0.000 | 0.001 |

The spectrum of Mo in 1/THz, smoothed by a Gaussian of σ = 0.30 THz, up to 24.2 THz and without the empty rows:

| THz | Harmonic | 300 K | 650 K | 1000 K | 1325 K | 1675 K |
| --- | --- | --- | --- | --- | --- | --- |
| 0.25 | 0.004 | 0.001 | 0.001 | 0.001 | 0.001 | 0.001 |
| 0.75 | 0.005 | 0.007 | 0.006 | 0.007 | 0.009 | 0.009 |
| 1.25 | 0.015 | 0.015 | 0.016 | 0.017 | 0.021 | 0.022 |
| 1.75 | 0.022 | 0.025 | 0.027 | 0.030 | 0.037 | 0.040 |
| 2.25 | 0.033 | 0.039 | 0.043 | 0.044 | 0.055 | 0.060 |
| 2.75 | 0.047 | 0.050 | 0.058 | 0.062 | 0.071 | 0.081 |
| 3.25 | 0.053 | 0.060 | 0.073 | 0.081 | 0.091 | 0.098 |
| 3.75 | 0.071 | 0.085 | 0.094 | 0.099 | 0.105 | 0.117 |
| 4.25 | 0.109 | 0.121 | 0.113 | 0.122 | 0.120 | 0.133 |
| 4.75 | 0.143 | 0.144 | 0.131 | 0.136 | 0.129 | 0.134 |
| 5.25 | 0.141 | 0.135 | 0.137 | 0.131 | 0.129 | 0.125 |
| 5.75 | 0.127 | 0.123 | 0.125 | 0.121 | 0.120 | 0.113 |
| 6.25 | 0.112 | 0.110 | 0.108 | 0.102 | 0.107 | 0.113 |
| 6.75 | 0.089 | 0.090 | 0.087 | 0.090 | 0.104 | 0.115 |
| 7.25 | 0.072 | 0.078 | 0.083 | 0.101 | 0.115 | 0.117 |
| 7.75 | 0.074 | 0.091 | 0.107 | 0.122 | 0.121 | 0.116 |
| 8.25 | 0.101 | 0.117 | 0.125 | 0.122 | 0.112 | 0.107 |
| 8.75 | 0.105 | 0.118 | 0.117 | 0.109 | 0.100 | 0.092 |
| 9.25 | 0.110 | 0.109 | 0.102 | 0.091 | 0.087 | 0.074 |
| 9.75 | 0.102 | 0.092 | 0.087 | 0.080 | 0.068 | 0.054 |
| 10.25 | 0.093 | 0.081 | 0.071 | 0.062 | 0.050 | 0.041 |
| 10.75 | 0.074 | 0.060 | 0.051 | 0.044 | 0.036 | 0.031 |
| 11.25 | 0.048 | 0.042 | 0.037 | 0.034 | 0.029 | 0.025 |
| 11.75 | 0.041 | 0.035 | 0.032 | 0.028 | 0.024 | 0.021 |
| 12.25 | 0.042 | 0.031 | 0.026 | 0.022 | 0.018 | 0.016 |
| 12.75 | 0.032 | 0.022 | 0.017 | 0.014 | 0.013 | 0.012 |
| 13.25 | 0.018 | 0.013 | 0.011 | 0.009 | 0.009 | 0.010 |
| 13.75 | 0.009 | 0.007 | 0.007 | 0.007 | 0.007 | 0.008 |
| 14.25 | 0.007 | 0.005 | 0.005 | 0.005 | 0.006 | 0.007 |
| 14.75 | 0.004 | 0.003 | 0.004 | 0.005 | 0.006 | 0.007 |
| 15.25 | 0.002 | 0.002 | 0.003 | 0.005 | 0.006 | 0.008 |
| 15.75 | 0.001 | 0.002 | 0.003 | 0.005 | 0.007 | 0.008 |
| 16.25 | 0.001 | 0.002 | 0.005 | 0.007 | 0.008 | 0.009 |
| 16.75 | 0.002 | 0.004 | 0.007 | 0.010 | 0.010 | 0.010 |
| 17.25 | 0.004 | 0.007 | 0.011 | 0.013 | 0.010 | 0.009 |
| 17.75 | 0.008 | 0.014 | 0.015 | 0.013 | 0.010 | 0.008 |
| 18.25 | 0.019 | 0.017 | 0.013 | 0.010 | 0.009 | 0.008 |
| 18.75 | 0.019 | 0.012 | 0.009 | 0.009 | 0.008 | 0.006 |
| 19.25 | 0.009 | 0.008 | 0.009 | 0.008 | 0.006 | 0.005 |
| 19.75 | 0.006 | 0.009 | 0.008 | 0.006 | 0.005 | 0.004 |
| 20.25 | 0.011 | 0.008 | 0.005 | 0.004 | 0.003 | 0.003 |
| 20.75 | 0.009 | 0.004 | 0.003 | 0.002 | 0.002 | 0.003 |
| 21.25 | 0.002 | 0.001 | 0.002 | 0.002 | 0.002 | 0.002 |
| 21.75 | 0.000 | 0.001 | 0.001 | 0.001 | 0.002 | 0.002 |
| 22.25 | 0.000 | 0.000 | 0.001 | 0.001 | 0.001 | 0.002 |
| 22.75 | 0.000 | 0.000 | 0.001 | 0.001 | 0.001 | 0.001 |
| 23.25 | 0.000 | 0.000 | 0.001 | 0.001 | 0.001 | 0.001 |
| 23.75 | 0.000 | 0.000 | 0.001 | 0.001 | 0.001 | 0.001 |
| 24.25 | 0.000 | 0.000 | 0.000 | 0.001 | 0.001 | 0.001 |

The spectrum of Eu in 1/THz, smoothed by a Gaussian of σ = 0.30 THz, up to 24.2 THz and without the empty rows:

| THz | Harmonic | 300 K | 650 K | 1000 K | 1325 K | 1675 K |
| --- | --- | --- | --- | --- | --- | --- |
| 0.25 | 0.007 | 0.003 | 0.004 | 0.005 | 0.006 | 0.006 |
| 0.75 | 0.014 | 0.021 | 0.029 | 0.032 | 0.038 | 0.039 |
| 1.25 | 0.071 | 0.084 | 0.103 | 0.116 | 0.124 | 0.138 |
| 1.75 | 0.236 | 0.265 | 0.264 | 0.297 | 0.331 | 0.352 |
| 2.25 | 0.451 | 0.487 | 0.467 | 0.510 | 0.542 | 0.520 |
| 2.75 | 0.525 | 0.480 | 0.471 | 0.458 | 0.428 | 0.403 |
| 3.25 | 0.301 | 0.270 | 0.281 | 0.247 | 0.224 | 0.216 |
| 3.75 | 0.158 | 0.154 | 0.156 | 0.130 | 0.117 | 0.114 |
| 4.25 | 0.084 | 0.088 | 0.078 | 0.066 | 0.060 | 0.062 |
| 4.75 | 0.048 | 0.049 | 0.043 | 0.037 | 0.033 | 0.038 |
| 5.25 | 0.028 | 0.027 | 0.028 | 0.024 | 0.023 | 0.026 |
| 5.75 | 0.019 | 0.017 | 0.019 | 0.018 | 0.017 | 0.018 |
| 6.25 | 0.012 | 0.013 | 0.014 | 0.013 | 0.012 | 0.013 |
| 6.75 | 0.008 | 0.010 | 0.009 | 0.010 | 0.008 | 0.010 |
| 7.25 | 0.006 | 0.007 | 0.006 | 0.007 | 0.006 | 0.008 |
| 7.75 | 0.004 | 0.005 | 0.005 | 0.005 | 0.005 | 0.006 |
| 8.25 | 0.003 | 0.004 | 0.004 | 0.004 | 0.004 | 0.005 |
| 8.75 | 0.002 | 0.003 | 0.003 | 0.004 | 0.004 | 0.004 |
| 9.25 | 0.002 | 0.003 | 0.003 | 0.003 | 0.003 | 0.003 |
| 9.75 | 0.002 | 0.002 | 0.002 | 0.003 | 0.002 | 0.002 |
| 10.25 | 0.002 | 0.002 | 0.002 | 0.002 | 0.002 | 0.002 |
| 10.75 | 0.002 | 0.002 | 0.002 | 0.002 | 0.002 | 0.002 |
| 11.25 | 0.001 | 0.001 | 0.001 | 0.001 | 0.001 | 0.001 |
| 11.75 | 0.001 | 0.001 | 0.001 | 0.001 | 0.001 | 0.001 |
| 12.25 | 0.001 | 0.001 | 0.001 | 0.001 | 0.001 | 0.001 |
| 12.75 | 0.001 | 0.001 | 0.001 | 0.001 | 0.001 | 0.001 |
| 13.25 | 0.001 | 0.001 | 0.001 | 0.001 | 0.001 | 0.001 |
| 13.75 | 0.000 | 0.000 | 0.000 | 0.000 | 0.001 | 0.001 |
| 14.25 | 0.000 | 0.000 | 0.000 | 0.000 | 0.000 | 0.001 |

The spectrum of Pb in 1/THz, smoothed by a Gaussian of σ = 0.30 THz, up to 24.2 THz and without the empty rows:

| THz | Harmonic | 300 K | 650 K | 1000 K | 1325 K | 1675 K |
| --- | --- | --- | --- | --- | --- | --- |
| 0.25 | 0.011 | 0.007 | 0.011 | 0.013 | 0.018 | 0.016 |
| 0.75 | 0.056 | 0.083 | 0.109 | 0.117 | 0.136 | 0.131 |
| 1.25 | 0.305 | 0.321 | 0.359 | 0.383 | 0.402 | 0.417 |
| 1.75 | 0.507 | 0.520 | 0.545 | 0.552 | 0.567 | 0.574 |
| 2.25 | 0.493 | 0.481 | 0.426 | 0.403 | 0.383 | 0.370 |
| 2.75 | 0.276 | 0.254 | 0.223 | 0.212 | 0.187 | 0.183 |
| 3.25 | 0.144 | 0.123 | 0.121 | 0.112 | 0.104 | 0.099 |
| 3.75 | 0.062 | 0.064 | 0.063 | 0.061 | 0.058 | 0.058 |
| 4.25 | 0.035 | 0.042 | 0.037 | 0.038 | 0.035 | 0.038 |
| 4.75 | 0.026 | 0.028 | 0.026 | 0.026 | 0.025 | 0.026 |
| 5.25 | 0.018 | 0.018 | 0.018 | 0.018 | 0.018 | 0.018 |
| 5.75 | 0.012 | 0.012 | 0.013 | 0.013 | 0.013 | 0.013 |
| 6.25 | 0.009 | 0.009 | 0.009 | 0.009 | 0.009 | 0.010 |
| 6.75 | 0.006 | 0.006 | 0.006 | 0.007 | 0.007 | 0.008 |
| 7.25 | 0.004 | 0.004 | 0.005 | 0.005 | 0.006 | 0.006 |
| 7.75 | 0.003 | 0.004 | 0.004 | 0.004 | 0.005 | 0.005 |
| 8.25 | 0.003 | 0.003 | 0.004 | 0.004 | 0.004 | 0.004 |
| 8.75 | 0.003 | 0.003 | 0.003 | 0.003 | 0.004 | 0.004 |
| 9.25 | 0.003 | 0.003 | 0.003 | 0.003 | 0.003 | 0.003 |
| 9.75 | 0.003 | 0.003 | 0.003 | 0.003 | 0.002 | 0.002 |
| 10.25 | 0.003 | 0.003 | 0.002 | 0.002 | 0.002 | 0.002 |
| 10.75 | 0.002 | 0.002 | 0.002 | 0.002 | 0.002 | 0.002 |
| 11.25 | 0.002 | 0.002 | 0.001 | 0.001 | 0.001 | 0.001 |
| 11.75 | 0.001 | 0.001 | 0.001 | 0.001 | 0.001 | 0.001 |
| 12.25 | 0.001 | 0.001 | 0.001 | 0.001 | 0.001 | 0.001 |
| 12.75 | 0.001 | 0.001 | 0.001 | 0.001 | 0.001 | 0.001 |
| 13.25 | 0.001 | 0.001 | 0.001 | 0.001 | 0.001 | 0.001 |
| 13.75 | 0.000 | 0.000 | 0.000 | 0.001 | 0.001 | 0.001 |
| 14.25 | 0.000 | 0.000 | 0.000 | 0.000 | 0.000 | 0.001 |

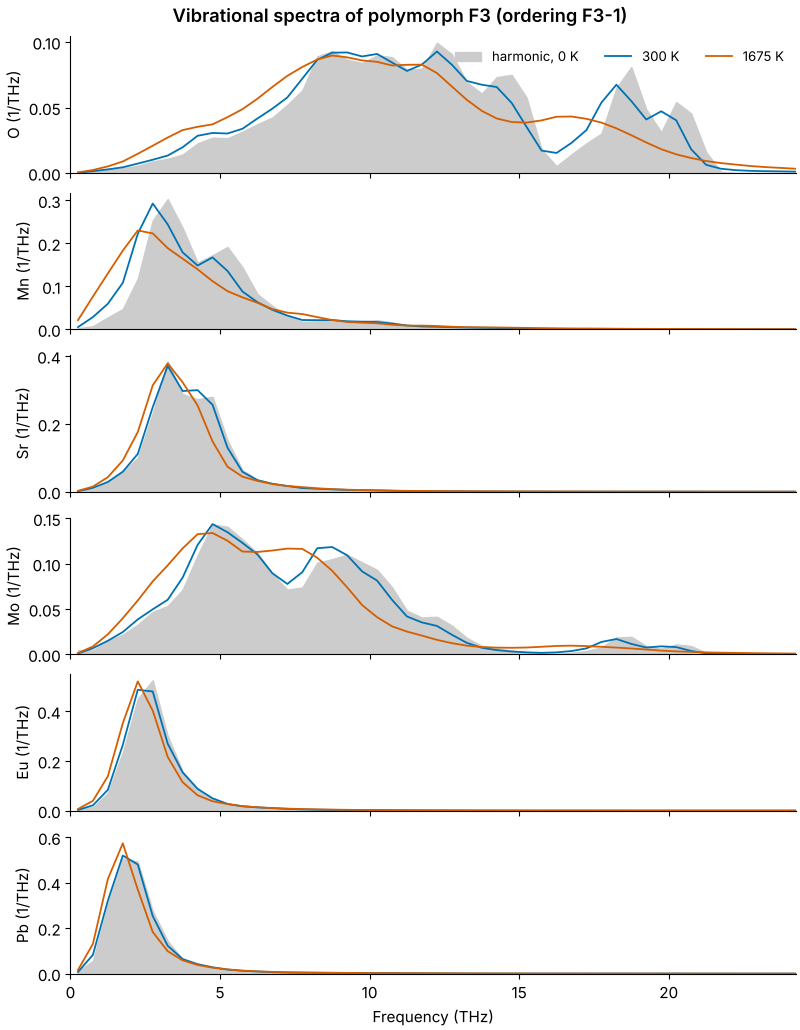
Each element's vibrational spectrum in polymorph F3 (ordering F3-1), from its velocities at 300 and 1675 K, over the harmonic spectrum of the same box at 0 K (grey). Each curve has an area of 1.

Each element's mean frequency is the first moment of its spectrum before smoothing, from 0.2 THz to a quarter above the highest harmonic mode. Broad tails count in it, so it can rise while the peaks fall. The table has it in THz, with the error from the scatter between parts of the run, and its change from the harmonic one.

| Element | Harmonic | 300 K | 650 K | 1000 K | 1325 K | 1675 K |
| --- | --- | --- | --- | --- | --- | --- |
| O | 12.14 | 11.84 ± 0.03 (−2.5%) | 11.68 ± 0.04 (−3.9%) | 11.47 ± 0.01 (−5.6%) | 11.22 ± 0.03 (−7.6%) | 11.04 ± 0.02 (−9.1%) |
| Mn | 4.54 | 4.24 ± 0.07 (−6.7%) | 4.12 ± 0.08 (−9.4%) | 4.13 ± 0.03 (−9.0%) | 4.03 ± 0.05 (−11.2%) | 4.13 ± 0.03 (−9.2%) |
| Sr | 3.99 | 3.96 ± 0.02 (−0.7%) | 3.87 ± 0.01 (−3.0%) | 3.83 ± 0.02 (−4.0%) | 3.75 ± 0.03 (−6.0%) | 3.75 ± 0.02 (−6.0%) |
| Mo | 7.72 | 7.50 ± 0.04 (−2.8%) | 7.38 ± 0.02 (−4.4%) | 7.25 ± 0.02 (−6.1%) | 7.04 ± 0.01 (−8.9%) | 6.86 ± 0.03 (−11.2%) |
| Eu | 2.90 | 2.88 ± 0.03 (−0.7%) | 2.86 ± 0.03 (−1.3%) | 2.79 ± 0.04 (−3.7%) | 2.72 ± 0.02 (−6.2%) | 2.74 ± 0.03 (−5.5%) |
| Pb | 2.36 | 2.35 ± 0.02 (−0.5%) | 2.29 ± 0.02 (−3.1%) | 2.26 ± 0.01 (−4.0%) | 2.22 ± 0.01 (−5.8%) | 2.23 ± 0.01 (−5.4%) |

In the heating the potential warned, for 70% of the configurations, that its answers are less reliable.

In the runs beside the melt the potential warned, for 3% of the configurations, that its answers are less reliable.

In the runs at fixed temperatures the potential warned, for 92% of the configurations, that its answers are less reliable.

### Over the orderings

Averaged over these orderings, with their spread and their mean error in quadrature, the volume at 300 K is 12.504 ± 0.005 Å³ per atom, the volume's expansion is 41 ± 1 × 10⁻⁶/K and the heat capacity is 3.26 ± 0.03 k per atom.

